# Simulated properties of KRbTlV3Cl9, polymorph F3

The nominal charges in KRbTlV3Cl9 are K +1, Rb +1, Tl +1, V +2 and Cl -1. A structure search gave the polymorphs and their orderings their names. “The learned potential” is the interatomic potential of that search. Our DFT code, like VASP, is a plane-wave DFT code. r²SCAN+EpsX is a hybrid whose share of exact exchange is set by the crystal's calculated ε∞. These logs supplement a report on the compound, whose other calculations supply the inputs that aren't derived here.

F3-1213, an ordering of polymorph F3, as relaxed in r²SCAN+rVV10 with no U, in fractional coordinates:
P1; a 11.830, b 12.366, c 13.254, α 116.9, β 116.1, γ 90.9
K 0.664 0.085 0.997
Rb 0.007 0.003 0.340
K 0.332 0.336 0.999
K 0.663 0.584 0.997
Rb 0.331 0.834 0.997
Rb 0.663 0.666 0.666
K 0.001 0.421 0.667
Rb 0.333 0.251 0.337
Tl 0.667 0.166 0.668
Tl 0.001 0.920 0.668
Tl 0.334 0.751 0.336
Tl 0.003 0.504 0.336
V 0.669 0.920 0.335
V 0.335 0.029 0.669
V 0.998 0.920 0.999
V 0.000 0.671 0.000
V 0.668 0.168 0.332
V 0.336 0.280 0.672
V 0.667 0.418 0.330
V 0.332 0.528 0.668
V 0.998 0.421 0.000
V 0.998 0.171 0.999
V 0.667 0.668 0.333
V 0.331 0.777 0.666
Cl 0.505 0.042 0.334
Cl 0.832 0.129 0.499
Cl 0.669 0.965 0.170
Cl 0.498 0.235 0.836
Cl 0.338 0.076 0.507
Cl 0.172 0.152 0.673
Cl 0.169 0.822 0.503
Cl 0.335 0.981 0.832
Cl 0.497 0.904 0.667
Cl 0.830 0.794 0.332
Cl 0.504 0.714 0.171
Cl 0.669 0.874 0.499
Cl 0.164 0.548 0.002
Cl 0.835 0.964 0.835
Cl 0.996 0.625 0.162
Cl 0.836 0.793 0.002
Cl 0.164 0.877 0.164
Cl 0.997 0.215 0.834
Cl 0.501 0.539 0.329
Cl 0.831 0.625 0.496
Cl 0.667 0.466 0.167
Cl 0.496 0.735 0.831
Cl 0.331 0.571 0.502
Cl 0.166 0.648 0.664
Cl 0.168 0.321 0.508
Cl 0.335 0.484 0.835
Cl 0.499 0.408 0.671
Cl 0.831 0.295 0.330
Cl 0.503 0.212 0.166
Cl 0.670 0.374 0.496
Cl 0.162 0.048 0.000
Cl 0.836 0.463 0.834
Cl 0.995 0.124 0.161
Cl 0.836 0.294 0.002
Cl 0.164 0.377 0.162
Cl 0.997 0.714 0.835
K has 9 or 10 Cl at 3.19–3.85 Å (uncounted ones from 3.84); Rb has 10 Cl at 3.23–3.87 Å; Tl has 9 or 10 Cl at 3.22–3.90 Å (uncounted ones from 3.88); V has 6 Cl at 2.47–2.50 Å.
By those neighbours, the K polyhedra share corners and edges with one another and form a three-dimensional network; the Rb polyhedra share corners, edges and faces with one another and form sheets; the Tl polyhedra share corners, edges and faces with one another and form sheets; the V polyhedra share faces with one another and form chains. All the bonds between cations and anions together form a three-dimensional network.

F3-448, an ordering of polymorph F3, as relaxed in r²SCAN+rVV10 with no U, in fractional coordinates:
P1; a 11.820, b 12.377, c 13.186, α 116.3, β 116.5, γ 90.2
K 0.334 0.081 0.002
Rb 0.997 0.668 0.667
Rb 0.667 0.333 0.002
K 0.339 0.507 0.334
K 0.994 0.251 0.331
Rb 0.337 0.584 0.002
Rb 0.998 0.169 0.667
K 0.995 0.752 0.333
Tl 0.667 0.421 0.666
Tl 0.667 0.832 0.000
Tl 0.339 0.003 0.333
Tl 0.667 0.923 0.667
V 0.333 0.585 0.663
V 0.665 0.359 0.332
V 0.000 0.922 0.003
V 0.001 0.672 0.003
V 0.333 0.835 0.664
V 0.667 0.610 0.335
V 0.332 0.084 0.662
V 0.667 0.860 0.333
V 0.002 0.422 0.003
V 0.002 0.172 0.003
V 0.334 0.334 0.661
V 0.666 0.109 0.331
Cl 0.498 0.712 0.665
Cl 0.170 0.633 0.498
Cl 0.333 0.789 0.828
Cl 0.501 0.408 0.170
Cl 0.663 0.560 0.496
Cl 0.831 0.485 0.335
Cl 0.830 0.311 0.495
Cl 0.664 0.157 0.167
Cl 0.501 0.232 0.331
Cl 0.169 0.458 0.661
Cl 0.499 0.538 0.826
Cl 0.333 0.384 0.498
Cl 0.837 0.545 0.001
Cl 0.163 0.125 0.168
Cl 0.002 0.470 0.839
Cl 0.163 0.797 0.002
Cl 0.834 0.719 0.840
Cl 0.006 0.374 0.169
Cl 0.497 0.210 0.662
Cl 0.170 0.132 0.496
Cl 0.332 0.288 0.825
Cl 0.503 0.905 0.167
Cl 0.665 0.061 0.496
Cl 0.831 0.985 0.332
Cl 0.833 0.813 0.497
Cl 0.669 0.657 0.171
Cl 0.505 0.736 0.337
Cl 0.169 0.960 0.664
Cl 0.496 0.038 0.826
Cl 0.330 0.881 0.498
Cl 0.836 0.046 0.001
Cl 0.163 0.625 0.168
Cl 0.004 0.969 0.841
Cl 0.166 0.296 0.003
Cl 0.837 0.219 0.839
Cl 0.002 0.874 0.168
K has 9 or 10 Cl at 3.16–3.72 Å (uncounted ones from 3.82); Rb has 10 Cl at 3.29–3.94 Å (uncounted ones from 3.99); Tl has 9 or 10 Cl at 3.18–3.75 Å; V has 6 Cl at 2.47–2.50 Å.
By those neighbours, the K polyhedra share corners and edges with one another and form sheets; the Rb polyhedra share corners, edges and faces with one another and form a three-dimensional network; the Tl polyhedra share corners and edges with one another and form a three-dimensional network; the V polyhedra share faces with one another and form chains. All the bonds between cations and anions together form a three-dimensional network.

F3-88, an ordering of polymorph F3, as relaxed in r²SCAN+rVV10 with no U, in fractional coordinates:
P1; a 11.835, b 12.378, c 13.152, α 116.0, β 116.7, γ 90.0
K 0.666 0.908 0.001
Rb 0.998 0.833 0.332
Rb 0.333 0.082 0.332
K 0.667 0.503 0.662
K 0.335 0.159 0.002
Rb 0.998 0.333 0.332
Rb 0.333 0.584 0.332
K 0.995 0.754 0.663
Tl 0.667 0.002 0.663
Tl 0.334 0.662 0.002
Tl 0.994 0.251 0.661
Tl 0.668 0.413 0.003
V 0.336 0.084 0.674
V 0.665 0.972 0.332
V 0.997 0.077 0.995
V 0.997 0.327 0.994
V 0.337 0.833 0.672
V 0.667 0.722 0.333
V 0.336 0.583 0.671
V 0.666 0.472 0.333
V 0.996 0.577 0.994
V 0.997 0.827 0.995
V 0.336 0.334 0.673
V 0.665 0.222 0.332
Cl 0.173 0.958 0.675
Cl 0.336 0.882 0.508
Cl 0.501 0.034 0.836
Cl 0.664 0.770 0.167
Cl 0.830 0.924 0.497
Cl 0.502 0.847 0.333
Cl 0.665 0.173 0.496
Cl 0.503 0.020 0.166
Cl 0.829 0.096 0.331
Cl 0.500 0.209 0.675
Cl 0.335 0.284 0.837
Cl 0.172 0.131 0.509
Cl 0.159 0.451 0.991
Cl 0.998 0.029 0.160
Cl 0.832 0.376 0.831
Cl 0.832 0.201 0.992
Cl 0.000 0.126 0.833
Cl 0.161 0.779 0.159
Cl 0.173 0.459 0.674
Cl 0.336 0.381 0.508
Cl 0.500 0.535 0.835
Cl 0.662 0.271 0.167
Cl 0.829 0.423 0.497
Cl 0.502 0.348 0.334
Cl 0.668 0.674 0.498
Cl 0.504 0.521 0.169
Cl 0.832 0.599 0.336
Cl 0.501 0.708 0.673
Cl 0.335 0.784 0.835
Cl 0.171 0.631 0.507
Cl 0.159 0.951 0.992
Cl 0.998 0.529 0.159
Cl 0.833 0.877 0.833
Cl 0.831 0.701 0.991
Cl 0.998 0.627 0.831
Cl 0.161 0.279 0.159
K has 9 or 10 Cl at 3.17–3.69 Å; Rb has 11 or 12 Cl at 3.38–4.05 Å (uncounted ones from 4.06); Tl has 9 or 10 Cl at 3.17–3.68 Å; V has 6 Cl at 2.47–2.49 Å.
By those neighbours, the K polyhedra share corners, edges and faces with one another and form sheets; the Rb polyhedra share edges and faces with one another and form chains; the Tl polyhedra share corners, edges and faces with one another and form sheets; the V polyhedra share faces with one another and form chains. All the bonds between cations and anions together form a three-dimensional network.

A calculation below may use another cell or other axes, or relax the structure again.

## Magnetism of KRbTlV3Cl9, polymorph F3

These runs look for the magnetic ground state. They fix a Hubbard U, try several fillings of the open shells, and go on to compare spin orders where there are any to compare.

Starting structure, polymorph F3 (state F3-1), as r²SCAN+rVV10 relaxed it
atoms  volume (Å³ an atom)
30     24.950

Our DFT code, linear response in r²SCAN+U, polymorph F3, in a first state, with U in = V 4.0 eV, cell repeated 2×1×1
Crystal: 60 atoms, lattice volume = 1497.011 Å³
V (atom 20 and its equivalents): n₀ = 3.5674, χ₀ = -0.1136 eV⁻¹, χ = -0.0797 eV⁻¹, U = 3.737 eV
V (atom 21 and its equivalents): n₀ = 3.5691, χ₀ = -0.1138 eV⁻¹, χ = -0.0798 eV⁻¹, U = 3.746 eV
V (atom 22 and its equivalents): n₀ = 3.5693, χ₀ = -0.1140 eV⁻¹, χ = -0.0799 eV⁻¹, U = 3.744 eV

Our DFT code, linear response in r²SCAN+U, polymorph F3, in the lowest state of the search below, with U in = V 3.74 eV, cell repeated 2×1×1
Crystal: 60 atoms, lattice volume = 1497.011 Å³
V (atom 20 and its equivalents): n₀ = 3.5758, χ₀ = -0.1162 eV⁻¹, χ = -0.0809 eV⁻¹, U = 3.761 eV
V (atom 21 and its equivalents): n₀ = 3.5776, χ₀ = -0.1164 eV⁻¹, χ = -0.0809 eV⁻¹, U = 3.770 eV
V (atom 22 and its equivalents): n₀ = 3.5778, χ₀ = -0.1166 eV⁻¹, χ = -0.0810 eV⁻¹, U = 3.768 eV

U by element, polymorph F3. The U used comes from the state before the last search, as the mean over that element's sites, and the last column is how far it moves when recalculated in that search's lowest state
element  U used (eV)  from             change (eV)
V        3.74         linear response  0.03

Occupation-matrix control in r²SCAN+U, polymorph F3, V with 3 electrons: 12 of 12 starts converged (the shell has 10 high-spin fillings), and the lowest 10 are listed
start                  above lowest (eV an ion)  gap (eV)  moments (μB)
↑ xz yz xy, ↓ none     0.0000                    4.15      V |m| 2.51 to 2.51
↑ z2 xz yz, ↓ none     0.0000                    4.15      V |m| 2.51 to 2.51
↑ z2 xz x2-y2, ↓ none  0.0000                    4.15      V |m| 2.51 to 2.51
↑ z2 yz xy, ↓ none     1.0420                    2.42      V |m| 2.51 to 2.51
↑ yz x2-y2 xy, ↓ none  1.0420                    2.42      V |m| 2.51 to 2.51
↑ xz xy, ↓ xy          1.0477                    3.73      V |m| 0.85 to 0.85
↑ xz yz x2-y2, ↓ none  1.0494                    2.42      V |m| 2.50 to 2.51
↑ yz xy, ↓ xy          1.0498                    3.67      V |m| 0.83 to 0.87
↑ z2 xz xy, ↓ none     1.0566                    2.11      V |m| 2.50 to 2.51
↑ xz x2-y2 xy, ↓ none  1.0566                    2.11      V |m| 2.50 to 2.51

Our DFT code, U-ramping in r²SCAN+U, polymorph F3 (some columns)
ramp step   1: up U = 0.0000 eV  F+E_penalty+E_count = -69617.64137988 eV  (n_scf = 20, accepted)
ramp step   2: up U = 0.2500 eV  F+E_penalty+E_count = -69617.13576138 eV  (n_scf = 11, accepted)
ramp step   3: up U = 0.5000 eV  F+E_penalty+E_count = -69616.63757408 eV  (n_scf = 11, accepted)
ramp step   4: up U = 1.0000 eV  F+E_penalty+E_count = -69615.66263095 eV  (n_scf = 11, accepted)
ramp step   5: up U = 1.5000 eV  F+E_penalty+E_count = -69614.71510178 eV  (n_scf = 11, accepted)
ramp step   6: up U = 2.2500 eV  F+E_penalty+E_count = -69613.34280511 eV  (n_scf = 13, accepted)
ramp step   7: up U = 3.0000 eV  F+E_penalty+E_count = -69612.02671934 eV  (n_scf = 13, accepted)
ramp step   8: up U = 3.7400 eV  F+E_penalty+E_count = -69610.78096771 eV  (n_scf = 13, accepted)

The routes to the ground state at that U, polymorph F3. Each is named for its start, which the run is free to leave. The fillings tried have the nominal charge's count of electrons, or one within an electron of it. Where none of them beat the state that the search began with, an element's lowest filling is that state's
route                          E (eV)        gap (eV)  moments (μB)
lowest of all                  -69611.14967  4.645     V +2.50,-2.50,-2.50,+2.50,-2.50,+2.50
each element's lowest filling  -69610.78097  4.15      V +2.51,+2.51,+2.51,+2.51,+2.51,+2.51
Our code's search              -69611.14967  4.645     V +2.50,-2.50,-2.50,+2.50,-2.50,+2.50
U-ramping                      -69610.78097  4.149     V +2.51,+2.51,+2.51,+2.51,+2.51,+2.51

Unlike fillings after relaxation of the cell and atoms in r²SCAN+U+D4, polymorph F3. The spin orders are calculated on filling 1
state      atoms  volume (Å³ an atom)  space group  E (eV)        gap (eV)  moments (μB)
filling 1  30     26.256               Cc           -69613.43122  4.411     V +2.55,+2.55,+2.55,+2.55,+2.55,+2.55
filling 2  30     25.937               Cc           -69607.00459  3.867     V +0.86,+0.86,+0.86,+0.86,+0.86,+0.86

The same in HSE06+D4, polymorph F3
state      E (eV)        gap (eV)  moments (μB)
filling 1  -69479.40922  3.291     V +2.53,+2.53,+2.53,+2.53,+2.53,+2.53
filling 2  -69474.55637  3.046     V +0.78,+0.92,+0.78,+0.92,+0.92,+0.79

The primitive cell to which the supercells and wavevectors below refer, and its spins, polymorph F3
a =  -0.2421   0.0001   6.3520  (Å; length 6.357)
b =  10.3662  -5.9806   0.0534  (Å; length 11.968)
c =  10.3659   5.9800   0.0536  (Å; length 11.967)
element  fractional position   moment (μB)
V        0.4714 0.6633 0.6627  +2.56
V        0.6498 0.3339 0.3348  +2.55
V        0.1521 0.0013 0.0027  +2.55
V        0.6518 0.0025 0.0015  +2.55
V        0.9714 0.6623 0.6635  +2.55
V        0.1499 0.3346 0.3341  +2.55

Collinear spin orders in r²SCAN+U, polymorph F3: the lowest 14 of 14, each against parallel spins in its own supercell (rows of the matrix on the primitive cell)
supercell    spins         above parallel (meV a primitive cell)  gap (eV)
100/010/001  uddudu        -267.898                               4.79
100/010/001  uuuddd        -267.864                               4.78
100/011/002  ududdududuud  -267.658                               4.80
100/010/001  uududd        -267.124                               4.78
100/010/001  ududdu        -267.058                               4.74
100/010/001  uuuddu        -178.778                               4.43
101/010/002  uuuduudddudd  -135.561                               4.62
101/010/002  uuuudddddduu  -135.429                               4.63
101/010/002  uuuuuddddddu  -135.294                               4.66
101/010/002  uduuuududddd  -135.204                               4.62
100/010/001  uudddu        -90.198                                4.49
100/010/001  uduuud        -0.555                                 4.47
100/010/001  uudduu        -0.531                                 4.47
100/010/001  udddud        -0.053                                 4.46

The order that is called the lowest from here on, polymorph F3
uddudu in 100/010/001

Heisenberg fit, E = −Σ J s·s′ over pairs of unit spins within 7.0 Å, polymorph F3: 14 orders, rms energy 183.466 meV, rms miss of an order that is left out 0.272 meV
pair  distance (Å)  pairs a cell  J (meV)  error (meV)
V–V   3.18–3.18     6             -22.263  0.014
V–V   6.36–6.36     6             -0.116   0.014
V–V   6.89–6.91     4             -0.073   0.023
V–V   6.93–6.94     4             -0.026   0.026
V–V   6.96–6.96     4             -0.002   0.020

Our DFT code, HSE06, polymorph F3, the lowest order, run in supercell 100/010/001
Crystal: 30 atoms, lattice volume = 787.694 Å³
Magnetization: 0.0000 μB (133.0000 up, 133.0000 down)
Absolute magnetization: 18.4818 μB (∫|ρ↑−ρ↓|, with the PAW one-centre terms)
E sigma→0 (E₀):  -69474.245955 eV

Our DFT code, HSE06, polymorph F3, a rival (uuuddd in 100/010/001), run in supercell 100/010/001
Crystal: 30 atoms, lattice volume = 787.694 Å³
Magnetization: 0.0000 μB (133.0000 up, 133.0000 down)
Absolute magnetization: 18.4805 μB (∫|ρ↑−ρ↓|, with the PAW one-centre terms)
E sigma→0 (E₀):  -69474.245906 eV

That rival above the lowest order, polymorph F3. It is the closest among the orders that fit one supercell with the lowest, kept their moments before the hybrid and differ from it in the fitted pairs' alignments. The hybrid's difference is rounded to a hundredth of a meV
functional  meV a primitive cell
r²SCAN+U    0.034
HSE06       0.050

Classical Monte Carlo on the fitted couplings, without anisotropy, polymorph F3. The order parameter m is the root of the spins' share in their strongest wavevector, and the other columns are the largest cell's. χ is from the net moment's mean square with nothing subtracted, so in a cell with a net moment it grows with the cell
T (K)  m, 576 spins  m, 1728 spins  m, 4608 spins  C (k_B a spin)  χ (μB/T a spin)  net moment / saturation  wavevector
3.48   0.630         0.660          0.664          0.95            0.00261          0.001                    0 0 0
4.62   0.494         0.472          0.510          1.06            0.00291          0.001                    0 0 0
5.71   0.456         0.352          0.401          1.18            0.00267          0.001                    0 0 0
7.57   0.434         0.346          0.346          1.04            0.00287          0.002                    0 0.125 0.125
10     0.412         0.313          0.275          0.89            0.00276          0.002                    0 0.125 0.125
12.4   0.398         0.287          0.235          1.12            0.00287          0.002                    0 0.125 0
16.5   0.402         0.283          0.218          0.90            0.00312          0.003                    0 0.125 0

Peaks in that Monte Carlo, polymorph F3
spins  peak of m's variance (K)  maximum of smoothed C (K)  its height (k_B a spin)
576    3.74                      4.62                       1.09
1728   6.27                      4.62                       1.09
4608   7.65                      41.4                       1.11
peak of m's variance for 8 sets of couplings drawn from the fit's errors, each cooled through half as many temperatures, 576 spins (K): 4.06, 4.01, 4.01, 4.02, 4.64, 5.42, 4.02, 3.97
their standard deviation (K): 0.51
m at the lowest temperature (2 K), from the smallest cell to the largest: 0.728, 0.760, 0.770
the largest cell's strongest wavevector at the 14 temperatures below the peak: 0 0 0 at 11; 0 0.125 0.125 at 2; 0 0 0.125 at 1
its highest m there: 0.770

The lowest order after its own relaxation in r²SCAN+U+D4, polymorph F3
state         atoms  volume (Å³ an atom)  space group  E (eV)       gap (eV)  moments (μB)
lowest order  30     26.02                Cc           -69613.7255  4.812     V +2.53,-2.53,-2.53,+2.53,-2.53,+2.53



Our DFT code, the lowest of the runs with spin–orbit coupling, polymorph F3. Fully relativistic potentials give this energy a zero of its own.
r²SCAN+U gives a shell that isn't half full too little orbital moment, in an f shell by several times, so its orbital and total moments here are unreliable
Magnetization: |M| = 0.0000 μB,  M = (-0.0000, -0.0000, -0.0000) μB
E sigma→0 (E₀):  -69524.498359 eV
--- Hubbard shell moments (per corrected site; Tr N in electrons; μ in μ_B) ---
  shell 0 (V): Tr N=3.5411  μ_S=(+2.9395, +0.0241, +0.0317)  μ_L=(-0.0268, -0.0001, -0.0002)  μ=(+2.9128, +0.0240, +0.0315)
  shell 1 (V): Tr N=3.5436  μ_S=(-2.9392, -0.0241, -0.0317)  μ_L=(+0.0260, +0.0002, +0.0003)  μ=(-2.9132, -0.0239, -0.0314)
  shell 2 (V): Tr N=3.5439  μ_S=(-2.9392, -0.0241, -0.0318)  μ_L=(+0.0262, +0.0004, -0.0001)  μ=(-2.9130, -0.0237, -0.0319)
  shell 3 (V): Tr N=3.5439  μ_S=(+2.9392, +0.0241, +0.0318)  μ_L=(-0.0262, -0.0000, +0.0001)  μ=(+2.9130, +0.0241, +0.0319)
  shell 4 (V): Tr N=3.5411  μ_S=(-2.9395, -0.0241, -0.0317)  μ_L=(+0.0268, +0.0003, +0.0002)  μ=(-2.9128, -0.0238, -0.0315)
  (the other shells' lines are left out)

Our DFT code, high-frequency dielectric tensor by linear response in HSE06, polymorph F3, and the hybrid's share of exact exchange
  2.926   -0.000   -0.007
 -0.000    2.940    0.000
 -0.007    0.000    3.223
3 / trace = 3 / 9.088 = 0.33
Our DFT code warned that the k-mesh looks too coarse for this response.

On the structure relaxed in r2SCAN+EpsX+D4, polymorph F3 (30 atoms, Cc, 25.125 Å³ an atom). The gaps are between the points of a coarse k-mesh, and so are upper limits
method and order                E (eV)        gap (eV)  net moment (μB)  moments (μB)
r2SCAN+EpsX+D4, lowest order    -69603.97476  6.081     0.0              V +2.50,-2.50,-2.50,+2.50,-2.50,+2.50
r2SCAN+EpsX+D4, parallel spins  -69603.3912   5.261     18.0             V +2.52,+2.52,+2.52,+2.52,+2.52,+2.52
HSE06+D4, lowest order          -69480.34014  3.865     0.0              V +2.44,-2.44,-2.44,+2.44,-2.44,+2.44

The lowest order's own cell after that relaxation, and its moments over 0.3 μB, polymorph F3
a =  -0.2475   0.0000   6.0817  (Å; length 6.087)
b =  10.3569  -5.9825   0.0420  (Å; length 11.961)
c =  10.3569   5.9825   0.0420  (Å; length 11.961)
element  fractional position   moment (μB)
V        0.4994 0.6638 0.6635  +2.50
V        0.6361 0.3341 0.3349  -2.50
V        0.1333 0.0007 0.0019  -2.50
V        0.6333 0.0017 0.0009  +2.50
V        0.9994 0.6632 0.6641  -2.50
V        0.1361 0.3346 0.3344  +2.50

### Limits

An order is the lowest only among the collinear ones that were tried, and on the one state of the open shells that they started from. Any temperature is for classical spins with fitted couplings. For an open f shell that isn't half filled, those leave out the shell's large anisotropy, and the temperature is no prediction.

## Charges and bonding of KRbTlV3Cl9 in polymorph F3

Values are weighted means over 3 orderings of this polymorph, ordering F3-1213 (P1) (46%), ordering F3-448 (P1) (37%) and ordering F3-88 (P1) (17%), which together stand for 100% of its weight at 300 K. Each one's share includes the orderings that it stands for, which have no DFT of their own.

Bader's analysis divides space at the surfaces across which the electron density has no gradient, so that each nucleus has a basin. The basins were found in the density of all electrons, rebuilt from the projector-augmented waves, with the weights of Yu and Trinkle in critic2. The smooth valence density was then added up in them, since a grid can't resolve the cusps at the nuclei.

### Ordering F3-1213 (P1)

The cell has 60 atoms, and these vectors in Å, which fix the axes x, y and z and all fractional coordinates: a₁ = (11.8296, -0.0263, 0.0051); a₂ = (-0.1562, 12.3655, 0.0170); a₃ = (-5.8418, -6.0890, 10.2205). The density is that of r²SCAN+rVV10 in VASP at 600 eV, on a 2×2×2 mesh of k-points, and is tabulated on a grid of 180×180×192 points. A Hubbard U − J of 1 eV on the d shell of V is added, as calculated in VASP for this composition, chosen within the range tried to match HSE06's moment, and the structure is kept as it was relaxed, without a U and with the relaxation's own spins. The spins are parallel, as in the relaxation, which need not be the lowest order.

```
       N       E                     dE             d eps       ncg     rms          rms(c)
DAV:   1     0.111196198587E+05    0.11120E+05   -0.23294E+05 11832   0.177E+03
DAV:   2     0.219087479003E+04   -0.89287E+04   -0.84972E+04 17848   0.105E+03
DAV:   3    -0.423104376476E+03   -0.26140E+04   -0.24863E+04 21888   0.639E+02
DAV:   4    -0.899417313279E+03   -0.47631E+03   -0.46227E+03 22016   0.269E+02
DAV:   5    -0.975480694860E+03   -0.76063E+02   -0.73304E+02 22016   0.123E+02
DAV:   6    -0.993909031395E+03   -0.18428E+02   -0.17573E+02 22016   0.631E+01    0.662E+02
DAV:   7    -0.786530898642E+03    0.20738E+03   -0.26997E+02 19144   0.751E+01    0.259E+01
DAV:   8    -0.796695004231E+03   -0.10164E+02   -0.10065E+02 21416   0.370E+01    0.221E+01
DAV:   9    -0.803625837253E+03   -0.69308E+01   -0.41654E+01 21992   0.186E+01    0.975E+01
DAV:  10    -0.806509385004E+03   -0.28835E+01   -0.16673E+01 21168   0.160E+01    0.731E+01
DAV:  11    -0.807430259557E+03   -0.92087E+00   -0.75788E+00 21376   0.822E+00    0.556E+01
DAV:  12    -0.807898244440E+03   -0.46798E+00   -0.31614E+00 21224   0.622E+00    0.245E+01
DAV:  13    -0.808035328927E+03   -0.13708E+00   -0.11210E+00 21688   0.384E+00    0.882E+00
DAV:  14    -0.808059245496E+03   -0.23917E-01   -0.39278E-01 21584   0.215E+00    0.514E+00
DAV:  15    -0.808066789706E+03   -0.75442E-02   -0.15167E-01 21872   0.107E+00    0.396E+00
DAV:  16    -0.808072725222E+03   -0.59355E-02   -0.55321E-02 21928   0.720E-01    0.243E+00
DAV:  17    -0.808074680235E+03   -0.19550E-02   -0.22067E-02 21880   0.450E-01    0.360E-01
DAV:  18    -0.808075520378E+03   -0.84014E-03   -0.89319E-03 21864   0.295E-01    0.299E-01
DAV:  19    -0.808075835659E+03   -0.31528E-03   -0.37791E-03 21272   0.196E-01    0.246E-01
DAV:  20    -0.808075920633E+03   -0.84974E-04   -0.19992E-03 20800   0.144E-01    0.144E-01
DAV:  21    -0.808075983477E+03   -0.62844E-04   -0.10104E-03 19456   0.109E-01    0.254E-01
DAV:  22    -0.808076008731E+03   -0.25254E-04   -0.30193E-04 12056   0.731E-02    0.253E-01
DAV:  23    -0.808076022829E+03   -0.14098E-04   -0.15309E-04 11168   0.540E-02
   1 F= -.80807602E+03 E0= -.80807602E+03  d E =-.583221E-40  mag=    35.9990
```

This is critic2's table, with the atoms in order of atomic number. Volumes are in bohr³, each of 0.14818 Å³. The last column has the valence electrons in each basin, and the columns cp, ncp and mult, which label the sites, aren't used. Nor are Pop and Lap, the sums of the whole density and its Laplacian, which the cusps spoil.

```
* Integrated atomic properties
# Integrable properties 1 to 4
# Id   cp   ncp   Name  Z   mult     Volume            Pop             Lap          electrons
  1    1    1      Cl   17  --   1.93634814E+02  1.74902742E+01  3.81205114E-02  7.75414714E+00
  2    2    2      Cl   17  --   1.96250543E+02  1.78429813E+01 -1.17581912E+00  7.75338550E+00
  3    3    3      Cl   17  --   2.00808593E+02  1.75295619E+01  4.45378211E+00  7.76167374E+00
  4    4    4      Cl   17  --   1.97429303E+02  1.74495470E+01  8.02174549E-01  7.75491521E+00
  5    5    5      Cl   17  --   1.90434983E+02  1.74967313E+01  5.04399017E+00  7.75127161E+00
  6    6    6      Cl   17  --   1.95825792E+02  1.78474354E+01  2.14558567E+00  7.75904910E+00
  7    7    7      Cl   17  --   1.87630893E+02  1.74880620E+01  3.94779122E+00  7.74204986E+00
  8    8    8      Cl   17  --   1.94631226E+02  1.74572669E+01  1.91641493E+00  7.75374199E+00
  9    9    9      Cl   17  --   1.92565658E+02  1.74282778E+01  4.20638944E+00  7.75387446E+00
  10   10   10     Cl   17  --   1.93973373E+02  1.75260053E+01 -1.60865119E+00  7.75415761E+00
  11   11   11     Cl   17  --   1.95690936E+02  1.74001761E+01 -8.49462622E-01  7.75283939E+00
  12   12   12     Cl   17  --   1.87960719E+02  1.73354784E+01  1.86865214E+00  7.73998783E+00
  13   13   13     Cl   17  --   1.98622323E+02  1.74019478E+01  9.22348958E-01  7.75856058E+00
  14   14   14     Cl   17  --   1.93271594E+02  1.75701909E+01  2.10732227E+00  7.75185212E+00
  15   15   15     Cl   17  --   1.91940712E+02  1.76352746E+01  1.77824060E+01  7.74689843E+00
  16   16   16     Cl   17  --   1.99764635E+02  1.74350680E+01 -8.19555366E-01  7.76332808E+00
  17   17   17     Cl   17  --   1.94086435E+02  1.75177470E+01 -1.46239901E-01  7.75471716E+00
  18   18   18     Cl   17  --   1.92400130E+02  1.74577038E+01  1.43641300E+01  7.74732709E+00
  19   19   19     Cl   17  --   1.96393413E+02  1.95903588E+01  2.17853022E+00  7.75774316E+00
  20   20   20     Cl   17  --   1.90557983E+02  1.73272496E+01  4.90667832E+00  7.74500631E+00
  21   21   21     Cl   17  --   1.98031475E+02  1.84596822E+01  1.55315531E+01  7.75512596E+00
  22   22   22     Cl   17  --   1.98307609E+02  1.75295946E+01 -1.69461231E+00  7.76112556E+00
  23   23   23     Cl   17  --   1.90953658E+02  1.74560998E+01  1.64576699E+01  7.75230288E+00
  24   24   24     Cl   17  --   1.91994993E+02  1.75750019E+01 -1.37791312E+00  7.75365510E+00
  25   25   25     Cl   17  --   1.96291801E+02  1.74638473E+01  5.41630881E+00  7.75989044E+00
  26   26   26     Cl   17  --   2.01264492E+02  1.79974311E+01  1.00511659E+00  7.76438710E+00
  27   27   27     Cl   17  --   1.96157137E+02  1.75247714E+01  4.32206901E+00  7.76172517E+00
  28   28   28     Cl   17  --   1.96692236E+02  1.76366097E+01 -2.63216415E-01  7.75363037E+00
  29   29   29     Cl   17  --   2.02671334E+02  1.77329962E+01  3.13632242E-01  7.76269882E+00
  30   30   30     Cl   17  --   1.97894905E+02  1.74708599E+01 -5.36380088E+00  7.76071884E+00
  31   31   31     Cl   17  --   1.95324478E+02  1.77185008E+01  4.47351820E-01  7.75581180E+00
  32   32   32     Cl   17  --   1.96835183E+02  1.75119171E+01 -3.71677050E+00  7.75409214E+00
  33   33   33     Cl   17  --   1.97422778E+02  1.76175073E+01  1.48119435E+01  7.75986587E+00
  34   34   34     Cl   17  --   1.93020520E+02  1.75372632E+01 -1.10283140E-01  7.74948984E+00
  35   35   35     Cl   17  --   1.93916028E+02  1.75534393E+01 -5.41278488E-01  7.75344375E+00
  36   36   36     Cl   17  --   1.96753237E+02  1.73841771E+01  2.26500218E+01  7.76147876E+00
  37   37   37     K    19  --   1.50052872E+02  1.79288678E+01  1.01887590E+00  8.11089278E+00
  38   38   38     K    19  --   1.51038369E+02  1.77589081E+01  1.73325954E+00  8.10964406E+00
  39   39   39     K    19  --   1.50307069E+02  1.81690186E+01  4.24395945E+00  8.11074220E+00
  40   40   40     K    19  --   1.51579885E+02  1.89227676E+01 -3.04861823E+00  8.10830953E+00
  41   41   41     V    23  --   7.46462198E+01  2.08953678E+01 -9.47443461E+00  1.15906114E+01
  42   42   42     V    23  --   7.42701110E+01  2.14365424E+01 -8.30331790E+00  1.15931585E+01
  43   43   43     V    23  --   7.48022683E+01  2.13038401E+01  1.28941730E+00  1.15934861E+01
  44   44   44     V    23  --   7.43934747E+01  2.25378751E+01 -2.60264847E+01  1.15944308E+01
  45   45   45     V    23  --   7.45606609E+01  2.09130388E+01 -6.04503589E-01  1.15935459E+01
  46   46   46     V    23  --   7.46097505E+01  2.08450867E+01 -1.40999638E-01  1.15952734E+01
  47   47   47     V    23  --   7.46106662E+01  2.17919065E+01 -2.20433942E+01  1.15935763E+01
  48   48   48     V    23  --   7.45223066E+01  2.12783589E+01 -1.04479908E+01  1.15953205E+01
  49   49   49     V    23  --   7.42404922E+01  2.17439826E+01 -2.50217854E+00  1.15919815E+01
  50   50   50     V    23  --   7.40739399E+01  2.22012129E+01 -2.99788542E+01  1.15921961E+01
  51   51   51     V    23  --   7.40502147E+01  2.16670516E+01  2.86721569E+00  1.15920062E+01
  52   52   52     V    23  --   7.44659942E+01  2.21947176E+01 -1.51330713E+00  1.15926585E+01
  53   53   53     Rb   37  --   1.82597451E+02  3.47874395E+01  1.05760515E+00  8.12159001E+00
  54   54   54     Rb   37  --   1.83256838E+02  3.48015479E+01  1.46779284E+00  8.12059946E+00
  55   55   55     Rb   37  --   1.84106583E+02  3.52225054E+01 -9.83591885E-01  8.11958205E+00
  56   56   56     Rb   37  --   1.86122414E+02  3.55688600E+01 -4.00653131E+00  8.11760081E+00
  57   57   57     Tl   81  --   2.10071472E+02  7.82118638E+01  9.72938906E+00  1.41959757E+01
  58   58   58     Tl   81  --   2.09971313E+02  7.64772054E+01 -8.30905370E+00  1.41964031E+01
  59   59   59     Tl   81  --   2.11667961E+02  7.89113269E+01 -1.97902010E+01  1.41949209E+01
  60   60   60     Tl   81  --   2.08078958E+02  7.59714151E+01 -6.20643385E+00  1.41995251E+01
------------------------------------------------------------------------------------------------
  Sum                            1.00995032E+04  1.41593774E+03 -2.74233969E-11  5.40000000E+02
```

critic2 took 33.1 s, reading the grids included, with 16 threads (AMD EPYC).

The basins hold 540.000 of the cell's 540 valence electrons, and fill 1496.59 of its 1496.59 Å³. An atom's charge is the valence count that the calculation gives it, less the electrons N in its basin. Its radius is that of a sphere of the basin's volume.

The moments are sums of VASP's spin density in soft-edged spheres round the atoms, as large as can be without overlapping (radii V 1.12 Å). They miss the spin between the spheres, so they can lie below VASP's projected moments.

| Site | Atoms | Fractional position | Valence | N | Charge (e) | Volume (Å³) | Radius (Å) | Moment in a sphere (μB) |
| --- | --- | --- | --- | --- | --- | --- | --- | --- |
| K1 | 1 | 0.664 0.085 0.997 | 9 | 8.111 | +0.889 | 22.24 | 1.74 | 0.00 |
| Rb1 | 1 | 0.007 0.003 0.340 | 9 | 8.122 | +0.878 | 27.06 | 1.86 | 0.00 |
| K2 | 1 | 0.332 0.336 0.999 | 9 | 8.110 | +0.890 | 22.38 | 1.75 | 0.00 |
| K3 | 1 | 0.663 0.584 0.997 | 9 | 8.111 | +0.889 | 22.27 | 1.75 | 0.00 |
| Rb2 | 1 | 0.331 0.834 0.997 | 9 | 8.121 | +0.879 | 27.16 | 1.86 | 0.00 |
| Rb3 | 1 | 0.663 0.666 0.666 | 9 | 8.120 | +0.880 | 27.28 | 1.87 | 0.00 |
| K4 | 1 | 0.001 0.421 0.667 | 9 | 8.108 | +0.892 | 22.46 | 1.75 | 0.00 |
| Rb4 | 1 | 0.333 0.251 0.337 | 9 | 8.118 | +0.882 | 27.58 | 1.87 | 0.00 |
| Tl1 | 1 | 0.667 0.166 0.668 | 15 | 14.196 | +0.804 | 31.13 | 1.95 | 0.00 |
| Tl2 | 1 | 0.002 0.920 0.668 | 15 | 14.196 | +0.804 | 31.11 | 1.95 | 0.00 |
| Tl3 | 1 | 0.334 0.751 0.336 | 15 | 14.195 | +0.805 | 31.37 | 1.96 | 0.00 |
| Tl4 | 1 | 0.003 0.504 0.336 | 15 | 14.200 | +0.800 | 30.83 | 1.95 | 0.00 |
| V1 | 1 | 0.669 0.920 0.335 | 13 | 11.591 | +1.409 | 11.06 | 1.38 | +2.48 |
| V2 | 1 | 0.335 0.029 0.669 | 13 | 11.593 | +1.407 | 11.01 | 1.38 | +2.48 |
| V3 | 1 | 0.998 0.920 0.999 | 13 | 11.594 | +1.406 | 11.08 | 1.38 | +2.48 |
| V4 | 1 | 0.000 0.671 0.000 | 13 | 11.594 | +1.406 | 11.02 | 1.38 | +2.48 |
| V5 | 1 | 0.668 0.168 0.332 | 13 | 11.594 | +1.406 | 11.05 | 1.38 | +2.48 |
| V6 | 1 | 0.336 0.280 0.672 | 13 | 11.595 | +1.405 | 11.06 | 1.38 | +2.48 |
| V7 | 1 | 0.667 0.418 0.330 | 13 | 11.594 | +1.406 | 11.06 | 1.38 | +2.48 |
| V8 | 1 | 0.332 0.528 0.668 | 13 | 11.595 | +1.405 | 11.04 | 1.38 | +2.48 |
| V9 | 1 | 0.998 0.421 0.000 | 13 | 11.592 | +1.408 | 11.00 | 1.38 | +2.48 |
| V10 | 1 | 0.998 0.171 0.999 | 13 | 11.592 | +1.408 | 10.98 | 1.38 | +2.48 |
| V11 | 1 | 0.667 0.668 0.333 | 13 | 11.592 | +1.408 | 10.97 | 1.38 | +2.47 |
| V12 | 1 | 0.331 0.777 0.666 | 13 | 11.593 | +1.407 | 11.03 | 1.38 | +2.48 |
| Cl1 | 1 | 0.505 0.042 0.334 | 7 | 7.754 | -0.754 | 28.69 | 1.90 | +0.01 |
| Cl2 | 1 | 0.832 0.129 0.499 | 7 | 7.753 | -0.753 | 29.08 | 1.91 | +0.01 |
| Cl3 | 1 | 0.669 0.965 0.170 | 7 | 7.762 | -0.762 | 29.76 | 1.92 | +0.01 |
| Cl4 | 1 | 0.498 0.235 0.836 | 7 | 7.755 | -0.755 | 29.26 | 1.91 | +0.01 |
| Cl5 | 1 | 0.338 0.076 0.507 | 7 | 7.751 | -0.751 | 28.22 | 1.89 | +0.01 |
| Cl6 | 1 | 0.172 0.152 0.673 | 7 | 7.759 | -0.759 | 29.02 | 1.91 | +0.01 |
| Cl7 | 1 | 0.169 0.822 0.503 | 7 | 7.742 | -0.742 | 27.80 | 1.88 | +0.01 |
| Cl8 | 1 | 0.335 0.981 0.832 | 7 | 7.754 | -0.754 | 28.84 | 1.90 | +0.01 |
| Cl9 | 1 | 0.497 0.904 0.667 | 7 | 7.754 | -0.754 | 28.54 | 1.90 | +0.01 |
| Cl10 | 1 | 0.830 0.794 0.332 | 7 | 7.754 | -0.754 | 28.74 | 1.90 | +0.01 |
| Cl11 | 1 | 0.504 0.714 0.171 | 7 | 7.753 | -0.753 | 29.00 | 1.91 | +0.01 |
| Cl12 | 1 | 0.669 0.874 0.499 | 7 | 7.740 | -0.740 | 27.85 | 1.88 | +0.01 |
| Cl13 | 1 | 0.164 0.548 0.002 | 7 | 7.759 | -0.759 | 29.43 | 1.92 | +0.01 |
| Cl14 | 1 | 0.835 0.964 0.835 | 7 | 7.752 | -0.752 | 28.64 | 1.90 | +0.01 |
| Cl15 | 1 | 0.996 0.625 0.162 | 7 | 7.747 | -0.747 | 28.44 | 1.89 | +0.01 |
| Cl16 | 1 | 0.836 0.793 0.002 | 7 | 7.763 | -0.763 | 29.60 | 1.92 | +0.01 |
| Cl17 | 1 | 0.164 0.877 0.164 | 7 | 7.755 | -0.755 | 28.76 | 1.90 | +0.01 |
| Cl18 | 1 | 0.997 0.215 0.834 | 7 | 7.747 | -0.747 | 28.51 | 1.90 | +0.01 |
| Cl19 | 1 | 0.501 0.539 0.329 | 7 | 7.758 | -0.758 | 29.10 | 1.91 | +0.01 |
| Cl20 | 1 | 0.831 0.625 0.496 | 7 | 7.745 | -0.745 | 28.24 | 1.89 | +0.01 |
| Cl21 | 1 | 0.667 0.466 0.167 | 7 | 7.755 | -0.755 | 29.35 | 1.91 | +0.01 |
| Cl22 | 1 | 0.495 0.735 0.831 | 7 | 7.761 | -0.761 | 29.39 | 1.91 | +0.01 |
| Cl23 | 1 | 0.331 0.571 0.502 | 7 | 7.752 | -0.752 | 28.30 | 1.89 | +0.01 |
| Cl24 | 1 | 0.166 0.648 0.664 | 7 | 7.754 | -0.754 | 28.45 | 1.89 | +0.01 |
| Cl25 | 1 | 0.168 0.321 0.508 | 7 | 7.760 | -0.760 | 29.09 | 1.91 | +0.01 |
| Cl26 | 1 | 0.335 0.484 0.835 | 7 | 7.764 | -0.764 | 29.82 | 1.92 | +0.01 |
| Cl27 | 1 | 0.499 0.408 0.671 | 7 | 7.762 | -0.762 | 29.07 | 1.91 | +0.01 |
| Cl28 | 1 | 0.831 0.295 0.330 | 7 | 7.754 | -0.754 | 29.15 | 1.91 | +0.01 |
| Cl29 | 1 | 0.503 0.212 0.166 | 7 | 7.763 | -0.763 | 30.03 | 1.93 | +0.01 |
| Cl30 | 1 | 0.670 0.374 0.496 | 7 | 7.761 | -0.761 | 29.33 | 1.91 | +0.01 |
| Cl31 | 1 | 0.162 0.048 0.000 | 7 | 7.756 | -0.756 | 28.94 | 1.90 | +0.01 |
| Cl32 | 1 | 0.836 0.463 0.834 | 7 | 7.754 | -0.754 | 29.17 | 1.91 | +0.01 |
| Cl33 | 1 | 0.995 0.124 0.161 | 7 | 7.760 | -0.760 | 29.26 | 1.91 | +0.01 |
| Cl34 | 1 | 0.836 0.294 0.002 | 7 | 7.750 | -0.750 | 28.60 | 1.90 | +0.01 |
| Cl35 | 1 | 0.164 0.377 0.162 | 7 | 7.753 | -0.753 | 28.74 | 1.90 | +0.01 |
| Cl36 | 1 | 0.997 0.714 0.835 | 7 | 7.761 | -0.761 | 29.16 | 1.91 | +0.01 |

For an error bar the charges were found again in r²SCAN+U with lighter settings: 500 eV, a 1×1×1 mesh, a grid of 144×150×160 points and no rVV10.

```
* Integrated atomic properties
# Integrable properties 1 to 4
# Id   cp   ncp   Name  Z   mult     Volume            Pop             Lap          electrons
  1    1    1      Cl   17  --   1.93552077E+02  1.72401992E+01  4.99843551E-01  7.75556682E+00
  2    2    2      Cl   17  --   1.96246222E+02  1.75068458E+01  3.99254724E+01  7.75504920E+00
  3    3    3      Cl   17  --   2.00819324E+02  1.73972978E+01  6.54281246E+00  7.76305665E+00
  4    4    4      Cl   17  --   1.97336356E+02  1.74069921E+01  1.82527839E+01  7.75504888E+00
  5    5    5      Cl   17  --   1.90450945E+02  1.71724191E+01 -3.16411492E+01  7.75243318E+00
  6    6    6      Cl   17  --   1.95642082E+02  1.88005638E+01  3.02451925E+01  7.75889175E+00
  7    7    7      Cl   17  --   1.87600522E+02  1.75524085E+01  1.59771846E+01  7.74369166E+00
  8    8    8      Cl   17  --   1.94638418E+02  1.90897585E+01 -2.75884084E+00  7.75434130E+00
  9    9    9      Cl   17  --   1.92425497E+02  1.73231952E+01  1.54967839E+01  7.75437282E+00
  10   10   10     Cl   17  --   1.93898015E+02  1.74453388E+01  7.65627216E-01  7.75576215E+00
  11   11   11     Cl   17  --   1.95675656E+02  1.74100907E+01  1.69161108E+00  7.75423050E+00
  12   12   12     Cl   17  --   1.88065985E+02  1.72743392E+01  3.76545201E+00  7.74340450E+00
  13   13   13     Cl   17  --   1.98512191E+02  1.73620434E+01 -1.26754338E+00  7.75981855E+00
  14   14   14     Cl   17  --   1.93268750E+02  1.72507232E+01  3.24527073E+01  7.75350211E+00
  15   15   15     Cl   17  --   1.92049962E+02  1.72096574E+01  3.80097525E+00  7.74949103E+00
  16   16   16     Cl   17  --   1.99573922E+02  1.75344217E+01  2.40305714E+00  7.76352634E+00
  17   17   17     Cl   17  --   1.94065792E+02  1.70841662E+01  4.73980303E-02  7.75662152E+00
  18   18   18     Cl   17  --   1.92473446E+02  1.73013966E+01 -1.99157079E+01  7.74976488E+00
  19   19   19     Cl   17  --   1.96267185E+02  1.74879809E+01 -9.32532006E-01  7.75927734E+00
  20   20   20     Cl   17  --   1.90571743E+02  1.72378343E+01  6.97235610E+00  7.74727291E+00
  21   21   21     Cl   17  --   1.98096281E+02  1.91372331E+01  8.33919277E+00  7.75723379E+00
  22   22   22     Cl   17  --   1.98193161E+02  1.76379399E+01  5.22444951E+00  7.76078027E+00
  23   23   23     Cl   17  --   1.90973443E+02  1.71450175E+01  2.50455363E+00  7.75337698E+00
  24   24   24     Cl   17  --   1.91874408E+02  1.85321377E+01  3.88375920E+00  7.75398119E+00
  25   25   25     Cl   17  --   1.96192845E+02  1.95699661E+01  4.40283392E+00  7.75990322E+00
  26   26   26     Cl   17  --   2.01250731E+02  1.72651208E+01 -1.09924211E+01  7.76432351E+00
  27   27   27     Cl   17  --   1.95953249E+02  1.73830966E+01  7.11524638E+00  7.76117454E+00
  28   28   28     Cl   17  --   1.96557721E+02  1.72880699E+01 -8.70731314E-01  7.75478072E+00
  29   29   29     Cl   17  --   2.02620405E+02  1.73679121E+01  3.14873514E+00  7.76371210E+00
  30   30   30     Cl   17  --   1.97980729E+02  1.73977059E+01 -1.98126616E+02  7.76278346E+00
  31   31   31     Cl   17  --   1.95168297E+02  1.77518403E+01  6.06868557E+00  7.75686359E+00
  32   32   32     Cl   17  --   1.96844316E+02  1.73804624E+01 -1.64012434E+01  7.75608254E+00
  33   33   33     Cl   17  --   1.97515134E+02  1.73553883E+01  2.48669864E+00  7.76187487E+00
  34   34   34     Cl   17  --   1.92914148E+02  1.79546924E+01 -5.34171097E+00  7.75112093E+00
  35   35   35     Cl   17  --   1.93921523E+02  1.71846746E+01  2.29372384E+00  7.75545704E+00
  36   36   36     Cl   17  --   1.96834364E+02  1.73189269E+01 -2.67759897E+00  7.76363512E+00
  37   37   37     K    19  --   1.50210854E+02  1.77063824E+01 -1.88704868E+01  8.10841482E+00
  38   38   38     K    19  --   1.51190837E+02  1.75204522E+01  3.24369749E+00  8.10742083E+00
  39   39   39     K    19  --   1.50459753E+02  1.75202027E+01  3.34010743E+00  8.10815354E+00
  40   40   40     K    19  --   1.51711943E+02  1.78316140E+01  5.84125548E+00  8.10570604E+00
  41   41   41     V    23  --   7.46460764E+01  2.06998476E+01 -1.52958486E+01  1.15887381E+01
  42   42   42     V    23  --   7.42602486E+01  2.21848764E+01 -2.84815669E+00  1.15909731E+01
  43   43   43     V    23  --   7.47959078E+01  2.26566069E+01  5.64540375E+00  1.15914889E+01
  44   44   44     V    23  --   7.43993201E+01  2.13399914E+01 -9.84962704E+00  1.15928541E+01
  45   45   45     V    23  --   7.45558870E+01  2.38707980E+01  5.07189474E+00  1.15914079E+01
  46   46   46     V    23  --   7.45937558E+01  2.07702404E+01 -1.12735307E-02  1.15929397E+01
  47   47   47     V    23  --   7.46138056E+01  2.16587358E+01 -1.94207756E+01  1.15918040E+01
  48   48   48     V    23  --   7.45119009E+01  2.29252730E+01  1.45279272E+01  1.15932334E+01
  49   49   49     V    23  --   7.42253415E+01  2.34621767E+01  5.03168113E+00  1.15898671E+01
  50   50   50     V    23  --   7.40707152E+01  2.15146158E+01 -5.92961963E+00  1.15903624E+01
  51   51   51     V    23  --   7.40307293E+01  2.37302754E+01  1.00350517E+01  1.15898360E+01
  52   52   52     V    23  --   7.44484457E+01  2.07924948E+01 -7.10436573E+00  1.15902378E+01
  53   53   53     Rb   37  --   1.82735816E+02  3.47384906E+01  3.78513873E+00  8.11961275E+00
  54   54   54     Rb   37  --   1.83334811E+02  3.47816636E+01  2.35071404E+00  8.11790110E+00
  55   55   55     Rb   37  --   1.84249901E+02  3.45713576E+01 -8.31359703E+00  8.11779865E+00
  56   56   56     Rb   37  --   1.86265748E+02  3.63692576E+01  8.23063294E-01  8.11541007E+00
  57   57   57     Tl   81  --   2.10170679E+02  1.92262712E+02  1.71508672E+02  1.41951162E+01
  58   58   58     Tl   81  --   2.10055826E+02  8.76149195E+01 -5.89166971E+01  1.41955687E+01
  59   59   59     Tl   81  --   2.11760582E+02  7.98798762E+01 -1.51994624E+01  1.41943462E+01
  60   60   60     Tl   81  --   2.08179475E+02  7.35399849E+01 -2.82573763E+00  1.41986015E+01
------------------------------------------------------------------------------------------------
  Sum                            1.00995032E+04  1.54370070E+03  5.10613773E-12  5.40000001E+02
```

critic2 took 13.1 s, reading the grids included, with 16 threads (AMD EPYC).

Then they were found with those settings in the hybrid HSE06, with no U.

```
       N       E                     dE             d eps       ncg     rms          rms(c)
DAV:   1    -0.392301771500E+03   -0.39230E+03   -0.79472E+00  1824   0.135E+01    0.639E+00
DAV:   2    -0.392404160093E+03   -0.10239E+00   -0.74520E-01  2640   0.427E+00    0.102E+01
DAV:   3    -0.392405651521E+03   -0.14914E-02   -0.87210E-02  2528   0.154E+00    0.798E+00
DAV:   4    -0.392404280885E+03    0.13706E-02   -0.21113E-02  1680   0.636E-01    0.665E+00
DAV:   5    -0.392403266869E+03    0.10140E-02   -0.10548E-02  1424   0.421E-01    0.513E+00
DAV:   6    -0.392402669126E+03    0.59774E-03   -0.61399E-03  1296   0.377E-01    0.406E+00
DAV:   7    -0.392402358947E+03    0.31018E-03   -0.33458E-03  1232   0.336E-01    0.311E+00
DAV:   8    -0.392402255577E+03    0.10337E-03   -0.27464E-03  1136   0.323E-01    0.239E+00
DAV:   9    -0.392402241347E+03    0.14230E-04   -0.17336E-03  1104   0.307E-01    0.182E+00
DAV:  10    -0.392402285978E+03   -0.44631E-04   -0.14883E-03  1104   0.290E-01    0.139E+00
DAV:  11    -0.392402360469E+03   -0.74492E-04   -0.12482E-03  1056   0.279E-01    0.106E+00
DAV:  12    -0.392402438260E+03   -0.77791E-04   -0.10077E-03  1008   0.257E-01    0.789E-01
DAV:  13    -0.392402515027E+03   -0.76768E-04   -0.84610E-04   864   0.241E-01    0.590E-01
DAV:  14    -0.392402584064E+03   -0.69037E-04   -0.70701E-04   864   0.218E-01
   1 F= -.39240258E+03 E0= -.39240258E+03  d E =-.155149E-20  mag=    36.0000
```

```
* Integrated atomic properties
# Integrable properties 1 to 4
# Id   cp   ncp   Name  Z   mult     Volume            Pop             Lap          electrons
  1    1    1      Cl   17  --   1.93393791E+02  1.72419586E+01  2.15222414E-01  7.75672739E+00
  2    2    2      Cl   17  --   1.96068978E+02  1.75084835E+01  6.41407816E+01  7.75620018E+00
  3    3    3      Cl   17  --   2.00589945E+02  1.73954616E+01  6.64759880E+00  7.76321168E+00
  4    4    4      Cl   17  --   1.97195687E+02  1.74079057E+01  1.38253569E+01  7.75737355E+00
  5    5    5      Cl   17  --   1.90379339E+02  1.71754378E+01 -3.21420261E+01  7.75539161E+00
  6    6    6      Cl   17  --   1.95497043E+02  1.88012676E+01  3.01912274E+01  7.76059631E+00
  7    7    7      Cl   17  --   1.87609891E+02  1.75581134E+01  1.55626811E+01  7.74803659E+00
  8    8    8      Cl   17  --   1.94498104E+02  1.90905197E+01 -3.38346788E+00  7.75652278E+00
  9    9    9      Cl   17  --   1.92311077E+02  1.73259195E+01  1.62387601E+01  7.75670946E+00
  10   10   10     Cl   17  --   1.93707421E+02  1.74471421E+01  7.36453966E-01  7.75614684E+00
  11   11   11     Cl   17  --   1.95475323E+02  1.74108556E+01  3.72005336E+00  7.75498016E+00
  12   12   12     Cl   17  --   1.88057568E+02  1.72807743E+01  4.03981257E+00  7.74711166E+00
  13   13   13     Cl   17  --   1.98291657E+02  1.73630629E+01 -1.48684218E+00  7.76032370E+00
  14   14   14     Cl   17  --   1.93066384E+02  1.72528161E+01  2.99419971E+01  7.75402364E+00
  15   15   15     Cl   17  --   1.91936727E+02  1.72137444E+01  4.00898099E+00  7.75138195E+00
  16   16   16     Cl   17  --   1.99315569E+02  1.75328104E+01  2.38554450E+00  7.76300598E+00
  17   17   17     Cl   17  --   1.93880543E+02  1.70856166E+01  4.02494009E-01  7.75711356E+00
  18   18   18     Cl   17  --   1.92352522E+02  1.73052609E+01 -1.92037200E+01  7.75180517E+00
  19   19   19     Cl   17  --   1.96079621E+02  1.74897136E+01 -8.82829307E-01  7.75980713E+00
  20   20   20     Cl   17  --   1.90477242E+02  1.72417518E+01  6.73367412E+00  7.74945816E+00
  21   21   21     Cl   17  --   1.97887966E+02  1.91381347E+01  8.17188323E+00  7.75779289E+00
  22   22   22     Cl   17  --   1.98010354E+02  1.76358330E+01  5.43409860E+00  7.76211798E+00
  23   23   23     Cl   17  --   1.90902123E+02  1.71476456E+01  4.60355721E+00  7.75633209E+00
  24   24   24     Cl   17  --   1.91780479E+02  1.85342044E+01  3.87335180E+00  7.75685434E+00
  25   25   25     Cl   17  --   1.96022415E+02  1.95691724E+01  4.22260081E+00  7.76141330E+00
  26   26   26     Cl   17  --   2.01056357E+02  1.72633760E+01 -1.05346636E+01  7.76600138E+00
  27   27   27     Cl   17  --   1.95816527E+02  1.73830200E+01  7.08330656E+00  7.76326572E+00
  28   28   28     Cl   17  --   1.96412934E+02  1.72895781E+01 -7.00951924E-01  7.75659387E+00
  29   29   29     Cl   17  --   2.02359326E+02  1.73664146E+01  3.41677444E+00  7.76358297E+00
  30   30   30     Cl   17  --   1.97736775E+02  1.73969951E+01 -2.00954317E+02  7.76249133E+00
  31   31   31     Cl   17  --   1.94987995E+02  1.77530037E+01  5.72974998E+00  7.75749243E+00
  32   32   32     Cl   17  --   1.96630990E+02  1.73817214E+01 -1.60370317E+01  7.75672085E+00
  33   33   33     Cl   17  --   1.97251641E+02  1.73545579E+01  2.91819819E+00  7.76118043E+00
  34   34   34     Cl   17  --   1.92791528E+02  1.79580130E+01 -4.26987918E+00  7.75290223E+00
  35   35   35     Cl   17  --   1.93705323E+02  1.71863968E+01  2.29430378E+00  7.75560212E+00
  36   36   36     Cl   17  --   1.96574012E+02  1.73184112E+01 -1.53064555E+00  7.76275714E+00
  37   37   37     K    19  --   1.50727929E+02  1.77051899E+01 -1.97249454E+01  8.10905753E+00
  38   38   38     K    19  --   1.51709482E+02  1.75193630E+01  3.27283768E+00  8.10769110E+00
  39   39   39     K    19  --   1.50986213E+02  1.75189825E+01  3.27900121E+00  8.10887857E+00
  40   40   40     K    19  --   1.52242188E+02  1.78305160E+01  5.29400093E+00  8.10619298E+00
  41   41   41     V    23  --   7.50707247E+01  2.07041074E+01 -1.52139815E+01  1.15924598E+01
  42   42   42     V    23  --   7.46876378E+01  2.21892068E+01 -3.92033104E+00  1.15952424E+01
  43   43   43     V    23  --   7.52251525E+01  2.26608035E+01  5.65708104E+00  1.15948945E+01
  44   44   44     V    23  --   7.48333308E+01  2.13446595E+01 -1.00377204E+01  1.15966870E+01
  45   45   45     V    23  --   7.49953123E+01  2.38749297E+01  4.70301889E+00  1.15951045E+01
  46   46   46     V    23  --   7.50283868E+01  2.07737653E+01  4.65632474E-01  1.15967388E+01
  47   47   47     V    23  --   7.50417873E+01  2.16630244E+01 -1.96526870E+01  1.15954360E+01
  48   48   48     V    23  --   7.49484634E+01  2.29287269E+01  1.32616206E+01  1.15970301E+01
  49   49   49     V    23  --   7.46511919E+01  2.34671826E+01  4.91596659E+00  1.15939187E+01
  50   50   50     V    23  --   7.45030480E+01  2.15194556E+01 -6.38750080E+00  1.15944011E+01
  51   51   51     V    23  --   7.44631885E+01  2.37354060E+01  9.85690643E+00  1.15941277E+01
  52   52   52     V    23  --   7.48735871E+01  2.07964221E+01 -6.88658150E+00  1.15942766E+01
  53   53   53     Rb   37  --   1.83073367E+02  3.47374435E+01  3.74979728E+00  8.11945434E+00
  54   54   54     Rb   37  --   1.83722544E+02  3.47802975E+01  2.10971665E+00  8.11874157E+00
  55   55   55     Rb   37  --   1.84592672E+02  3.45703211E+01 -9.17604478E+00  8.11739881E+00
  56   56   56     Rb   37  --   1.86653858E+02  3.63680530E+01  2.83631366E-01  8.11558674E+00
  57   57   57     Tl   81  --   2.09475195E+02  1.92239956E+02  1.55951262E+02  1.41713280E+01
  58   58   58     Tl   81  --   2.09353148E+02  8.75925270E+01 -5.52660921E+01  1.41714311E+01
  59   59   59     Tl   81  --   2.11052635E+02  7.98575985E+01 -1.98802927E+01  1.41698702E+01
  60   60   60     Tl   81  --   2.07480984E+02  7.35174873E+01 -2.06638433E+00  1.41750242E+01
------------------------------------------------------------------------------------------------
  Sum                            1.00995032E+04  1.54370052E+03  1.36664013E-10  5.40000001E+02
```

The error bar is the root of the sum of the squares of the two changes in each element's mean. It covers the settings and the choice between these two functionals, and not the choice of how to divide space.

| Element | First run (e) | Lighter settings (e) | HSE06 (e) | ± |
| --- | --- | --- | --- | --- |
| Rb | +0.880 | +0.882 | +0.882 | 0.002 |
| K | +0.890 | +0.893 | +0.892 | 0.003 |
| Tl | +0.803 | +0.804 | +0.828 | 0.024 |
| V | +1.407 | +1.409 | +1.405 | 0.004 |
| Cl | -0.755 | -0.756 | -0.757 | 0.002 |

Hirshfeld's rule divides space otherwise. It shares the density at each point among the atoms in proportion to their free, neutral densities, and usually gives smaller charges. Here it was applied to the smooth valence density of the first run.

```
* Integrated atomic properties
# Integrable properties 1 to 4
# Id   cp   ncp   Name  Z   mult     Volume            Pop             Lap          electrons
  1    1    1      Cl   17  --   1.48114981E+02  1.68586221E+01 -1.26939061E+00  7.12986993E+00
  2    2    2      Cl   17  --   1.49528294E+02  1.72121746E+01 -1.27859064E+00  7.12990526E+00
  3    3    3      Cl   17  --   1.50378213E+02  1.68781120E+01 -1.32441631E+00  7.11827664E+00
  4    4    4      Cl   17  --   1.48782903E+02  1.68064427E+01 -1.30065338E+00  7.11922740E+00
  5    5    5      Cl   17  --   1.46284257E+02  1.68650596E+01 -1.27682902E+00  7.12656863E+00
  6    6    6      Cl   17  --   1.48006821E+02  1.72046490E+01 -1.30279670E+00  7.12368381E+00
  7    7    7      Cl   17  --   1.45164300E+02  1.68677028E+01 -1.24865923E+00  7.12811653E+00
  8    8    8      Cl   17  --   1.47481677E+02  1.68150468E+01 -1.29513531E+00  7.11900882E+00
  9    9    9      Cl   17  --   1.47240826E+02  1.67949090E+01 -1.26996950E+00  7.12757978E+00
  10   10   10     Cl   17  --   1.48226652E+02  1.68947452E+01 -1.26105284E+00  7.13030114E+00
  11   11   11     Cl   17  --   1.48122551E+02  1.67620446E+01 -1.28679909E+00  7.12224988E+00
  12   12   12     Cl   17  --   1.45074683E+02  1.67173051E+01 -1.24066315E+00  7.12813259E+00
  13   13   13     Cl   17  --   1.49228233E+02  1.67572486E+01 -1.29786740E+00  7.12120572E+00
  14   14   14     Cl   17  --   1.47688506E+02  1.69405521E+01 -1.26878742E+00  7.12942832E+00
  15   15   15     Cl   17  --   1.46526048E+02  1.70050114E+01 -1.26747454E+00  7.12333595E+00
  16   16   16     Cl   17  --   1.49577350E+02  1.67824587E+01 -1.31828913E+00  7.11863361E+00
  17   17   17     Cl   17  --   1.47506978E+02  1.68786095E+01 -1.30188148E+00  7.12275235E+00
  18   18   18     Cl   17  --   1.46452902E+02  1.68282013E+01 -1.26717900E+00  7.12453761E+00
  19   19   19     Cl   17  --   1.48407959E+02  1.89481088E+01 -1.33670649E+00  7.12274390E+00
  20   20   20     Cl   17  --   1.46084121E+02  1.66998944E+01 -1.26213199E+00  7.12448123E+00
  21   21   21     Cl   17  --   1.49426618E+02  1.78201679E+01 -1.30487655E+00  7.12316171E+00
  22   22   22     Cl   17  --   1.48927197E+02  1.68765141E+01 -1.33102820E+00  7.11602081E+00
  23   23   23     Cl   17  --   1.46606193E+02  1.68239793E+01 -1.27772120E+00  7.12726162E+00
  24   24   24     Cl   17  --   1.46788919E+02  1.69399432E+01 -1.27683142E+00  7.12578721E+00
  25   25   25     Cl   17  --   1.49106328E+02  1.68201861E+01 -1.30406242E+00  7.12396651E+00
  26   26   26     Cl   17  --   1.50071949E+02  1.73398938E+01 -1.34535812E+00  7.11481900E+00
  27   27   27     Cl   17  --   1.48487105E+02  1.68783745E+01 -1.30510190E+00  7.12292361E+00
  28   28   28     Cl   17  --   1.48161330E+02  1.69920493E+01 -1.30314800E+00  7.11639395E+00
  29   29   29     Cl   17  --   1.51278373E+02  1.70804681E+01 -1.33230631E+00  7.11815295E+00
  30   30   30     Cl   17  --   1.49856067E+02  1.68284877E+01 -1.29743525E+00  7.12622494E+00
  31   31   31     Cl   17  --   1.47812410E+02  1.70771411E+01 -1.30180613E+00  7.12181911E+00
  32   32   32     Cl   17  --   1.48443033E+02  1.68707515E+01 -1.29785411E+00  7.12014649E+00
  33   33   33     Cl   17  --   1.49497776E+02  1.69753689E+01 -1.29734872E+00  7.12547716E+00
  34   34   34     Cl   17  --   1.47164711E+02  1.69066924E+01 -1.26014991E+00  7.12586903E+00
  35   35   35     Cl   17  --   1.48242212E+02  1.69236630E+01 -1.26654886E+00  7.13090040E+00
  36   36   36     Cl   17  --   1.49242573E+02  1.67416743E+01 -1.29750110E+00  7.12666677E+00
  37   37   37     K    19  --   2.30608298E+02  1.85897981E+01  1.70542719E+00  8.76466459E+00
  38   38   38     K    19  --   2.32852167E+02  1.84189097E+01  1.71266709E+00  8.76271304E+00
  39   39   39     K    19  --   2.31430940E+02  1.88287105E+01  1.70372618E+00  8.76335029E+00
  40   40   40     K    19  --   2.33053533E+02  1.95828787E+01  1.70696789E+00  8.76133366E+00
  41   41   41     V    23  --   1.48186402E+02  2.22377848E+01  2.38769388E+00  1.29147048E+01
  42   42   42     V    23  --   1.46497953E+02  2.27823740E+01  2.38382271E+00  1.29206894E+01
  43   43   43     V    23  --   1.48959609E+02  2.26349618E+01  2.35025259E+00  1.29067836E+01
  44   44   44     V    23  --   1.48682519E+02  2.38727254E+01  2.34937568E+00  1.29113878E+01
  45   45   45     V    23  --   1.49562913E+02  2.22458445E+01  2.35788125E+00  1.29083916E+01
  46   46   46     V    23  --   1.48321106E+02  2.21779636E+01  2.35451524E+00  1.29103260E+01
  47   47   47     V    23  --   1.49280148E+02  2.31255138E+01  2.37723203E+00  1.29091438E+01
  48   48   48     V    23  --   1.47716784E+02  2.26113126E+01  2.34877542E+00  1.29103846E+01
  49   49   49     V    23  --   1.47892544E+02  2.30897172E+01  2.39117795E+00  1.29194513E+01
  50   50   50     V    23  --   1.47507843E+02  2.35473731E+01  2.38623500E+00  1.29200681E+01
  51   51   51     V    23  --   1.47435919E+02  2.30143477E+01  2.40408147E+00  1.29207542E+01
  52   52   52     V    23  --   1.46379763E+02  2.35384781E+01  2.37986819E+00  1.29181195E+01
  53   53   53     Rb   37  --   2.57193310E+02  3.54447831E+01  1.75853085E+00  8.77261795E+00
  54   54   54     Rb   37  --   2.57168599E+02  3.54549236E+01  1.74628478E+00  8.76778076E+00
  55   55   55     Rb   37  --   2.58538235E+02  3.58774187E+01  1.75419305E+00  8.76825458E+00
  56   56   56     Rb   37  --   2.60742791E+02  3.62198841E+01  1.73977949E+00  8.76234833E+00
  57   57   57     Tl   81  --   2.57314419E+02  7.86261240E+01  1.04358763E+00  1.46117938E+01
  58   58   58     Tl   81  --   2.56868016E+02  7.68907784E+01  1.04074515E+00  1.46115672E+01
  59   59   59     Tl   81  --   2.58991338E+02  7.93218978E+01  1.03651537E+00  1.46070037E+01
  60   60   60     Tl   81  --   2.55327005E+02  7.63909872E+01  1.05501536E+00  1.46207368E+01
------------------------------------------------------------------------------------------------
  Sum                            1.00995032E+04  1.41593774E+03 -4.41105596E-10  5.40000000E+02
```

critic2 took 61.9 s, reading the grids included, with 16 threads (AMD EPYC).

| Element | Valence | Mean N | Hirshfeld charge (e) | Bader charge (e) |
| --- | --- | --- | --- | --- |
| Rb | 9 | 8.768 | +0.232 | +0.880 |
| K | 9 | 8.763 | +0.237 | +0.890 |
| Tl | 15 | 14.613 | +0.387 | +0.803 |
| V | 13 | 12.914 | +0.086 | +1.407 |
| Cl | 7 | 7.124 | -0.124 | -0.755 |

The nominal charges are oxidation states that were assumed with the composition, and not calculated, so they need not be this structure's. Against them the mean Bader charges are Rb +0.88 for +1 (88%), K +0.89 for +1 (89%), Tl +0.80 for +1 (80%), V +1.41 for +2 (70%) and Cl -0.75 for -1 (75%).

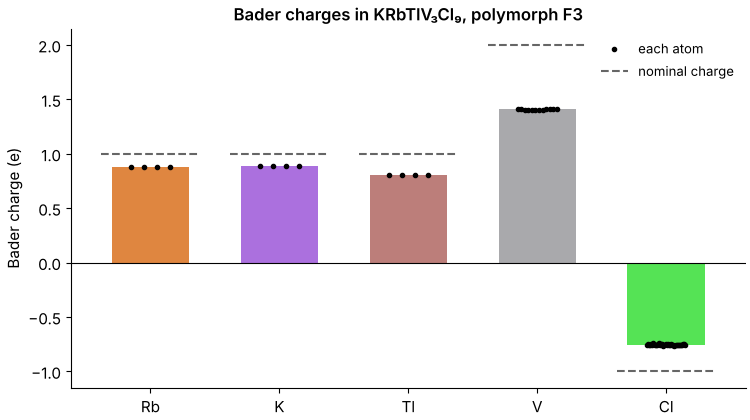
Ordering F3-1213 (P1). The Bader charge of each atom (dots) and each element's mean (bars), with the assumed nominal charges (dashed).

Neighbours are pairs with no third atom in the sphere that they span, and within 1.2 times either atom's nearest distance, with each distance scaled by the two covalent radii. A contact with under a fifth of the density of the densest one between the same elements is left out, as is one whose line dips twice. Along each pair's straight line the density of all electrons was interpolated, and its least value found. That lies close to the bond critical point of an unbent bond. It is low where closed shells touch, and higher where electrons are shared. Its place divides the distance into two radii.

| Pair | Distance (Å) | In the cell | Least density (e/Å³) | First radius (Å) | Second radius (Å) |
| --- | --- | --- | --- | --- | --- |
| V5–Cl3 | 2.469 | 1 | 0.298 | 1.09 | 1.38 |
| V11–Cl10 | 2.470 | 1 | 0.293 | 1.09 | 1.38 |
| V11–Cl20 | 2.471 | 1 | 0.296 | 1.09 | 1.38 |
| V10–Cl34 | 2.472 | 1 | 0.296 | 1.09 | 1.38 |
| V11–Cl21 | 2.472 | 1 | 0.297 | 1.09 | 1.38 |
| V4–Cl36 | 2.473 | 1 | 0.296 | 1.09 | 1.38 |
| V4–Cl16 | 2.473 | 1 | 0.296 | 1.09 | 1.38 |
| V7–Cl29 | 2.473 | 1 | 0.296 | 1.09 | 1.38 |
| V10–Cl18 | 2.473 | 1 | 0.295 | 1.09 | 1.38 |
| V3–Cl14 | 2.474 | 1 | 0.295 | 1.09 | 1.39 |
| V7–Cl28 | 2.474 | 1 | 0.296 | 1.09 | 1.39 |
| V9–Cl32 | 2.474 | 1 | 0.295 | 1.09 | 1.39 |
| V11–Cl11 | 2.474 | 1 | 0.291 | 1.09 | 1.39 |
| V12–Cl8 | 2.474 | 1 | 0.295 | 1.09 | 1.39 |
| V1–Cl10 | 2.475 | 1 | 0.295 | 1.09 | 1.39 |
| V8–Cl22 | 2.475 | 1 | 0.293 | 1.09 | 1.39 |
| V8–Cl24 | 2.475 | 1 | 0.294 | 1.09 | 1.39 |
| V9–Cl35 | 2.475 | 1 | 0.291 | 1.09 | 1.39 |
| V10–Cl33 | 2.475 | 1 | 0.291 | 1.09 | 1.39 |
| V1–Cl11 | 2.476 | 1 | 0.294 | 1.09 | 1.39 |
| V5–Cl1 | 2.476 | 1 | 0.293 | 1.09 | 1.39 |
| V5–Cl30 | 2.476 | 1 | 0.290 | 1.09 | 1.39 |
| V2–Cl8 | 2.477 | 1 | 0.290 | 1.09 | 1.39 |
| V2–Cl4 | 2.477 | 1 | 0.292 | 1.09 | 1.39 |
| V2–Cl6 | 2.477 | 1 | 0.292 | 1.09 | 1.39 |
| V3–Cl33 | 2.477 | 1 | 0.294 | 1.09 | 1.39 |
| V3–Cl31 | 2.477 | 1 | 0.293 | 1.09 | 1.39 |
| V6–Cl26 | 2.477 | 1 | 0.292 | 1.09 | 1.39 |
| V9–Cl15 | 2.477 | 1 | 0.293 | 1.09 | 1.39 |
| V9–Cl13 | 2.477 | 1 | 0.292 | 1.09 | 1.39 |
| V10–Cl35 | 2.477 | 1 | 0.293 | 1.09 | 1.39 |
| V1–Cl12 | 2.478 | 1 | 0.292 | 1.09 | 1.39 |
| V1–Cl1 | 2.478 | 1 | 0.289 | 1.09 | 1.39 |
| V5–Cl2 | 2.478 | 1 | 0.293 | 1.09 | 1.39 |
| V10–Cl14 | 2.478 | 1 | 0.288 | 1.09 | 1.39 |
| V11–Cl19 | 2.478 | 1 | 0.292 | 1.09 | 1.39 |
| V2–Cl9 | 2.479 | 1 | 0.289 | 1.09 | 1.39 |
| V4–Cl17 | 2.479 | 1 | 0.291 | 1.09 | 1.39 |
| V7–Cl30 | 2.479 | 1 | 0.292 | 1.09 | 1.39 |
| V8–Cl25 | 2.479 | 1 | 0.289 | 1.09 | 1.39 |
| V10–Cl31 | 2.479 | 1 | 0.288 | 1.09 | 1.39 |
| V4–Cl15 | 2.480 | 1 | 0.287 | 1.09 | 1.39 |
| V2–Cl5 | 2.481 | 1 | 0.288 | 1.09 | 1.39 |
| V12–Cl7 | 2.481 | 1 | 0.289 | 1.09 | 1.39 |
| V6–Cl27 | 2.482 | 1 | 0.288 | 1.09 | 1.39 |
| V12–Cl23 | 2.482 | 1 | 0.287 | 1.09 | 1.39 |
| V12–Cl9 | 2.482 | 1 | 0.288 | 1.09 | 1.39 |
| V6–Cl25 | 2.483 | 1 | 0.289 | 1.09 | 1.39 |
| V6–Cl4 | 2.483 | 1 | 0.287 | 1.09 | 1.39 |
| V6–Cl6 | 2.484 | 1 | 0.286 | 1.09 | 1.39 |
| V8–Cl27 | 2.484 | 1 | 0.287 | 1.09 | 1.39 |
| V9–Cl34 | 2.484 | 1 | 0.284 | 1.09 | 1.39 |
| V6–Cl5 | 2.485 | 1 | 0.285 | 1.09 | 1.39 |
| V12–Cl22 | 2.485 | 1 | 0.285 | 1.09 | 1.39 |
| V2–Cl7 | 2.486 | 1 | 0.284 | 1.09 | 1.39 |
| V3–Cl16 | 2.486 | 1 | 0.283 | 1.09 | 1.39 |
| V4–Cl32 | 2.486 | 1 | 0.283 | 1.09 | 1.39 |
| V5–Cl28 | 2.486 | 1 | 0.283 | 1.09 | 1.39 |
| V7–Cl20 | 2.486 | 1 | 0.283 | 1.09 | 1.39 |
| V7–Cl21 | 2.486 | 1 | 0.282 | 1.09 | 1.39 |
| V9–Cl18 | 2.486 | 1 | 0.284 | 1.09 | 1.39 |
| V4–Cl13 | 2.487 | 1 | 0.283 | 1.09 | 1.39 |
| V8–Cl23 | 2.487 | 1 | 0.285 | 1.09 | 1.39 |
| V12–Cl24 | 2.488 | 1 | 0.283 | 1.09 | 1.39 |
| V8–Cl26 | 2.489 | 1 | 0.282 | 1.10 | 1.39 |
| V3–Cl36 | 2.490 | 1 | 0.281 | 1.10 | 1.39 |
| V11–Cl12 | 2.491 | 1 | 0.280 | 1.10 | 1.39 |
| V1–Cl3 | 2.493 | 1 | 0.279 | 1.10 | 1.40 |
| V3–Cl17 | 2.493 | 1 | 0.278 | 1.10 | 1.40 |
| V1–Cl2 | 2.494 | 1 | 0.278 | 1.10 | 1.40 |
| V7–Cl19 | 2.494 | 1 | 0.278 | 1.10 | 1.40 |
| V5–Cl29 | 2.497 | 1 | 0.276 | 1.10 | 1.40 |
| V11–V7 | 3.086 | 1 | 0.127 | 1.54 | 1.54 |
| V10–V9 | 3.087 | 1 | 0.128 | 1.54 | 1.54 |
| V2–V6 | 3.089 | 1 | 0.127 | 1.54 | 1.54 |
| V4–V9 | 3.089 | 1 | 0.127 | 1.54 | 1.54 |
| V1–V5 | 3.091 | 1 | 0.127 | 1.55 | 1.55 |
| V5–V7 | 3.092 | 1 | 0.127 | 1.55 | 1.55 |
| V6–V8 | 3.092 | 1 | 0.127 | 1.55 | 1.55 |
| V12–V8 | 3.092 | 1 | 0.127 | 1.55 | 1.55 |
| V3–V4 | 3.093 | 1 | 0.126 | 1.55 | 1.55 |
| V12–V2 | 3.093 | 1 | 0.127 | 1.55 | 1.55 |
| V1–V11 | 3.097 | 1 | 0.127 | 1.55 | 1.55 |
| V10–V3 | 3.098 | 1 | 0.127 | 1.55 | 1.55 |
| Tl4–Cl28 | 3.219 | 1 | 0.107 | 1.61 | 1.61 |
| Tl4–Cl15 | 3.232 | 1 | 0.104 | 1.62 | 1.62 |
| Tl2–Cl20 | 3.275 | 1 | 0.096 | 1.64 | 1.64 |
| Tl1–Cl12 | 3.283 | 1 | 0.094 | 1.64 | 1.64 |
| Tl3–Cl19 | 3.298 | 1 | 0.092 | 1.65 | 1.65 |
| Tl1–Cl32 | 3.305 | 1 | 0.090 | 1.65 | 1.65 |
| Tl3–Cl17 | 3.311 | 1 | 0.089 | 1.66 | 1.66 |
| Tl2–Cl18 | 3.324 | 1 | 0.087 | 1.66 | 1.66 |
| Tl4–Cl23 | 3.364 | 1 | 0.086 | 1.68 | 1.68 |
| Tl4–Cl24 | 3.367 | 1 | 0.085 | 1.68 | 1.68 |
| Tl1–Cl5 | 3.369 | 1 | 0.085 | 1.68 | 1.68 |
| Tl3–Cl9 | 3.391 | 1 | 0.081 | 1.70 | 1.70 |
| Tl3–Cl7 | 3.405 | 1 | 0.079 | 1.70 | 1.70 |
| Tl1–Cl18 | 3.408 | 1 | 0.079 | 1.70 | 1.70 |
| Tl2–Cl7 | 3.410 | 1 | 0.078 | 1.71 | 1.71 |
| Tl2–Cl31 | 3.423 | 1 | 0.076 | 1.71 | 1.71 |
| Tl2–Cl8 | 3.426 | 1 | 0.076 | 1.71 | 1.71 |
| Tl1–Cl4 | 3.438 | 1 | 0.074 | 1.72 | 1.72 |
| Tl2–Cl12 | 3.443 | 1 | 0.073 | 1.72 | 1.72 |
| Tl1–Cl34 | 3.444 | 1 | 0.074 | 1.72 | 1.72 |
| Tl2–Cl14 | 3.445 | 1 | 0.073 | 1.72 | 1.72 |
| Tl4–Cl20 | 3.449 | 1 | 0.073 | 1.72 | 1.72 |
| Tl3–Cl13 | 3.451 | 1 | 0.072 | 1.73 | 1.73 |
| Tl2–Cl6 | 3.453 | 1 | 0.068 | 1.73 | 1.73 |
| Tl1–Cl1 | 3.457 | 1 | 0.072 | 1.73 | 1.73 |
| Tl4–Cl34 | 3.458 | 1 | 0.071 | 1.73 | 1.73 |
| Tl3–Cl11 | 3.461 | 1 | 0.071 | 1.73 | 1.73 |
| Tl1–Cl2 | 3.467 | 1 | 0.070 | 1.73 | 1.73 |
| Tl3–Cl12 | 3.471 | 1 | 0.070 | 1.74 | 1.74 |
| Tl2–Cl10 | 3.477 | 1 | 0.069 | 1.74 | 1.74 |
| Tl4–Cl35 | 3.478 | 1 | 0.069 | 1.74 | 1.74 |
| Tl3–Cl15 | 3.489 | 1 | 0.068 | 1.74 | 1.74 |
| Tl4–Cl21 | 3.490 | 1 | 0.067 | 1.75 | 1.75 |
| Tl4–Cl7 | 3.507 | 1 | 0.061 | 1.75 | 1.75 |
| Tl3–Cl5 | 3.599 | 1 | 0.051 | 1.80 | 1.80 |
| Tl1–Cl27 | 3.610 | 1 | 0.051 | 1.80 | 1.80 |
| Tl1–Cl9 | 3.776 | 1 | 0.037 | 1.89 | 1.89 |
| Tl3–Cl23 | 3.780 | 1 | 0.037 | 1.89 | 1.89 |
| Tl2–Cl24 | 3.897 | 1 | 0.030 | 1.95 | 1.95 |
| Rb1–Cl10 | 3.235 | 1 | 0.081 | 1.59 | 1.65 |
| Rb2–Cl11 | 3.274 | 1 | 0.075 | 1.60 | 1.67 |
| Rb1–Cl33 | 3.284 | 1 | 0.073 | 1.61 | 1.67 |
| Rb3–Cl30 | 3.305 | 1 | 0.070 | 1.62 | 1.69 |
| Rb4–Cl1 | 3.312 | 1 | 0.069 | 1.62 | 1.69 |
| Rb3–Cl14 | 3.319 | 1 | 0.068 | 1.63 | 1.69 |
| Rb4–Cl35 | 3.332 | 1 | 0.066 | 1.63 | 1.70 |
| Rb2–Cl31 | 3.341 | 1 | 0.065 | 1.64 | 1.70 |
| Rb1–Cl5 | 3.396 | 1 | 0.062 | 1.66 | 1.73 |
| Rb2–Cl22 | 3.397 | 1 | 0.062 | 1.66 | 1.73 |
| Rb3–Cl23 | 3.404 | 1 | 0.061 | 1.67 | 1.74 |
| Rb3–Cl22 | 3.411 | 1 | 0.060 | 1.67 | 1.74 |
| Rb1–Cl6 | 3.416 | 1 | 0.060 | 1.67 | 1.74 |
| Rb4–Cl27 | 3.418 | 1 | 0.059 | 1.67 | 1.74 |
| Rb2–Cl24 | 3.421 | 1 | 0.059 | 1.68 | 1.74 |
| Rb4–Cl25 | 3.435 | 1 | 0.057 | 1.68 | 1.75 |
| Rb2–Cl17 | 3.438 | 1 | 0.057 | 1.68 | 1.75 |
| Rb2–Cl8 | 3.444 | 1 | 0.053 | 1.69 | 1.76 |
| Rb2–Cl36 | 3.449 | 1 | 0.056 | 1.69 | 1.76 |
| Rb1–Cl17 | 3.455 | 1 | 0.055 | 1.69 | 1.76 |
| Rb3–Cl36 | 3.455 | 1 | 0.055 | 1.69 | 1.76 |
| Rb3–Cl16 | 3.475 | 1 | 0.053 | 1.70 | 1.77 |
| Rb1–Cl2 | 3.481 | 1 | 0.052 | 1.71 | 1.78 |
| Rb3–Cl19 | 3.482 | 1 | 0.052 | 1.71 | 1.78 |
| Rb4–Cl31 | 3.483 | 1 | 0.052 | 1.71 | 1.78 |
| Rb1–Cl25 | 3.484 | 1 | 0.048 | 1.71 | 1.78 |
| Rb4–Cl33 | 3.488 | 1 | 0.052 | 1.71 | 1.78 |
| Rb2–Cl1 | 3.489 | 1 | 0.051 | 1.71 | 1.78 |
| Rb3–Cl20 | 3.495 | 1 | 0.051 | 1.71 | 1.78 |
| Rb4–Cl30 | 3.497 | 1 | 0.051 | 1.71 | 1.78 |
| Rb1–Cl16 | 3.498 | 1 | 0.051 | 1.71 | 1.78 |
| Rb2–Cl3 | 3.505 | 1 | 0.050 | 1.72 | 1.79 |
| Rb1–Cl3 | 3.509 | 1 | 0.049 | 1.72 | 1.79 |
| Rb4–Cl29 | 3.535 | 1 | 0.047 | 1.70 | 1.84 |
| Rb4–Cl23 | 3.554 | 1 | 0.042 | 1.74 | 1.81 |
| Rb3–Cl9 | 3.558 | 1 | 0.042 | 1.74 | 1.81 |
| Rb4–Cl5 | 3.751 | 1 | 0.028 | 1.84 | 1.91 |
| Rb3–Cl27 | 3.760 | 1 | 0.028 | 1.84 | 1.92 |
| Rb1–Cl7 | 3.772 | 1 | 0.027 | 1.85 | 1.92 |
| Rb2–Cl26 | 3.870 | 1 | 0.022 | 1.90 | 1.97 |
| K3–Cl21 | 3.194 | 1 | 0.067 | 1.50 | 1.69 |
| K3–Cl16 | 3.219 | 1 | 0.063 | 1.51 | 1.71 |
| K1–Cl3 | 3.222 | 1 | 0.063 | 1.51 | 1.71 |
| K1–Cl34 | 3.226 | 1 | 0.062 | 1.52 | 1.71 |
| K4–Cl2 | 3.253 | 1 | 0.059 | 1.53 | 1.72 |
| K2–Cl29 | 3.262 | 1 | 0.058 | 1.53 | 1.73 |
| K4–Cl36 | 3.300 | 1 | 0.053 | 1.55 | 1.75 |
| K2–Cl13 | 3.301 | 1 | 0.053 | 1.55 | 1.75 |
| K3–Cl27 | 3.333 | 1 | 0.053 | 1.53 | 1.80 |
| K2–Cl6 | 3.351 | 1 | 0.051 | 1.54 | 1.81 |
| K4–Cl25 | 3.356 | 1 | 0.051 | 1.54 | 1.81 |
| K3–Cl26 | 3.367 | 1 | 0.049 | 1.55 | 1.82 |
| K1–Cl8 | 3.374 | 1 | 0.049 | 1.55 | 1.82 |
| K1–Cl9 | 3.386 | 1 | 0.048 | 1.56 | 1.83 |
| K2–Cl4 | 3.396 | 1 | 0.047 | 1.56 | 1.83 |
| K2–Cl19 | 3.408 | 1 | 0.045 | 1.57 | 1.84 |
| K2–Cl35 | 3.409 | 1 | 0.045 | 1.57 | 1.84 |
| K4–Cl30 | 3.420 | 1 | 0.044 | 1.57 | 1.85 |
| K4–Cl24 | 3.424 | 1 | 0.041 | 1.61 | 1.81 |
| K1–Cl29 | 3.426 | 1 | 0.044 | 1.58 | 1.85 |
| K4–Cl32 | 3.427 | 1 | 0.043 | 1.58 | 1.85 |
| K2–Cl26 | 3.430 | 1 | 0.040 | 1.61 | 1.82 |
| K1–Cl33 | 3.438 | 1 | 0.042 | 1.58 | 1.86 |
| K4–Cl26 | 3.439 | 1 | 0.042 | 1.58 | 1.86 |
| K1–Cl4 | 3.446 | 1 | 0.039 | 1.62 | 1.83 |
| K3–Cl15 | 3.450 | 1 | 0.041 | 1.59 | 1.86 |
| K1–Cl28 | 3.451 | 1 | 0.041 | 1.59 | 1.86 |
| K1–Cl14 | 3.457 | 1 | 0.041 | 1.59 | 1.87 |
| K4–Cl13 | 3.458 | 1 | 0.041 | 1.59 | 1.87 |
| K2–Cl18 | 3.460 | 1 | 0.041 | 1.59 | 1.87 |
| K3–Cl11 | 3.475 | 1 | 0.039 | 1.60 | 1.88 |
| K2–Cl21 | 3.476 | 1 | 0.039 | 1.60 | 1.88 |
| K3–Cl10 | 3.476 | 1 | 0.039 | 1.60 | 1.88 |
| K3–Cl32 | 3.479 | 1 | 0.039 | 1.60 | 1.88 |
| K4–Cl28 | 3.485 | 1 | 0.038 | 1.60 | 1.88 |
| K3–Cl22 | 3.487 | 1 | 0.035 | 1.64 | 1.85 |
| K1–Cl22 | 3.851 | 1 | 0.017 | 1.77 | 2.08 |
| Tl4–V7 | 4.058 | 1 | 0.040 | 1.99 | 2.07 |
| Tl4–V9 | 4.065 | 1 | 0.039 | 1.99 | 2.07 |
| Tl1–V9 | 4.069 | 1 | 0.038 | 1.99 | 2.08 |
| Tl2–V10 | 4.090 | 1 | 0.038 | 2.00 | 2.09 |
| Tl1–V1 | 4.092 | 1 | 0.038 | 2.01 | 2.09 |
| Tl2–V11 | 4.093 | 1 | 0.038 | 2.01 | 2.09 |
| Tl3–V11 | 4.099 | 1 | 0.037 | 2.01 | 2.09 |
| Tl3–V4 | 4.101 | 1 | 0.037 | 2.01 | 2.09 |
| Tl4–V12 | 4.114 | 1 | 0.037 | 2.02 | 2.10 |
| Tl2–V2 | 4.141 | 1 | 0.036 | 2.03 | 2.11 |
| Tl3–V2 | 4.186 | 1 | 0.035 | 2.05 | 2.13 |
| Rb3–V3 | 4.098 | 1 | 0.029 | 1.89 | 2.21 |
| Rb1–V3 | 4.100 | 1 | 0.030 | 1.89 | 2.21 |
| Rb2–V3 | 4.106 | 1 | 0.029 | 1.89 | 2.22 |
| Rb4–V10 | 4.121 | 1 | 0.029 | 1.90 | 2.23 |
| Rb2–V12 | 4.128 | 1 | 0.029 | 1.90 | 2.23 |
| Rb3–V7 | 4.128 | 1 | 0.029 | 1.90 | 2.23 |
| Rb4–V5 | 4.131 | 1 | 0.029 | 1.90 | 2.23 |
| Rb1–V6 | 4.140 | 1 | 0.029 | 1.90 | 2.24 |
| Rb4–V8 | 4.166 | 1 | 0.027 | 1.92 | 2.25 |
| Rb3–V12 | 4.171 | 1 | 0.028 | 1.92 | 2.25 |
| K1–V5 | 4.057 | 1 | 0.027 | 1.79 | 2.27 |
| K2–V7 | 4.075 | 1 | 0.026 | 1.75 | 2.32 |
| K4–V5 | 4.083 | 1 | 0.026 | 1.76 | 2.33 |
| K4–V4 | 4.090 | 1 | 0.025 | 1.76 | 2.33 |
| K2–V6 | 4.093 | 1 | 0.025 | 1.76 | 2.33 |
| K2–V9 | 4.096 | 1 | 0.025 | 1.76 | 2.33 |
| K1–V2 | 4.101 | 1 | 0.025 | 1.76 | 2.34 |
| K4–V8 | 4.110 | 1 | 0.024 | 1.77 | 2.34 |
| K3–V8 | 4.120 | 1 | 0.025 | 1.77 | 2.35 |

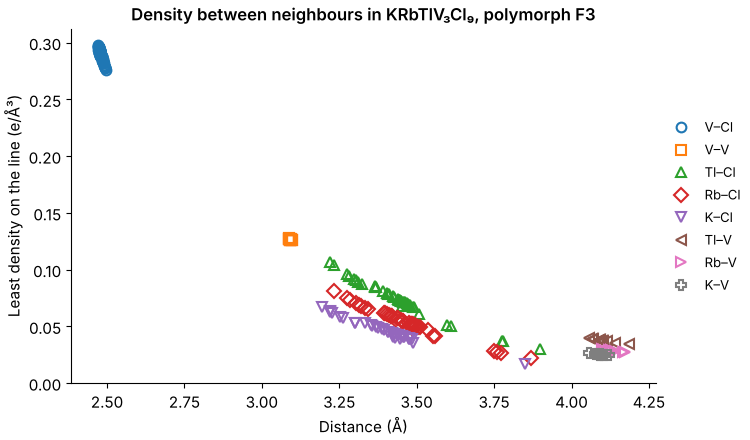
Ordering F3-1213 (P1). The least electron density on the straight line between each pair of neighbours, against their distance.

This is the density in e/Å³ along the densest contact of each pair of elements, against the share of the way from the first atom to the second.

| Share | V–Cl, 2.47 Å | V–V, 3.09 Å | Tl–Cl, 3.22 Å | Rb–Cl, 3.23 Å | K–Cl, 3.19 Å | Tl–V, 4.06 Å | Rb–V, 4.10 Å | K–V, 4.06 Å |
| --- | --- | --- | --- | --- | --- | --- | --- | --- |
| 0.15 | 10.4 | 9.03 | 15 | 5.45 | 4.01 | 7.03 | 2.72 | 2.75 |
| 0.20 | 5.91 | 3.69 | 5.65 | 2.43 | 2.44 | 2.04 | 1.3 | 1.12 |
| 0.25 | 2.68 | 1.4 | 2.12 | 1.36 | 1.19 | 0.69 | 0.549 | 0.392 |
| 0.30 | 1.15 | 0.565 | 0.88 | 0.699 | 0.529 | 0.275 | 0.213 | 0.134 |
| 0.35 | 0.53 | 0.278 | 0.412 | 0.339 | 0.23 | 0.123 | 0.085 | 0.052 |
| 0.40 | 0.327 | 0.175 | 0.214 | 0.167 | 0.109 | 0.0649 | 0.0412 | 0.0295 |
| 0.45 | 0.301 | 0.138 | 0.131 | 0.0965 | 0.0696 | 0.0436 | 0.0302 | 0.0271 |
| 0.50 | 0.362 | 0.128 | 0.107 | 0.0818 | 0.0727 | 0.0396 | 0.0321 | 0.0325 |
| 0.55 | 0.489 | 0.138 | 0.126 | 0.108 | 0.109 | 0.0454 | 0.041 | 0.0429 |
| 0.60 | 0.693 | 0.176 | 0.193 | 0.18 | 0.19 | 0.0592 | 0.0563 | 0.059 |
| 0.65 | 0.992 | 0.279 | 0.336 | 0.326 | 0.344 | 0.0871 | 0.0839 | 0.0877 |
| 0.70 | 1.39 | 0.566 | 0.603 | 0.595 | 0.623 | 0.153 | 0.147 | 0.154 |
| 0.75 | 1.82 | 1.4 | 1.05 | 1.04 | 1.07 | 0.348 | 0.331 | 0.349 |
| 0.80 | 2.33 | 3.69 | 1.64 | 1.64 | 1.67 | 1.08 | 1.03 | 1.08 |
| 0.85 | 5.61 | 9.02 | 2.34 | 2.33 | 2.38 | 3.87 | 3.73 | 3.88 |

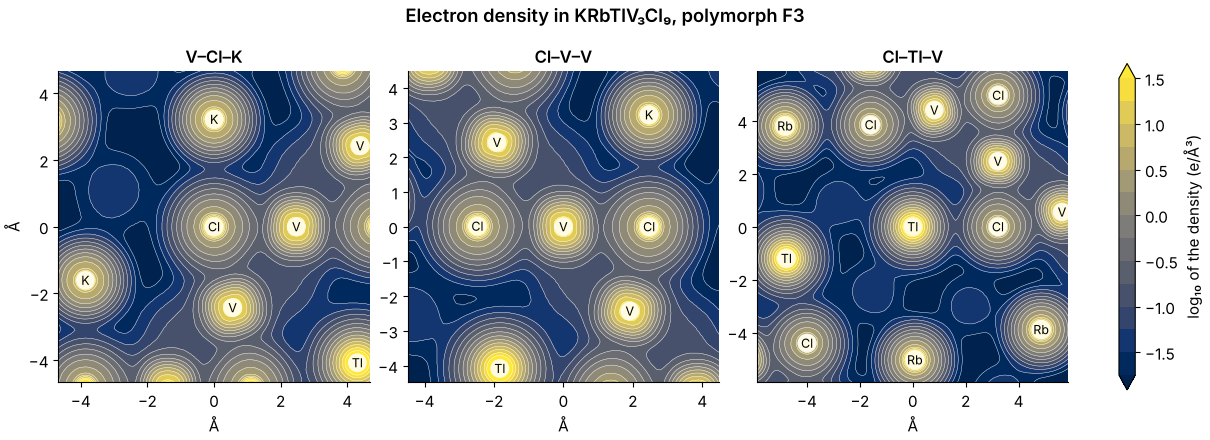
Ordering F3-1213 (P1). The density of all electrons in planes through V–Cl–K, Cl–V–V and Cl–Tl–V, with contours a quarter of a decade apart. Atoms within 0.35 Å of a plane are labelled.

The electron localisation function, ELF, is near 1 where electrons pair, 0.5 in a uniform gas, and near 0 between closed shells. It was found from the smooth valence orbitals, as the mean of the two spins', on a grid of 72×80×80 points, so it is only qualitative near a nucleus, and means nothing inside the cores. These are its values along the same lines.

| Share | V–Cl | V–V | Tl–Cl | Rb–Cl | K–Cl | Tl–V | Rb–V | K–V |
| --- | --- | --- | --- | --- | --- | --- | --- | --- |
| 0.25 | 0.58 | 0.62 | 0.28 | 0.89 | 0.86 | 0.41 | 0.83 | 0.73 |
| 0.30 | 0.36 | 0.34 | 0.39 | 0.85 | 0.77 | 0.35 | 0.61 | 0.33 |
| 0.35 | 0.13 | 0.19 | 0.37 | 0.69 | 0.45 | 0.23 | 0.18 | 0.04 |
| 0.40 | 0.06 | 0.11 | 0.24 | 0.29 | 0.09 | 0.08 | 0.02 | 0.01 |
| 0.45 | 0.12 | 0.09 | 0.11 | 0.05 | 0.02 | 0.03 | 0.01 | 0.01 |
| 0.50 | 0.39 | 0.08 | 0.07 | 0.04 | 0.04 | 0.03 | 0.02 | 0.03 |
| 0.55 | 0.71 | 0.09 | 0.15 | 0.15 | 0.27 | 0.04 | 0.04 | 0.04 |
| 0.60 | 0.84 | 0.12 | 0.45 | 0.52 | 0.63 | 0.06 | 0.07 | 0.07 |
| 0.65 | 0.87 | 0.19 | 0.72 | 0.76 | 0.79 | 0.10 | 0.10 | 0.10 |
| 0.70 | 0.87 | 0.34 | 0.83 | 0.84 | 0.85 | 0.16 | 0.15 | 0.16 |
| 0.75 | 0.84 | 0.61 | 0.87 | 0.87 | 0.87 | 0.28 | 0.27 | 0.28 |

| Pair | Mean ELF where the density is least |
| --- | --- |
| V–Cl | 0.09 |
| V–V | 0.08 |
| Tl–Cl | 0.05 |
| Rb–Cl | 0.02 |
| K–Cl | 0.02 |
| Tl–V | 0.02 |
| Rb–V | 0.01 |
| K–V | 0.01 |

Its maxima above 0.6 that lie over 0.45 Å from every nucleus mark bonding pairs, lone pairs, or the closed outer shell of an anion or a cation. One this close to a heavy atom can lie inside its core. In a void with almost no density the function is unreliable. Those over 0.5 Å beyond the nearest atom's covalent radius aren't listed. This is the highest beside each site.

| Nearest site | ELF | Fractional position | Distance (Å) | Next nearest | Its distance (Å) |
| --- | --- | --- | --- | --- | --- |
| Cl33 | 0.90 | 0.931 0.125 0.162 | 0.77 | K1 | 2.81 |
| Cl17 | 0.90 | 0.222 0.875 0.150 | 0.78 | Rb2 | 2.72 |
| Cl15 | 0.90 | 0.931 0.625 0.162 | 0.77 | K3 | 2.81 |
| Cl28 | 0.90 | 0.833 0.262 0.262 | 0.81 | K1 | 2.81 |
| Cl20 | 0.90 | 0.833 0.650 0.562 | 0.78 | V7 | 2.85 |
| Cl30 | 0.90 | 0.736 0.400 0.562 | 0.78 | K4 | 2.76 |
| Cl3 | 0.90 | 0.736 0.962 0.175 | 0.77 | V1 | 2.81 |
| Cl22 | 0.90 | 0.500 0.762 0.900 | 0.79 | Rb2 | 2.78 |
| Cl25 | 0.90 | 0.097 0.312 0.500 | 0.79 | K4 | 2.75 |
| Cl32 | 0.90 | 0.847 0.438 0.775 | 0.77 | K4 | 2.72 |
| Cl19 | 0.90 | 0.431 0.500 0.262 | 0.81 | K2 | 2.75 |
| Cl26 | 0.90 | 0.403 0.512 0.900 | 0.78 | K3 | 2.71 |
| Cl6 | 0.90 | 0.167 0.188 0.738 | 0.80 | K2 | 2.72 |
| Cl16 | 0.90 | 0.847 0.825 0.075 | 0.81 | Rb1 | 2.79 |
| Cl23 | 0.90 | 0.389 0.562 0.488 | 0.79 | Rb3 | 2.85 |
| Cl36 | 0.90 | 0.056 0.712 0.825 | 0.76 | Cl24 | 2.80 |
| Cl27 | 0.90 | 0.569 0.438 0.738 | 0.81 | K3 | 2.70 |
| Cl8 | 0.90 | 0.403 0.012 0.900 | 0.80 | K1 | 2.71 |
| Cl29 | 0.90 | 0.500 0.175 0.100 | 0.77 | K1 | 2.80 |
| Cl5 | 0.90 | 0.278 0.050 0.438 | 0.78 | Rb1 | 2.81 |
| Cl35 | 0.90 | 0.222 0.375 0.150 | 0.77 | K2 | 2.71 |
| Cl14 | 0.90 | 0.764 0.962 0.825 | 0.79 | Cl9 | 2.76 |
| Cl18 | 0.90 | 0.056 0.212 0.825 | 0.76 | Cl6 | 2.77 |
| Cl13 | 0.90 | 0.167 0.525 0.938 | 0.78 | Cl26 | 2.80 |
| Cl1 | 0.90 | 0.431 0.012 0.275 | 0.81 | Cl17 | 2.90 |
| Cl2 | 0.90 | 0.903 0.138 0.512 | 0.77 | Cl6 | 2.90 |
| Cl24 | 0.90 | 0.097 0.612 0.600 | 0.79 | Tl4 | 2.75 |
| Cl9 | 0.90 | 0.556 0.938 0.738 | 0.77 | K1 | 2.68 |
| Cl4 | 0.90 | 0.569 0.250 0.850 | 0.77 | Cl34 | 2.77 |
| Cl12 | 0.90 | 0.736 0.900 0.562 | 0.78 | Tl2 | 2.77 |
| Cl10 | 0.90 | 0.819 0.762 0.262 | 0.77 | V1 | 2.79 |
| Cl31 | 0.90 | 0.236 0.075 0.062 | 0.82 | Rb4 | 2.90 |
| Cl21 | 0.90 | 0.597 0.425 0.100 | 0.82 | K2 | 2.78 |
| Cl11 | 0.90 | 0.500 0.675 0.100 | 0.82 | K3 | 2.81 |
| Cl7 | 0.90 | 0.167 0.800 0.438 | 0.77 | Tl3 | 2.78 |
| Cl34 | 0.90 | 0.764 0.262 0.938 | 0.81 | Cl4 | 2.76 |
| Rb3 | 0.90 | 0.653 0.725 0.712 | 0.77 | Cl22 | 2.89 |
| Rb2 | 0.90 | 0.278 0.850 0.950 | 0.78 | Cl31 | 2.78 |
| Rb1 | 0.90 | 0.069 0.038 0.350 | 0.77 | Cl5 | 2.81 |
| Rb4 | 0.90 | 0.292 0.300 0.350 | 0.78 | Cl35 | 2.88 |
| K3 | 0.88 | 0.625 0.525 0.962 | 0.68 | Cl21 | 2.96 |
| K2 | 0.88 | 0.333 0.275 0.962 | 0.70 | Cl6 | 2.98 |
| K4 | 0.88 | 0.028 0.375 0.675 | 0.69 | Cl2 | 2.95 |
| K1 | 0.88 | 0.625 0.025 0.962 | 0.68 | Cl8 | 2.99 |
| V4 | 0.83 | 0.000 0.712 0.000 | 0.52 | Cl36 | 2.19 |
| V3 | 0.83 | 0.000 0.962 0.000 | 0.52 | Cl31 | 2.17 |
| V5 | 0.83 | 0.667 0.175 0.375 | 0.54 | Cl1 | 2.20 |
| V9 | 0.83 | 0.000 0.462 0.000 | 0.51 | Cl13 | 2.18 |
| V8 | 0.83 | 0.375 0.538 0.712 | 0.54 | Cl22 | 2.21 |
| V2 | 0.83 | 0.333 0.062 0.712 | 0.55 | Cl6 | 2.20 |
| V10 | 0.83 | 0.000 0.212 0.000 | 0.51 | Cl35 | 2.18 |
| V11 | 0.83 | 0.667 0.675 0.375 | 0.53 | Cl20 | 2.22 |
| V7 | 0.83 | 0.708 0.425 0.375 | 0.54 | Cl30 | 2.18 |
| V1 | 0.83 | 0.708 0.925 0.375 | 0.51 | Cl12 | 2.21 |
| V6 | 0.83 | 0.333 0.288 0.712 | 0.52 | Cl6 | 2.22 |

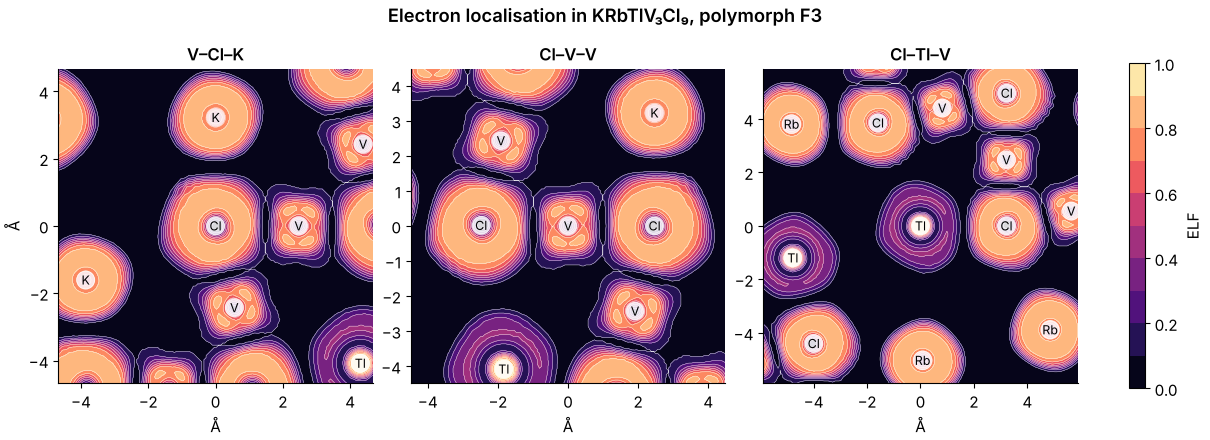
Ordering F3-1213 (P1). The electron localisation function of the valence electrons in planes through V–Cl–K, Cl–V–V and Cl–Tl–V. Atoms within 0.35 Å of a plane are labelled, and values inside their cores mean nothing. Any specks or ragged edges where the density is low are numerical noise.

VASP averages an electron's electrostatic energy in the smooth density over a small sphere round each nucleus. Between atoms of one element, a lower energy tends to bind the core electrons more tightly. It isn't a core level, which also feels exchange and correlation, and the true shape of the atom's own shells inside its sphere. So calculated core levels can split by more or less. These are VASP's values in eV, with the atoms in order of atomic number.

```
 average (electrostatic) potential at core
       1-150.5690       2-150.5636       3-150.5351       4-150.5872       5-150.6248
       6-150.5917       7-150.6503       8-150.5994       9-150.6164      10-150.5704
      11-150.5735      12-150.6377      13-150.5878      14-150.5689      15-150.6173
      16-150.5483      17-150.5997      18-150.5949      19-150.5967      20-150.6007
      21-150.5628      22-150.5714      23-150.6214      24-150.6116      25-150.5834
      26-150.5883      27-150.5963      28-150.5844      29-150.5523      30-150.5524
      31-150.5744      32-150.5796      33-150.5366      34-150.5900      35-150.5575
      36-150.5579      37 -83.2227      38 -83.2530      39 -83.2327      40 -83.2768
      41-101.2182      42-101.2295      43-101.2171      44-101.2019      45-101.1880
      46-101.2319      47-101.2074      48-101.2320      49-101.2014      50-101.1730
      51-101.1886      52-101.2498      53 -57.6439      54 -57.6626      55 -57.6909
      56 -57.7333      57 -55.7594      58 -55.7648      59 -55.8080      60 -55.7011
```

| Site | Energy at the core (eV) | Below the element's mean (eV) | Madelung potential of the Bader charges (V) | Of the nominal charges (V) |
| --- | --- | --- | --- | --- |
| K1 | -83.223 | -0.02 | -7.04 | -8.40 |
| Rb1 | -57.644 | -0.04 | -6.87 | -8.21 |
| K2 | -83.253 | +0.01 | -7.01 | -8.36 |
| K3 | -83.233 | -0.01 | -7.03 | -8.39 |
| Rb2 | -57.663 | -0.02 | -6.84 | -8.20 |
| Rb3 | -57.691 | +0.01 | -6.82 | -8.15 |
| K4 | -83.277 | +0.03 | -7.00 | -8.32 |
| Rb4 | -57.733 | +0.05 | -6.78 | -8.08 |
| Tl1 | -55.759 | 0.00 | -6.55 | -8.21 |
| Tl2 | -55.765 | +0.01 | -6.54 | -8.21 |
| Tl3 | -55.808 | +0.05 | -6.50 | -8.13 |
| Tl4 | -55.701 | -0.06 | -6.58 | -8.27 |
| V1 | -101.218 | +0.01 | -11.43 | -15.67 |
| V2 | -101.230 | +0.02 | -11.24 | -15.44 |
| V3 | -101.217 | +0.01 | -11.34 | -15.59 |
| V4 | -101.202 | -0.01 | -11.35 | -15.62 |
| V5 | -101.188 | -0.02 | -11.41 | -15.70 |
| V6 | -101.232 | +0.02 | -11.20 | -15.41 |
| V7 | -101.207 | 0.00 | -11.38 | -15.66 |
| V8 | -101.232 | +0.02 | -11.18 | -15.39 |
| V9 | -101.201 | -0.01 | -11.39 | -15.64 |
| V10 | -101.173 | -0.04 | -11.42 | -15.67 |
| V11 | -101.189 | -0.02 | -11.45 | -15.72 |
| V12 | -101.250 | +0.04 | -11.22 | -15.40 |
| Cl1 | -150.569 | -0.02 | +7.04 | +9.58 |
| Cl2 | -150.564 | -0.02 | +6.99 | +9.50 |
| Cl3 | -150.535 | -0.05 | +7.12 | +9.48 |
| Cl4 | -150.587 | 0.00 | +7.12 | +9.60 |
| Cl5 | -150.625 | +0.04 | +7.12 | +9.75 |
| Cl6 | -150.592 | +0.01 | +7.18 | +9.67 |
| Cl7 | -150.650 | +0.07 | +6.98 | +9.73 |
| Cl8 | -150.599 | +0.01 | +7.14 | +9.65 |
| Cl9 | -150.616 | +0.03 | +7.13 | +9.70 |
| Cl10 | -150.570 | -0.01 | +7.05 | +9.58 |
| Cl11 | -150.573 | -0.01 | +7.05 | +9.53 |
| Cl12 | -150.638 | +0.05 | +6.85 | +9.56 |
| Cl13 | -150.588 | 0.00 | +7.10 | +9.55 |
| Cl14 | -150.569 | -0.02 | +7.04 | +9.58 |
| Cl15 | -150.617 | +0.03 | +6.97 | +9.60 |
| Cl16 | -150.548 | -0.04 | +7.17 | +9.54 |
| Cl17 | -150.600 | +0.01 | +7.10 | +9.63 |
| Cl18 | -150.595 | +0.01 | +6.94 | +9.53 |
| Cl19 | -150.597 | +0.01 | +7.09 | +9.56 |
| Cl20 | -150.601 | +0.02 | +6.93 | +9.56 |
| Cl21 | -150.563 | -0.02 | +7.03 | +9.48 |
| Cl22 | -150.571 | -0.01 | +7.25 | +9.66 |
| Cl23 | -150.621 | +0.04 | +7.14 | +9.77 |
| Cl24 | -150.612 | +0.03 | +7.13 | +9.71 |
| Cl25 | -150.583 | 0.00 | +7.23 | +9.73 |
| Cl26 | -150.588 | 0.00 | +7.26 | +9.63 |
| Cl27 | -150.596 | +0.01 | +7.23 | +9.72 |
| Cl28 | -150.584 | 0.00 | +7.01 | +9.50 |
| Cl29 | -150.552 | -0.03 | +7.14 | +9.49 |
| Cl30 | -150.552 | -0.03 | +7.15 | +9.58 |
| Cl31 | -150.574 | -0.01 | +7.10 | +9.60 |
| Cl32 | -150.580 | -0.01 | +7.04 | +9.53 |
| Cl33 | -150.537 | -0.05 | +7.14 | +9.59 |
| Cl34 | -150.590 | +0.01 | +6.99 | +9.57 |
| Cl35 | -150.558 | -0.03 | +7.06 | +9.60 |
| Cl36 | -150.558 | -0.03 | +7.17 | +9.61 |

The Madelung potentials are Ewald sums over point charges at the other nuclei. A higher one binds electrons more tightly, but it leaves out the atom's own charge and the shapes of its neighbours, so it need not follow small shifts. Their energy, E = ½ Σ qV, is -3.78 eV per atom with the Bader charges and -6.82 with the nominal ones.

### Ordering F3-448 (P1)

The cell has 60 atoms, and these vectors in Å, which fix the axes x, y and z and all fractional coordinates: a₁ = (11.8205, 0.0000, 0.0000); a₂ = (-0.0379, 12.3774, 0.0000); a₃ = (-5.8913, -5.8697, 10.2325). The density is that of r²SCAN+rVV10 in VASP at 600 eV, on a 2×2×2 mesh of k-points, and is tabulated on a grid of 180×180×192 points. A Hubbard U − J of 1 eV on the d shell of V is added, as calculated in VASP for this composition, chosen within the range tried to match HSE06's moment, and the structure is kept as it was relaxed, without a U and with the relaxation's own spins. The spins are parallel, as in the relaxation, which need not be the lowest order.

```
       N       E                     dE             d eps       ncg     rms          rms(c)
DAV:   1     0.111067759485E+05    0.11107E+05   -0.23321E+05 11840   0.177E+03
DAV:   2     0.218265001120E+04   -0.89241E+04   -0.84937E+04 17888   0.105E+03
DAV:   3    -0.423728114569E+03   -0.26064E+04   -0.24795E+04 21888   0.638E+02
DAV:   4    -0.899015761962E+03   -0.47529E+03   -0.46092E+03 22016   0.269E+02
DAV:   5    -0.975310352842E+03   -0.76295E+02   -0.73418E+02 22016   0.123E+02
DAV:   6    -0.993916110448E+03   -0.18606E+02   -0.17729E+02 22016   0.632E+01    0.671E+02
DAV:   7    -0.786722557702E+03    0.20719E+03   -0.26920E+02 19192   0.752E+01    0.253E+01
DAV:   8    -0.796712869714E+03   -0.99903E+01   -0.10040E+02 21440   0.368E+01    0.224E+01
DAV:   9    -0.803505052127E+03   -0.67922E+01   -0.41743E+01 21960   0.186E+01    0.983E+01
DAV:  10    -0.806490729678E+03   -0.29857E+01   -0.16729E+01 21128   0.157E+01    0.742E+01
DAV:  11    -0.807403358564E+03   -0.91263E+00   -0.81937E+00 21344   0.886E+00    0.526E+01
DAV:  12    -0.807930582334E+03   -0.52722E+00   -0.33432E+00 21328   0.651E+00    0.276E+01
DAV:  13    -0.808058807372E+03   -0.12823E+00   -0.11249E+00 21784   0.365E+00    0.135E+01
DAV:  14    -0.808075428307E+03   -0.16621E-01   -0.39956E-01 21696   0.212E+00    0.692E+00
DAV:  15    -0.808082193560E+03   -0.67653E-02   -0.16423E-01 21616   0.114E+00    0.387E+00
DAV:  16    -0.808090007933E+03   -0.78144E-02   -0.58485E-02 21896   0.832E-01    0.318E+00
DAV:  17    -0.808091677098E+03   -0.16692E-02   -0.24123E-02 21880   0.488E-01    0.380E-01
DAV:  18    -0.808092451106E+03   -0.77401E-03   -0.10084E-02 21840   0.296E-01    0.290E-01
DAV:  19    -0.808092750392E+03   -0.29929E-03   -0.38864E-03 20848   0.208E-01    0.200E-01
DAV:  20    -0.808092831120E+03   -0.80728E-04   -0.20196E-03 20800   0.155E-01    0.127E-01
DAV:  21    -0.808092913895E+03   -0.82775E-04   -0.11743E-03 18976   0.115E-01    0.352E-01
DAV:  22    -0.808092947760E+03   -0.33865E-04   -0.34729E-04 12872   0.782E-02    0.256E-01
DAV:  23    -0.808092955719E+03   -0.79594E-05   -0.15758E-04 11376   0.603E-02
   1 F= -.80809296E+03 E0= -.80809296E+03  d E =-.113448E-43  mag=    35.9992
```

This is critic2's table, with the atoms in order of atomic number. Volumes are in bohr³, each of 0.14818 Å³. The last column has the valence electrons in each basin, and the columns cp, ncp and mult, which label the sites, aren't used. Nor are Pop and Lap, the sums of the whole density and its Laplacian, which the cusps spoil.

```
* Integrated atomic properties
# Integrable properties 1 to 4
# Id   cp   ncp   Name  Z   mult     Volume            Pop             Lap          electrons
  1    1    1      Cl   17  --   1.90333887E+02  1.74610963E+01  3.17157890E+00  7.74625565E+00
  2    2    2      Cl   17  --   2.01383396E+02  1.78245740E+01  2.50417501E+00  7.76050731E+00
  3    3    3      Cl   17  --   1.98626435E+02  1.98457337E+01 -7.46238506E+00  7.75800817E+00
  4    4    4      Cl   17  --   1.99726672E+02  1.74615311E+01  8.47744398E+00  7.76299589E+00
  5    5    5      Cl   17  --   1.91838359E+02  1.77224864E+01  1.50367134E+01  7.75451308E+00
  6    6    6      Cl   17  --   1.99780507E+02  1.75202618E+01  1.54792527E-01  7.76489367E+00
  7    7    7      Cl   17  --   1.94781879E+02  1.76759279E+01 -2.04581015E+00  7.75558214E+00
  8    8    8      Cl   17  --   1.97381099E+02  1.75536699E+01  3.12365829E+00  7.76099512E+00
  9    9    9      Cl   17  --   1.93788372E+02  1.75012624E+01 -1.75928102E+00  7.75129396E+00
  10   10   10     Cl   17  --   2.00802389E+02  1.73304850E+01 -3.80967220E-01  7.76427609E+00
  11   11   11     Cl   17  --   1.91353760E+02  1.76754493E+01 -6.10285956E+00  7.74616658E+00
  12   12   12     Cl   17  --   1.96709374E+02  1.75367506E+01  1.63767424E+00  7.75197197E+00
  13   13   13     Cl   17  --   1.94086245E+02  1.76242951E+01  7.68353078E-01  7.75382683E+00
  14   14   14     Cl   17  --   1.95579373E+02  1.76099015E+01  3.27196372E+00  7.74946688E+00
  15   15   15     Cl   17  --   1.95927211E+02  1.73643598E+01  9.70708641E+00  7.75679128E+00
  16   16   16     Cl   17  --   1.94955285E+02  1.74945694E+01  1.83588876E-01  7.75719154E+00
  17   17   17     Cl   17  --   1.88476885E+02  1.76821287E+01 -3.55331386E+00  7.74440242E+00
  18   18   18     Cl   17  --   2.00617413E+02  1.76950264E+01  4.60256774E+00  7.76108423E+00
  19   19   19     Cl   17  --   1.89222059E+02  1.74334367E+01 -7.12772705E-01  7.74554625E+00
  20   20   20     Cl   17  --   1.97030698E+02  1.74107928E+01 -3.53245447E+00  7.75336218E+00
  21   21   21     Cl   17  --   1.99699210E+02  1.74756075E+01  2.17445242E+01  7.76249503E+00
  22   22   22     Cl   17  --   1.90835468E+02  1.75178117E+01  1.48830432E+01  7.74657132E+00
  23   23   23     Cl   17  --   1.86421942E+02  1.79827687E+01  1.82745656E+01  7.74507983E+00
  24   24   24     Cl   17  --   1.96712902E+02  1.74383049E+01  1.55066498E+00  7.75643106E+00
  25   25   25     Cl   17  --   1.95302650E+02  1.74836716E+01  3.52322004E+00  7.75538742E+00
  26   26   26     Cl   17  --   1.95436649E+02  1.73618520E+01  3.70811770E+01  7.76041069E+00
  27   27   27     Cl   17  --   1.92394020E+02  1.75225907E+01 -1.44176165E-01  7.75346348E+00
  28   28   28     Cl   17  --   2.02556528E+02  1.76151073E+01 -1.22549814E+00  7.76509127E+00
  29   29   29     Cl   17  --   1.94444647E+02  1.75305526E+01  5.27234659E+00  7.75207323E+00
  30   30   30     Cl   17  --   1.90794504E+02  1.74650288E+01  6.22010113E+00  7.74335800E+00
  31   31   31     Cl   17  --   1.92697376E+02  1.77794006E+01  1.06428942E+00  7.74982941E+00
  32   32   32     Cl   17  --   1.98184011E+02  1.74452853E+01  2.24620914E-02  7.75901254E+00
  33   33   33     Cl   17  --   1.97319691E+02  1.74487459E+01  7.01460989E+00  7.75708521E+00
  34   34   34     Cl   17  --   2.03128632E+02  1.75403430E+01  9.70831721E-01  7.76565323E+00
  35   35   35     Cl   17  --   1.91736094E+02  1.74203219E+01  1.64701083E+00  7.75286299E+00
  36   36   36     Cl   17  --   1.92319961E+02  1.77498553E+01  9.93105627E+00  7.74678306E+00
  37   37   37     K    19  --   1.53683726E+02  1.78298743E+01 -3.75815616E+00  8.10595730E+00
  38   38   38     K    19  --   1.48202098E+02  1.99548425E+01 -4.29536630E+00  8.11392545E+00
  39   39   39     K    19  --   1.49453406E+02  1.78671738E+01 -8.27967809E-01  8.11241679E+00
  40   40   40     K    19  --   1.49293577E+02  1.78160546E+01 -2.54527111E-01  8.11275835E+00
  41   41   41     V    23  --   7.46708359E+01  2.19880694E+01 -2.71861086E+00  1.15918976E+01
  42   42   42     V    23  --   7.44800353E+01  2.14264879E+01 -2.90511163E+00  1.15950217E+01
  43   43   43     V    23  --   7.43469590E+01  2.17121382E+01 -1.79043708E+01  1.15915225E+01
  44   44   44     V    23  --   7.42513903E+01  2.11642483E+01  1.25771800E+00  1.15917014E+01
  45   45   45     V    23  --   7.41734969E+01  2.10773920E+01 -1.36460959E+01  1.15928307E+01
  46   46   46     V    23  --   7.46296130E+01  2.18601026E+01 -1.77336741E+01  1.15954104E+01
  47   47   47     V    23  --   7.46707902E+01  2.22766840E+01  2.62380716E+00  1.15918512E+01
  48   48   48     V    23  --   7.43499486E+01  2.24949142E+01 -1.42116689E+00  1.15927849E+01
  49   49   49     V    23  --   7.47648994E+01  2.10358296E+01 -9.01286698E+00  1.15931861E+01
  50   50   50     V    23  --   7.43455931E+01  2.10437344E+01 -1.34711155E+00  1.15946524E+01
  51   51   51     V    23  --   7.45435695E+01  2.31615725E+01 -3.40201769E+01  1.15917904E+01
  52   52   52     V    23  --   7.44244014E+01  2.12328797E+01 -1.30971187E+01  1.15928715E+01
  53   53   53     Rb   37  --   1.85033758E+02  3.59737804E+01 -8.18944981E-01  8.11913887E+00
  54   54   54     Rb   37  --   1.84676492E+02  3.48855560E+01  2.93895220E-02  8.11899596E+00
  55   55   55     Rb   37  --   1.86127979E+02  3.47740107E+01  3.65288038E+00  8.11761834E+00
  56   56   56     Rb   37  --   1.84835633E+02  3.45948799E+01 -8.10888748E-01  8.11945479E+00
  57   57   57     Tl   81  --   2.09819569E+02  8.70670877E+01  6.98641148E+00  1.41971236E+01
  58   58   58     Tl   81  --   2.10018614E+02  8.40129726E+01 -3.87563045E+01  1.41966569E+01
  59   59   59     Tl   81  --   2.05497150E+02  7.70678780E+01  6.97186290E+00  1.42030215E+01
  60   60   60     Tl   81  --   2.10163195E+02  1.02161190E+02 -1.31135904E+01  1.41966916E+01
------------------------------------------------------------------------------------------------
  Sum                            1.01028423E+04  1.45868034E+03 -1.21353594E-10  5.39999999E+02
```

critic2 took 27.9 s, reading the grids included, with 16 threads (AMD EPYC).

The basins hold 540.000 of the cell's 540 valence electrons, and fill 1497.09 of its 1497.09 Å³. An atom's charge is the valence count that the calculation gives it, less the electrons N in its basin. Its radius is that of a sphere of the basin's volume.

The moments are sums of VASP's spin density in soft-edged spheres round the atoms, as large as can be without overlapping (radii V 1.12 Å). They miss the spin between the spheres, so they can lie below VASP's projected moments.

| Site | Atoms | Fractional position | Valence | N | Charge (e) | Volume (Å³) | Radius (Å) | Moment in a sphere (μB) |
| --- | --- | --- | --- | --- | --- | --- | --- | --- |
| K1 | 1 | 0.334 0.081 0.002 | 9 | 8.106 | +0.894 | 22.77 | 1.76 | 0.00 |
| Rb1 | 1 | 0.997 0.668 0.667 | 9 | 8.119 | +0.881 | 27.42 | 1.87 | 0.00 |
| Rb2 | 1 | 0.667 0.333 0.002 | 9 | 8.119 | +0.881 | 27.37 | 1.87 | 0.00 |
| K2 | 1 | 0.339 0.507 0.334 | 9 | 8.114 | +0.886 | 21.96 | 1.74 | 0.00 |
| K3 | 1 | 0.994 0.251 0.331 | 9 | 8.112 | +0.888 | 22.15 | 1.74 | 0.00 |
| Rb3 | 1 | 0.337 0.584 0.002 | 9 | 8.118 | +0.882 | 27.58 | 1.87 | 0.00 |
| Rb4 | 1 | 0.998 0.169 0.667 | 9 | 8.120 | +0.880 | 27.39 | 1.87 | 0.00 |
| K4 | 1 | 0.995 0.752 0.333 | 9 | 8.113 | +0.887 | 22.12 | 1.74 | 0.00 |
| Tl1 | 1 | 0.667 0.421 0.666 | 15 | 14.197 | +0.803 | 31.09 | 1.95 | 0.00 |
| Tl2 | 1 | 0.667 0.832 0.000 | 15 | 14.197 | +0.803 | 31.12 | 1.95 | 0.00 |
| Tl3 | 1 | 0.339 0.003 0.333 | 15 | 14.203 | +0.797 | 30.45 | 1.94 | 0.00 |
| Tl4 | 1 | 0.667 0.923 0.667 | 15 | 14.197 | +0.803 | 31.14 | 1.95 | 0.00 |
| V1 | 1 | 0.333 0.585 0.663 | 13 | 11.592 | +1.408 | 11.07 | 1.38 | +2.48 |
| V2 | 1 | 0.665 0.359 0.332 | 13 | 11.595 | +1.405 | 11.04 | 1.38 | +2.48 |
| V3 | 1 | 0.000 0.922 0.003 | 13 | 11.591 | +1.409 | 11.02 | 1.38 | +2.48 |
| V4 | 1 | 0.001 0.672 0.003 | 13 | 11.592 | +1.408 | 11.00 | 1.38 | +2.48 |
| V5 | 1 | 0.333 0.835 0.664 | 13 | 11.593 | +1.407 | 10.99 | 1.38 | +2.48 |
| V6 | 1 | 0.667 0.610 0.335 | 13 | 11.595 | +1.405 | 11.06 | 1.38 | +2.48 |
| V7 | 1 | 0.332 0.084 0.662 | 13 | 11.592 | +1.408 | 11.07 | 1.38 | +2.48 |
| V8 | 1 | 0.667 0.860 0.333 | 13 | 11.593 | +1.407 | 11.02 | 1.38 | +2.48 |
| V9 | 1 | 0.002 0.422 0.003 | 13 | 11.593 | +1.407 | 11.08 | 1.38 | +2.48 |
| V10 | 1 | 0.002 0.172 0.003 | 13 | 11.595 | +1.405 | 11.02 | 1.38 | +2.48 |
| V11 | 1 | 0.334 0.334 0.661 | 13 | 11.592 | +1.408 | 11.05 | 1.38 | +2.48 |
| V12 | 1 | 0.666 0.109 0.331 | 13 | 11.593 | +1.407 | 11.03 | 1.38 | +2.48 |
| Cl1 | 1 | 0.498 0.712 0.665 | 7 | 7.746 | -0.746 | 28.20 | 1.89 | +0.01 |
| Cl2 | 1 | 0.170 0.633 0.498 | 7 | 7.761 | -0.761 | 29.84 | 1.92 | +0.01 |
| Cl3 | 1 | 0.333 0.789 0.828 | 7 | 7.758 | -0.758 | 29.43 | 1.92 | +0.01 |
| Cl4 | 1 | 0.501 0.408 0.170 | 7 | 7.763 | -0.763 | 29.60 | 1.92 | +0.01 |
| Cl5 | 1 | 0.663 0.560 0.496 | 7 | 7.755 | -0.755 | 28.43 | 1.89 | +0.01 |
| Cl6 | 1 | 0.831 0.485 0.335 | 7 | 7.765 | -0.765 | 29.60 | 1.92 | +0.01 |
| Cl7 | 1 | 0.830 0.311 0.495 | 7 | 7.756 | -0.756 | 28.86 | 1.90 | +0.01 |
| Cl8 | 1 | 0.664 0.157 0.167 | 7 | 7.761 | -0.761 | 29.25 | 1.91 | +0.01 |
| Cl9 | 1 | 0.501 0.232 0.331 | 7 | 7.751 | -0.751 | 28.72 | 1.90 | +0.01 |
| Cl10 | 1 | 0.169 0.458 0.661 | 7 | 7.764 | -0.764 | 29.76 | 1.92 | +0.01 |
| Cl11 | 1 | 0.499 0.538 0.826 | 7 | 7.746 | -0.746 | 28.36 | 1.89 | +0.01 |
| Cl12 | 1 | 0.333 0.384 0.498 | 7 | 7.752 | -0.752 | 29.15 | 1.91 | +0.01 |
| Cl13 | 1 | 0.837 0.545 0.001 | 7 | 7.754 | -0.754 | 28.76 | 1.90 | +0.01 |
| Cl14 | 1 | 0.163 0.125 0.168 | 7 | 7.750 | -0.750 | 28.98 | 1.91 | +0.01 |
| Cl15 | 1 | 0.002 0.470 0.839 | 7 | 7.757 | -0.757 | 29.03 | 1.91 | +0.01 |
| Cl16 | 1 | 0.163 0.797 0.002 | 7 | 7.757 | -0.757 | 28.89 | 1.90 | +0.01 |
| Cl17 | 1 | 0.834 0.719 0.840 | 7 | 7.744 | -0.744 | 27.93 | 1.88 | +0.01 |
| Cl18 | 1 | 0.006 0.374 0.169 | 7 | 7.761 | -0.761 | 29.73 | 1.92 | +0.01 |
| Cl19 | 1 | 0.497 0.210 0.662 | 7 | 7.745 | -0.745 | 28.04 | 1.88 | +0.01 |
| Cl20 | 1 | 0.170 0.132 0.496 | 7 | 7.753 | -0.753 | 29.20 | 1.91 | +0.01 |
| Cl21 | 1 | 0.332 0.288 0.825 | 7 | 7.763 | -0.763 | 29.59 | 1.92 | +0.01 |
| Cl22 | 1 | 0.503 0.905 0.167 | 7 | 7.747 | -0.747 | 28.28 | 1.89 | +0.01 |
| Cl23 | 1 | 0.665 0.061 0.496 | 7 | 7.745 | -0.745 | 27.62 | 1.88 | +0.01 |
| Cl24 | 1 | 0.831 0.985 0.332 | 7 | 7.756 | -0.756 | 29.15 | 1.91 | +0.01 |
| Cl25 | 1 | 0.833 0.813 0.497 | 7 | 7.755 | -0.755 | 28.94 | 1.90 | +0.01 |
| Cl26 | 1 | 0.669 0.657 0.171 | 7 | 7.760 | -0.760 | 28.96 | 1.91 | +0.01 |
| Cl27 | 1 | 0.505 0.736 0.337 | 7 | 7.753 | -0.753 | 28.51 | 1.90 | +0.01 |
| Cl28 | 1 | 0.169 0.960 0.664 | 7 | 7.765 | -0.765 | 30.02 | 1.93 | +0.01 |
| Cl29 | 1 | 0.496 0.038 0.826 | 7 | 7.752 | -0.752 | 28.81 | 1.90 | +0.01 |
| Cl30 | 1 | 0.330 0.881 0.498 | 7 | 7.743 | -0.743 | 28.27 | 1.89 | +0.01 |
| Cl31 | 1 | 0.836 0.046 0.001 | 7 | 7.750 | -0.750 | 28.55 | 1.90 | +0.01 |
| Cl32 | 1 | 0.164 0.625 0.168 | 7 | 7.759 | -0.759 | 29.37 | 1.91 | +0.01 |
| Cl33 | 1 | 0.004 0.969 0.841 | 7 | 7.757 | -0.757 | 29.24 | 1.91 | +0.01 |
| Cl34 | 1 | 0.166 0.296 0.003 | 7 | 7.766 | -0.766 | 30.10 | 1.93 | +0.01 |
| Cl35 | 1 | 0.837 0.219 0.839 | 7 | 7.753 | -0.753 | 28.41 | 1.89 | +0.01 |
| Cl36 | 1 | 0.002 0.874 0.168 | 7 | 7.747 | -0.747 | 28.50 | 1.89 | +0.01 |

For an error bar the charges were found again in r²SCAN+U with lighter settings: 500 eV, a 1×1×1 mesh, a grid of 144×150×160 points and no rVV10.

```
* Integrated atomic properties
# Integrable properties 1 to 4
# Id   cp   ncp   Name  Z   mult     Volume            Pop             Lap          electrons
  1    1    1      Cl   17  --   1.90258491E+02  1.72786937E+01  1.75359529E-01  7.74735232E+00
  2    2    2      Cl   17  --   2.01333560E+02  1.74526799E+01  4.39299175E-01  7.76198460E+00
  3    3    3      Cl   17  --   1.98677334E+02  1.73496177E+01  5.33301742E+00  7.75948412E+00
  4    4    4      Cl   17  --   1.99672688E+02  1.88720715E+01  1.11184471E+00  7.76434707E+00
  5    5    5      Cl   17  --   1.91938788E+02  1.75367862E+01 -2.58871664E+00  7.75655742E+00
  6    6    6      Cl   17  --   1.99649698E+02  1.78324535E+01  2.43664054E-01  7.76567210E+00
  7    7    7      Cl   17  --   1.94733064E+02  1.70984486E+01  1.37645510E+00  7.75661020E+00
  8    8    8      Cl   17  --   1.97477851E+02  1.72589680E+01  4.02710691E+00  7.76291085E+00
  9    9    9      Cl   17  --   1.93659627E+02  1.86839294E+01  1.05001253E+00  7.75180072E+00
  10   10   10     Cl   17  --   2.00651281E+02  1.72758176E+01  1.33794745E-01  7.76504527E+00
  11   11   11     Cl   17  --   1.91332726E+02  1.75214090E+01  5.64582390E-01  7.74731784E+00
  12   12   12     Cl   17  --   1.96778290E+02  1.77227622E+01  1.36336411E+01  7.75374519E+00
  13   13   13     Cl   17  --   1.93978020E+02  1.71337905E+01  1.35665656E+00  7.75489421E+00
  14   14   14     Cl   17  --   1.95546086E+02  1.72678589E+01 -1.39807392E+00  7.75120371E+00
  15   15   15     Cl   17  --   1.95981768E+02  1.74082484E+01 -1.93078865E+00  7.75868637E+00
  16   16   16     Cl   17  --   1.94815975E+02  1.71451961E+01 -1.37998593E+00  7.75793544E+00
  17   17   17     Cl   17  --   1.88463977E+02  1.73741649E+01  4.41870902E+00  7.74555680E+00
  18   18   18     Cl   17  --   2.00680860E+02  1.93306341E+01  1.28632981E+01  7.76333422E+00
  19   19   19     Cl   17  --   1.89141757E+02  1.71066906E+01  2.27182211E+00  7.74666308E+00
  20   20   20     Cl   17  --   1.96960762E+02  1.72786876E+01  2.14182645E+00  7.75424635E+00
  21   21   21     Cl   17  --   1.99735122E+02  1.88288261E+01 -1.91703252E+00  7.76443044E+00
  22   22   22     Cl   17  --   1.90782332E+02  1.72938518E+01 -9.10766236E+00  7.74777219E+00
  23   23   23     Cl   17  --   1.86485378E+02  1.76252581E+01 -7.58176600E+00  7.74645222E+00
  24   24   24     Cl   17  --   1.96586785E+02  1.71463232E+01 -5.82964744E+00  7.75681946E+00
  25   25   25     Cl   17  --   1.95247557E+02  1.78491577E+01 -3.91704874E+00  7.75635410E+00
  26   26   26     Cl   17  --   1.95515263E+02  1.72211280E+01  5.44289611E+00  7.76231408E+00
  27   27   27     Cl   17  --   1.92289340E+02  1.73613251E+01 -6.87495869E-01  7.75416470E+00
  28   28   28     Cl   17  --   2.02390879E+02  1.77389634E+01  1.55843078E+00  7.76578478E+00
  29   29   29     Cl   17  --   1.94440781E+02  1.72309368E+01  5.94249684E+00  7.75328792E+00
  30   30   30     Cl   17  --   1.90864390E+02  1.73005065E+01 -6.72252664E+00  7.74502842E+00
  31   31   31     Cl   17  --   1.92571990E+02  1.77682728E+01  1.65076260E+00  7.75081829E+00
  32   32   32     Cl   17  --   1.98177404E+02  1.73838196E+01  4.03543091E+00  7.76071613E+00
  33   33   33     Cl   17  --   1.97385235E+02  1.72555427E+01 -5.29994664E+00  7.75895838E+00
  34   34   34     Cl   17  --   2.02980866E+02  1.75016225E+01  9.39288078E-01  7.76683551E+00
  35   35   35     Cl   17  --   1.91731813E+02  1.72576156E+01 -1.47626072E+00  7.75465040E+00
  36   36   36     Cl   17  --   1.92344099E+02  1.74956180E+01  1.54106407E+00  7.74873782E+00
  37   37   37     K    19  --   1.53849630E+02  2.07785193E+01  1.10900568E+00  8.10427733E+00
  38   38   38     K    19  --   1.48368113E+02  1.77197970E+01  2.08458001E+00  8.11221824E+00
  39   39   39     K    19  --   1.49619187E+02  1.81995463E+01 -4.47510383E+00  8.11082461E+00
  40   40   40     K    19  --   1.49457015E+02  1.80051512E+01 -1.26809124E+00  8.11114458E+00
  41   41   41     V    23  --   7.46517925E+01  2.35764809E+01 -5.44483096E-01  1.15894365E+01
  42   42   42     V    23  --   7.44634649E+01  2.10445679E+01 -4.00199507E+00  1.15926633E+01
  43   43   43     V    23  --   7.43309934E+01  2.07973299E+01 -4.00361644E+00  1.15894312E+01
  44   44   44     V    23  --   7.42294348E+01  2.07438218E+01 -2.15464876E+00  1.15893058E+01
  45   45   45     V    23  --   7.41684637E+01  2.29709799E+01  8.72421106E+00  1.15910329E+01
  46   46   46     V    23  --   7.46213540E+01  2.07406651E+01 -8.39661190E+00  1.15933786E+01
  47   47   47     V    23  --   7.46586779E+01  2.16204893E+01 -3.18902934E+00  1.15894397E+01
  48   48   48     V    23  --   7.43291658E+01  2.19945625E+01  4.14845840E+00  1.15903258E+01
  49   49   49     V    23  --   7.47645544E+01  2.11546321E+01 -8.96848209E+00  1.15913112E+01
  50   50   50     V    23  --   7.43327678E+01  2.06528905E+01 -2.48818205E+00  1.15924088E+01
  51   51   51     V    23  --   7.45322668E+01  2.16974622E+01 -1.38191312E+01  1.15897162E+01
  52   52   52     V    23  --   7.44148624E+01  2.20633624E+01 -4.84318090E+00  1.15908564E+01
  53   53   53     Rb   37  --   1.85184616E+02  3.45867607E+01 -2.19989444E-01  8.11775647E+00
  54   54   54     Rb   37  --   1.84828935E+02  3.50058515E+01 -1.32303077E+00  8.11752780E+00
  55   55   55     Rb   37  --   1.86269047E+02  3.45094962E+01 -6.28178354E+00  8.11623614E+00
  56   56   56     Rb   37  --   1.84977329E+02  3.45181477E+01  2.41347900E-01  8.11804493E+00
  57   57   57     Tl   81  --   2.09842297E+02  7.54877451E+01  1.06476446E+00  1.41949844E+01
  58   58   58     Tl   81  --   2.10006558E+02  9.29409084E+01  7.18420253E+00  1.41941857E+01
  59   59   59     Tl   81  --   2.05496628E+02  7.49822627E+01  8.49578131E+00  1.42005058E+01
  60   60   60     Tl   81  --   2.10183321E+02  7.50585001E+01  1.05105011E+01  1.41945203E+01
------------------------------------------------------------------------------------------------
  Sum                            1.01028423E+04  1.42303761E+03 -3.66338071E-11  5.40000005E+02
```

critic2 took 12.3 s, reading the grids included, with 16 threads (Intel(R) Xeon(R) Processor @ 2.80GHz).

Then they were found with those settings in the hybrid HSE06, with no U.

```
       N       E                     dE             d eps       ncg     rms          rms(c)
DAV:   1    -0.392326377873E+03   -0.39233E+03   -0.79804E+00  1824   0.135E+01    0.671E+00
DAV:   2    -0.392425306249E+03   -0.98928E-01   -0.72398E-01  2640   0.432E+00    0.105E+01
DAV:   3    -0.392426192831E+03   -0.88658E-03   -0.82558E-02  2576   0.148E+00    0.831E+00
DAV:   4    -0.392424608834E+03    0.15840E-02   -0.18132E-02  1568   0.610E-01    0.683E+00
DAV:   5    -0.392423446661E+03    0.11622E-02   -0.90007E-03  1424   0.412E-01    0.525E+00
DAV:   6    -0.392422744521E+03    0.70214E-03   -0.53066E-03  1296   0.382E-01    0.414E+00
DAV:   7    -0.392422358907E+03    0.38561E-03   -0.27043E-03  1200   0.330E-01    0.315E+00
DAV:   8    -0.392422171300E+03    0.18761E-03   -0.20207E-03  1104   0.337E-01    0.241E+00
DAV:   9    -0.392422133278E+03    0.38021E-04   -0.17239E-03  1088   0.317E-01    0.182E+00
DAV:  10    -0.392422174055E+03   -0.40777E-04   -0.14767E-03  1008   0.310E-01    0.136E+00
DAV:  11    -0.392422257030E+03   -0.82976E-04   -0.12965E-03  1008   0.290E-01    0.102E+00
DAV:  12    -0.392422352616E+03   -0.95586E-04   -0.11250E-03   960   0.274E-01    0.765E-01
DAV:  13    -0.392422443919E+03   -0.91302E-04   -0.94033E-04   912   0.252E-01    0.574E-01
DAV:  14    -0.392422523998E+03   -0.80079E-04   -0.78039E-04   864   0.231E-01
   1 F= -.39242252E+03 E0= -.39242252E+03  d E =-.884069E-17  mag=    36.0000
```

```
* Integrated atomic properties
# Integrable properties 1 to 4
# Id   cp   ncp   Name  Z   mult     Volume            Pop             Lap          electrons
  1    1    1      Cl   17  --   1.90222559E+02  1.72825995E+01  4.83772192E-01  7.75120026E+00
  2    2    2      Cl   17  --   2.01038979E+02  1.74518588E+01  4.30306148E-01  7.76097329E+00
  3    3    3      Cl   17  --   1.98489105E+02  1.73508979E+01  6.38930954E+00  7.76058827E+00
  4    4    4      Cl   17  --   1.99363773E+02  1.88711946E+01  9.09395597E-01  7.76331908E+00
  5    5    5      Cl   17  --   1.91779494E+02  1.75385022E+01 -2.22509974E+00  7.75805229E+00
  6    6    6      Cl   17  --   1.99376935E+02  1.78316365E+01  1.98390601E-01  7.76461597E+00
  7    7    7      Cl   17  --   1.94540286E+02  1.70995920E+01  1.26916016E+00  7.75756814E+00
  8    8    8      Cl   17  --   1.97233104E+02  1.72594199E+01  4.72814381E+00  7.76315096E+00
  9    9    9      Cl   17  --   1.93574214E+02  1.86868955E+01  9.24720321E-01  7.75464209E+00
  10   10   10     Cl   17  --   2.00367339E+02  1.72750930E+01  2.21239629E-01  7.76410310E+00
  11   11   11     Cl   17  --   1.91280876E+02  1.75249631E+01  1.00016976E-01  7.75079914E+00
  12   12   12     Cl   17  --   1.96614319E+02  1.77243798E+01  1.34369827E+01  7.75520042E+00
  13   13   13     Cl   17  --   1.93814127E+02  1.71355022E+01  1.48101733E+00  7.75645133E+00
  14   14   14     Cl   17  --   1.95362185E+02  1.72694917E+01 -1.94935697E+00  7.75259704E+00
  15   15   15     Cl   17  --   1.95811002E+02  1.74094977E+01 -1.64725484E+00  7.75974926E+00
  16   16   16     Cl   17  --   1.94646339E+02  1.71464112E+01 -1.53214786E+00  7.75898243E+00
  17   17   17     Cl   17  --   1.88429174E+02  1.73781032E+01  1.57120043E+00  7.74939253E+00
  18   18   18     Cl   17  --   2.00389520E+02  1.93298663E+01  1.35459511E+01  7.76240667E+00
  19   19   19     Cl   17  --   1.89123304E+02  1.71107517E+01  2.39803541E+00  7.75066736E+00
  20   20   20     Cl   17  --   1.96769592E+02  1.72797835E+01  1.98924120E+00  7.75514264E+00
  21   21   21     Cl   17  --   1.99460565E+02  1.88280121E+01 -2.20906554E+00  7.76342325E+00
  22   22   22     Cl   17  --   1.90710763E+02  1.72974064E+01 -5.43668563E+00  7.75113434E+00
  23   23   23     Cl   17  --   1.86452748E+02  1.76291459E+01 -6.95125147E+00  7.75025419E+00
  24   24   24     Cl   17  --   1.96430363E+02  1.71478667E+01 -4.67031061E+00  7.75826311E+00
  25   25   25     Cl   17  --   1.95056151E+02  1.78503712E+01 -4.05620484E+00  7.75738981E+00
  26   26   26     Cl   17  --   1.95279249E+02  1.72212955E+01  8.18926598E+00  7.76228458E+00
  27   27   27     Cl   17  --   1.92167751E+02  1.73634526E+01 -8.13228660E-01  7.75614160E+00
  28   28   28     Cl   17  --   2.02092736E+02  1.77382697E+01  1.88771833E+00  7.76492375E+00
  29   29   29     Cl   17  --   1.94273569E+02  1.72326728E+01  4.76003720E+00  7.75487780E+00
  30   30   30     Cl   17  --   1.90819083E+02  1.73041125E+01 -6.02163975E+00  7.74856563E+00
  31   31   31     Cl   17  --   1.92503872E+02  1.77717856E+01  1.97778235E+00  7.75416187E+00
  32   32   32     Cl   17  --   1.97897685E+02  1.73833033E+01  4.11065161E+00  7.76006273E+00
  33   33   33     Cl   17  --   1.97197474E+02  1.72567567E+01 -5.01123693E+00  7.75999552E+00
  34   34   34     Cl   17  --   2.02677884E+02  1.75008937E+01  9.81974030E-01  7.76595886E+00
  35   35   35     Cl   17  --   1.91577534E+02  1.72592658E+01 -1.19046047E+00  7.75613226E+00
  36   36   36     Cl   17  --   1.92254807E+02  1.74985754E+01  9.91944797E-01  7.75148964E+00
  37   37   37     K    19  --   1.54390076E+02  2.07778955E+01  2.79031166E+00  8.10376298E+00
  38   38   38     K    19  --   1.48827363E+02  1.77188467E+01  2.10335574E+00  8.11161474E+00
  39   39   39     K    19  --   1.50096406E+02  1.81986632E+01 -4.52418002E+00  8.11023214E+00
  40   40   40     K    19  --   1.49933053E+02  1.80042586E+01 -1.42472016E+00  8.11057428E+00
  41   41   41     V    23  --   7.50827666E+01  2.35805753E+01 -7.31605042E-01  1.15932802E+01
  42   42   42     V    23  --   7.49002867E+01  2.10485145E+01 -3.88876105E+00  1.15964926E+01
  43   43   43     V    23  --   7.47617075E+01  2.08010690E+01 -4.10077865E+00  1.15936592E+01
  44   44   44     V    23  --   7.46669071E+01  2.07479928E+01 -2.13710855E+00  1.15935305E+01
  45   45   45     V    23  --   7.46074865E+01  2.29753811E+01  7.35201691E+00  1.15951564E+01
  46   46   46     V    23  --   7.50556096E+01  2.07444414E+01 -8.82049462E+00  1.15970853E+01
  47   47   47     V    23  --   7.50899968E+01  2.16244483E+01 -3.18635944E+00  1.15932758E+01
  48   48   48     V    23  --   7.47623304E+01  2.19986268E+01  3.61209802E+00  1.15945428E+01
  49   49   49     V    23  --   7.51956203E+01  2.11585378E+01 -9.88244674E+00  1.15948177E+01
  50   50   50     V    23  --   7.47724969E+01  2.06571499E+01 -2.38356635E+00  1.15964042E+01
  51   51   51     V    23  --   7.49650462E+01  2.17013682E+01 -1.41957974E+01  1.15936326E+01
  52   52   52     V    23  --   7.48431931E+01  2.20674675E+01 -5.81735467E+00  1.15949567E+01
  53   53   53     Rb   37  --   1.85539445E+02  3.45858441E+01 -2.51064165E-01  8.11692825E+00
  54   54   54     Rb   37  --   1.85178029E+02  3.50048644E+01 -1.25602060E+00  8.11665939E+00
  55   55   55     Rb   37  --   1.86637718E+02  3.45085740E+01 -6.58285687E+00  8.11540654E+00
  56   56   56     Rb   37  --   1.85330044E+02  3.45172516E+01 -8.04269420E-02  8.11722825E+00
  57   57   57     Tl   81  --   2.09245058E+02  7.54643507E+01  1.72022805E+00  1.41728446E+01
  58   58   58     Tl   81  --   2.09412175E+02  9.29175900E+01  3.06489437E+00  1.41721449E+01
  59   59   59     Tl   81  --   2.04879876E+02  7.49592451E+01  8.56080935E+00  1.41786691E+01
  60   60   60     Tl   81  --   2.09591159E+02  7.50351453E+01  1.07975130E+01  1.41724451E+01
------------------------------------------------------------------------------------------------
  Sum                            1.01028423E+04  1.42303773E+03  1.71240799E-11  5.40000005E+02
```

The error bar is the root of the sum of the squares of the two changes in each element's mean. It covers the settings and the choice between these two functionals, and not the choice of how to divide space.

| Element | First run (e) | Lighter settings (e) | HSE06 (e) | ± |
| --- | --- | --- | --- | --- |
| Rb | +0.881 | +0.883 | +0.883 | 0.002 |
| K | +0.889 | +0.890 | +0.891 | 0.002 |
| Tl | +0.802 | +0.804 | +0.826 | 0.022 |
| V | +1.407 | +1.409 | +1.405 | 0.005 |
| Cl | -0.755 | -0.756 | -0.757 | 0.002 |

Hirshfeld's rule divides space otherwise. It shares the density at each point among the atoms in proportion to their free, neutral densities, and usually gives smaller charges. Here it was applied to the smooth valence density of the first run.

```
* Integrated atomic properties
# Integrable properties 1 to 4
# Id   cp   ncp   Name  Z   mult     Volume            Pop             Lap          electrons
  1    1    1      Cl   17  --   1.46466716E+02  1.68384357E+01 -1.24384255E+00  7.13024264E+00
  2    2    2      Cl   17  --   1.50732775E+02  1.71740421E+01 -1.32480817E+00  7.11791926E+00
  3    3    3      Cl   17  --   1.49727570E+02  1.92041372E+01 -1.34467200E+00  7.12372907E+00
  4    4    4      Cl   17  --   1.49526269E+02  1.68064470E+01 -1.33468288E+00  7.11579283E+00
  5    5    5      Cl   17  --   1.47094839E+02  1.70901361E+01 -1.27428459E+00  7.12935638E+00
  6    6    6      Cl   17  --   1.49454398E+02  1.68631796E+01 -1.33738908E+00  7.11568849E+00
  7    7    7      Cl   17  --   1.47792866E+02  1.70327259E+01 -1.30774036E+00  7.11981050E+00
  8    8    8      Cl   17  --   1.49119732E+02  1.69092116E+01 -1.30281910E+00  7.12404162E+00
  9    9    9      Cl   17  --   1.47263691E+02  1.68672578E+01 -1.27151777E+00  7.12423996E+00
  10   10   10     Cl   17  --   1.50183582E+02  1.66771795E+01 -1.31950509E+00  7.11883576E+00
  11   11   11     Cl   17  --   1.46510256E+02  1.70467019E+01 -1.27564086E+00  7.12413059E+00
  12   12   12     Cl   17  --   1.49714610E+02  1.69049589E+01 -1.26280729E+00  7.12754997E+00
  13   13   13     Cl   17  --   1.47877334E+02  1.69915957E+01 -1.27090769E+00  7.12854709E+00
  14   14   14     Cl   17  --   1.47797826E+02  1.69714571E+01 -1.28763023E+00  7.11831836E+00
  15   15   15     Cl   17  --   1.48419225E+02  1.67226132E+01 -1.30217350E+00  7.12252063E+00
  16   16   16     Cl   17  --   1.47758240E+02  1.68545280E+01 -1.29215521E+00  7.12461654E+00
  17   17   17     Cl   17  --   1.45890367E+02  1.70637611E+01 -1.24798907E+00  7.13269668E+00
  18   18   18     Cl   17  --   1.50049985E+02  1.70434359E+01 -1.32308504E+00  7.11758860E+00
  19   19   19     Cl   17  --   1.46025406E+02  1.68118721E+01 -1.24403376E+00  7.13055365E+00
  20   20   20     Cl   17  --   1.49217989E+02  1.67732116E+01 -1.28398170E+00  7.12320542E+00
  21   21   21     Cl   17  --   1.49818913E+02  1.68263990E+01 -1.32329768E+00  7.12111828E+00
  22   22   22     Cl   17  --   1.46054321E+02  1.68859976E+01 -1.27806608E+00  7.12157618E+00
  23   23   23     Cl   17  --   1.44636518E+02  1.73623173E+01 -1.25414361E+00  7.13128535E+00
  24   24   24     Cl   17  --   1.48436623E+02  1.67940859E+01 -1.29923733E+00  7.11949148E+00
  25   25   25     Cl   17  --   1.48001309E+02  1.68409331E+01 -1.30304989E+00  7.12006411E+00
  26   26   26     Cl   17  --   1.48470903E+02  1.67185398E+01 -1.29786904E+00  7.12469218E+00
  27   27   27     Cl   17  --   1.47256524E+02  1.68876523E+01 -1.27543830E+00  7.12569702E+00
  28   28   28     Cl   17  --   1.50713250E+02  1.69609420E+01 -1.32816081E+00  7.11877054E+00
  29   29   29     Cl   17  --   1.48358760E+02  1.69005693E+01 -1.27100545E+00  7.12931850E+00
  30   30   30     Cl   17  --   1.45840939E+02  1.68349238E+01 -1.26716467E+00  7.12001370E+00
  31   31   31     Cl   17  --   1.46518858E+02  1.71465551E+01 -1.27715383E+00  7.12385362E+00
  32   32   32     Cl   17  --   1.49934156E+02  1.68026893E+01 -1.29432572E+00  7.12436253E+00
  33   33   33     Cl   17  --   1.49063251E+02  1.68071109E+01 -1.29762069E+00  7.12294875E+00
  34   34   34     Cl   17  --   1.50853656E+02  1.68842330E+01 -1.33252856E+00  7.11752600E+00
  35   35   35     Cl   17  --   1.47355827E+02  1.67911981E+01 -1.26944417E+00  7.13096695E+00
  36   36   36     Cl   17  --   1.47027058E+02  1.71224074E+01 -1.26101994E+00  7.12649643E+00
  37   37   37     K    19  --   2.36437457E+02  1.84853760E+01  1.69962088E+00  8.75449824E+00
  38   38   38     K    19  --   2.28718575E+02  2.06198650E+01  1.71345175E+00  8.77173586E+00
  39   39   39     K    19  --   2.30403514E+02  1.85278156E+01  1.70162978E+00  8.76594041E+00
  40   40   40     K    19  --   2.29726641E+02  1.84772377E+01  1.70251146E+00  8.76676499E+00
  41   41   41     V    23  --   1.48945272E+02  2.33254976E+01  2.39012641E+00  1.29113365E+01
  42   42   42     V    23  --   1.48133096E+02  2.27605091E+01  2.35263317E+00  1.29111734E+01
  43   43   43     V    23  --   1.47619093E+02  2.30577755E+01  2.39356976E+00  1.29186158E+01
  44   44   44     V    23  --   1.47551373E+02  2.25089518E+01  2.38504731E+00  1.29179933E+01
  45   45   45     V    23  --   1.48611152E+02  2.24185477E+01  2.39671318E+00  1.29158235E+01
  46   46   46     V    23  --   1.48022856E+02  2.31922544E+01  2.34240961E+00  1.29097783E+01
  47   47   47     V    23  --   1.48826683E+02  2.36149424E+01  2.37073400E+00  1.29119551E+01
  48   48   48     V    23  --   1.46267159E+02  2.38394662E+01  2.37928007E+00  1.29190554E+01
  49   49   49     V    23  --   1.49477584E+02  2.23671244E+01  2.35070862E+00  1.29065379E+01
  50   50   50     V    23  --   1.49066167E+02  2.23793126E+01  2.36053719E+00  1.29121054E+01
  51   51   51     V    23  --   1.48637132E+02  2.45004621E+01  2.36292822E+00  1.29125497E+01
  52   52   52     V    23  --   1.46927883E+02  2.25772826E+01  2.38830769E+00  1.29190614E+01
  53   53   53     Rb   37  --   2.60258766E+02  3.66253263E+01  1.74519272E+00  8.76453848E+00
  54   54   54     Rb   37  --   2.59452122E+02  3.55386981E+01  1.74719029E+00  8.76595089E+00
  55   55   55     Rb   37  --   2.60629787E+02  3.54232704E+01  1.73427288E+00  8.76068846E+00
  56   56   56     Rb   37  --   2.60169427E+02  3.52467712E+01  1.74148379E+00  8.76519138E+00
  57   57   57     Tl   81  --   2.57009712E+02  8.74825268E+01  1.04939902E+00  1.46141434E+01
  58   58   58     Tl   81  --   2.57237232E+02  8.44272751E+01  1.04886728E+00  1.46125234E+01
  59   59   59     Tl   81  --   2.52413756E+02  7.74935169E+01  1.06809219E+00  1.46303779E+01
  60   60   60     Tl   81  --   2.57335331E+02  1.02577092E+02  1.05648442E+00  1.46140946E+01
------------------------------------------------------------------------------------------------
  Sum                            1.01028423E+04  1.45868034E+03  4.47856641E-10  5.39999999E+02
```

critic2 took 56.7 s, reading the grids included, with 16 threads (AMD EPYC).

| Element | Valence | Mean N | Hirshfeld charge (e) | Bader charge (e) |
| --- | --- | --- | --- | --- |
| Rb | 9 | 8.764 | +0.236 | +0.881 |
| K | 9 | 8.765 | +0.235 | +0.889 |
| Tl | 15 | 14.618 | +0.382 | +0.802 |
| V | 13 | 12.914 | +0.086 | +1.407 |
| Cl | 7 | 7.124 | -0.124 | -0.755 |

The nominal charges are oxidation states that were assumed with the composition, and not calculated, so they need not be this structure's. Against them the mean Bader charges are Rb +0.88 for +1 (88%), K +0.89 for +1 (89%), Tl +0.80 for +1 (80%), V +1.41 for +2 (70%) and Cl -0.75 for -1 (75%).

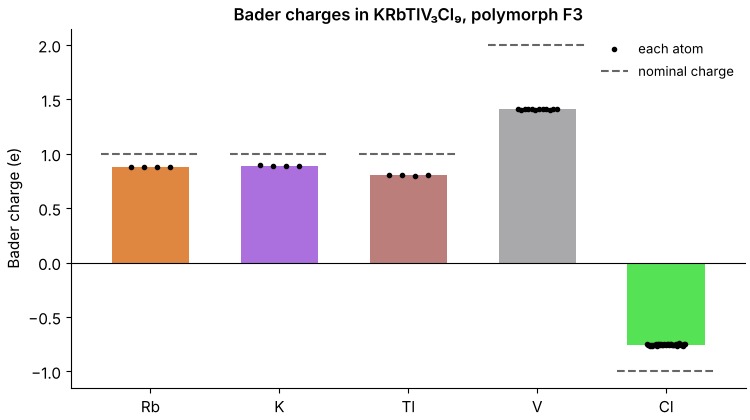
Ordering F3-448 (P1). The Bader charge of each atom (dots) and each element's mean (bars), with the assumed nominal charges (dashed).

Neighbours are pairs with no third atom in the sphere that they span, and within 1.2 times either atom's nearest distance, with each distance scaled by the two covalent radii. A contact with under a fifth of the density of the densest one between the same elements is left out, as is one whose line dips twice. Along each pair's straight line the density of all electrons was interpolated, and its least value found. That lies close to the bond critical point of an unbent bond. It is low where closed shells touch, and higher where electrons are shared. Its place divides the distance into two radii.

| Pair | Distance (Å) | In the cell | Least density (e/Å³) | First radius (Å) | Second radius (Å) |
| --- | --- | --- | --- | --- | --- |
| V4–Cl36 | 2.468 | 1 | 0.299 | 1.09 | 1.38 |
| V3–Cl14 | 2.470 | 1 | 0.299 | 1.09 | 1.38 |
| V5–Cl2 | 2.471 | 1 | 0.297 | 1.09 | 1.38 |
| V7–Cl30 | 2.471 | 1 | 0.297 | 1.09 | 1.38 |
| V9–Cl32 | 2.471 | 1 | 0.298 | 1.09 | 1.38 |
| V10–Cl18 | 2.471 | 1 | 0.298 | 1.09 | 1.38 |
| V8–Cl23 | 2.472 | 1 | 0.296 | 1.09 | 1.38 |
| V11–Cl20 | 2.472 | 1 | 0.297 | 1.09 | 1.38 |
| V1–Cl12 | 2.473 | 1 | 0.297 | 1.09 | 1.38 |
| V4–Cl13 | 2.474 | 1 | 0.291 | 1.09 | 1.39 |
| V5–Cl1 | 2.474 | 1 | 0.295 | 1.09 | 1.39 |
| V3–Cl31 | 2.475 | 1 | 0.294 | 1.09 | 1.39 |
| V6–Cl27 | 2.475 | 1 | 0.294 | 1.09 | 1.39 |
| V9–Cl13 | 2.475 | 1 | 0.294 | 1.09 | 1.39 |
| V10–Cl34 | 2.475 | 1 | 0.294 | 1.09 | 1.39 |
| V11–Cl19 | 2.475 | 1 | 0.294 | 1.09 | 1.39 |
| V2–Cl5 | 2.476 | 1 | 0.294 | 1.09 | 1.39 |
| V4–Cl16 | 2.476 | 1 | 0.293 | 1.09 | 1.39 |
| V1–Cl10 | 2.477 | 1 | 0.293 | 1.09 | 1.39 |
| V5–Cl3 | 2.477 | 1 | 0.293 | 1.09 | 1.39 |
| V10–Cl14 | 2.477 | 1 | 0.289 | 1.09 | 1.39 |
| V10–Cl35 | 2.477 | 1 | 0.293 | 1.09 | 1.39 |
| V12–Cl9 | 2.477 | 1 | 0.293 | 1.09 | 1.39 |
| V5–Cl29 | 2.478 | 1 | 0.289 | 1.09 | 1.39 |
| V7–Cl28 | 2.478 | 1 | 0.293 | 1.09 | 1.39 |
| V8–Cl26 | 2.478 | 1 | 0.290 | 1.09 | 1.39 |
| V12–Cl7 | 2.478 | 1 | 0.291 | 1.09 | 1.39 |
| V1–Cl11 | 2.479 | 1 | 0.291 | 1.09 | 1.39 |
| V6–Cl25 | 2.479 | 1 | 0.291 | 1.09 | 1.39 |
| V7–Cl29 | 2.479 | 1 | 0.292 | 1.09 | 1.39 |
| V8–Cl24 | 2.479 | 1 | 0.290 | 1.09 | 1.39 |
| V11–Cl21 | 2.479 | 1 | 0.291 | 1.09 | 1.39 |
| V2–Cl6 | 2.480 | 1 | 0.290 | 1.09 | 1.39 |
| V4–Cl17 | 2.480 | 1 | 0.290 | 1.09 | 1.39 |
| V5–Cl30 | 2.480 | 1 | 0.287 | 1.09 | 1.39 |
| V10–Cl33 | 2.480 | 1 | 0.288 | 1.09 | 1.39 |
| V12–Cl22 | 2.480 | 1 | 0.289 | 1.09 | 1.39 |
| V2–Cl9 | 2.481 | 1 | 0.288 | 1.09 | 1.39 |
| V3–Cl33 | 2.481 | 1 | 0.290 | 1.09 | 1.39 |
| V3–Cl16 | 2.481 | 1 | 0.287 | 1.09 | 1.39 |
| V5–Cl28 | 2.481 | 1 | 0.287 | 1.09 | 1.39 |
| V11–Cl10 | 2.481 | 1 | 0.286 | 1.09 | 1.39 |
| V12–Cl8 | 2.481 | 1 | 0.289 | 1.09 | 1.39 |
| V2–Cl7 | 2.482 | 1 | 0.286 | 1.09 | 1.39 |
| V2–Cl4 | 2.482 | 1 | 0.288 | 1.09 | 1.39 |
| V3–Cl36 | 2.482 | 1 | 0.285 | 1.09 | 1.39 |
| V7–Cl21 | 2.482 | 1 | 0.286 | 1.09 | 1.39 |
| V6–Cl4 | 2.483 | 1 | 0.287 | 1.09 | 1.39 |
| V6–Cl26 | 2.483 | 1 | 0.288 | 1.09 | 1.39 |
| V8–Cl22 | 2.483 | 1 | 0.287 | 1.09 | 1.39 |
| V2–Cl8 | 2.484 | 1 | 0.287 | 1.09 | 1.39 |
| V4–Cl15 | 2.484 | 1 | 0.285 | 1.09 | 1.39 |
| V6–Cl6 | 2.484 | 1 | 0.286 | 1.09 | 1.39 |
| V8–Cl25 | 2.484 | 1 | 0.286 | 1.09 | 1.39 |
| V9–Cl15 | 2.484 | 1 | 0.288 | 1.09 | 1.39 |
| V12–Cl24 | 2.484 | 1 | 0.286 | 1.09 | 1.39 |
| V1–Cl2 | 2.485 | 1 | 0.283 | 1.09 | 1.39 |
| V4–Cl32 | 2.485 | 1 | 0.283 | 1.09 | 1.39 |
| V8–Cl27 | 2.485 | 1 | 0.285 | 1.09 | 1.39 |
| V9–Cl18 | 2.485 | 1 | 0.284 | 1.09 | 1.39 |
| V11–Cl12 | 2.485 | 1 | 0.283 | 1.09 | 1.39 |
| V1–Cl1 | 2.486 | 1 | 0.283 | 1.09 | 1.39 |
| V12–Cl23 | 2.486 | 1 | 0.283 | 1.09 | 1.39 |
| V9–Cl35 | 2.487 | 1 | 0.283 | 1.09 | 1.39 |
| V3–Cl17 | 2.488 | 1 | 0.282 | 1.09 | 1.39 |
| V6–Cl5 | 2.488 | 1 | 0.283 | 1.09 | 1.39 |
| V7–Cl20 | 2.489 | 1 | 0.281 | 1.10 | 1.39 |
| V10–Cl31 | 2.490 | 1 | 0.280 | 1.10 | 1.39 |
| V7–Cl19 | 2.491 | 1 | 0.280 | 1.10 | 1.39 |
| V11–Cl11 | 2.493 | 1 | 0.279 | 1.10 | 1.40 |
| V9–Cl34 | 2.494 | 1 | 0.278 | 1.10 | 1.40 |
| V1–Cl3 | 2.497 | 1 | 0.276 | 1.10 | 1.40 |
| V1–V5 | 3.086 | 1 | 0.127 | 1.54 | 1.54 |
| V10–V9 | 3.092 | 1 | 0.127 | 1.55 | 1.55 |
| V2–V6 | 3.094 | 1 | 0.126 | 1.55 | 1.55 |
| V3–V4 | 3.094 | 1 | 0.127 | 1.55 | 1.55 |
| V12–V8 | 3.094 | 1 | 0.127 | 1.55 | 1.55 |
| V6–V8 | 3.095 | 1 | 0.126 | 1.55 | 1.55 |
| V10–V3 | 3.095 | 1 | 0.127 | 1.55 | 1.55 |
| V12–V2 | 3.095 | 1 | 0.126 | 1.55 | 1.55 |
| V1–V11 | 3.096 | 1 | 0.126 | 1.55 | 1.55 |
| V4–V9 | 3.097 | 1 | 0.126 | 1.55 | 1.55 |
| V5–V7 | 3.098 | 1 | 0.126 | 1.55 | 1.55 |
| V11–V7 | 3.098 | 1 | 0.126 | 1.55 | 1.55 |
| Tl3–Cl30 | 3.182 | 1 | 0.115 | 1.59 | 1.59 |
| Tl3–Cl14 | 3.204 | 1 | 0.110 | 1.60 | 1.60 |
| Tl4–Cl1 | 3.258 | 1 | 0.099 | 1.63 | 1.63 |
| Tl1–Cl19 | 3.260 | 1 | 0.099 | 1.63 | 1.63 |
| Tl2–Cl31 | 3.295 | 1 | 0.092 | 1.65 | 1.65 |
| Tl2–Cl11 | 3.307 | 1 | 0.090 | 1.65 | 1.65 |
| Tl4–Cl35 | 3.329 | 1 | 0.086 | 1.66 | 1.66 |
| Tl1–Cl17 | 3.342 | 1 | 0.084 | 1.67 | 1.67 |
| Tl3–Cl23 | 3.346 | 1 | 0.088 | 1.67 | 1.67 |
| Tl1–Cl5 | 3.362 | 1 | 0.081 | 1.68 | 1.68 |
| Tl2–Cl17 | 3.375 | 1 | 0.084 | 1.69 | 1.69 |
| Tl4–Cl23 | 3.383 | 1 | 0.078 | 1.69 | 1.69 |
| Tl3–Cl22 | 3.385 | 1 | 0.083 | 1.69 | 1.69 |
| Tl2–Cl22 | 3.394 | 1 | 0.081 | 1.70 | 1.70 |
| Tl1–Cl11 | 3.396 | 1 | 0.080 | 1.70 | 1.70 |
| Tl4–Cl27 | 3.399 | 1 | 0.080 | 1.70 | 1.70 |
| Tl2–Cl24 | 3.403 | 1 | 0.080 | 1.70 | 1.70 |
| Tl4–Cl29 | 3.413 | 1 | 0.078 | 1.71 | 1.71 |
| Tl3–Cl19 | 3.418 | 1 | 0.077 | 1.71 | 1.71 |
| Tl3–Cl9 | 3.432 | 1 | 0.071 | 1.72 | 1.72 |
| Tl1–Cl7 | 3.445 | 1 | 0.074 | 1.72 | 1.72 |
| Tl1–Cl9 | 3.445 | 1 | 0.073 | 1.72 | 1.72 |
| Tl4–Cl31 | 3.446 | 1 | 0.073 | 1.72 | 1.72 |
| Tl3–Cl16 | 3.447 | 1 | 0.073 | 1.72 | 1.72 |
| Tl2–Cl3 | 3.456 | 1 | 0.072 | 1.73 | 1.73 |
| Tl4–Cl25 | 3.457 | 1 | 0.072 | 1.73 | 1.73 |
| Tl1–Cl15 | 3.458 | 1 | 0.072 | 1.73 | 1.73 |
| Tl1–Cl13 | 3.461 | 1 | 0.071 | 1.73 | 1.73 |
| Tl2–Cl36 | 3.463 | 1 | 0.071 | 1.73 | 1.73 |
| Tl1–Cl12 | 3.465 | 1 | 0.071 | 1.73 | 1.73 |
| Tl2–Cl1 | 3.465 | 1 | 0.070 | 1.73 | 1.73 |
| Tl3–Cl20 | 3.466 | 1 | 0.070 | 1.73 | 1.73 |
| Tl4–Cl30 | 3.478 | 1 | 0.069 | 1.74 | 1.74 |
| Tl4–Cl33 | 3.482 | 1 | 0.069 | 1.74 | 1.74 |
| Tl3–Cl36 | 3.506 | 1 | 0.065 | 1.75 | 1.75 |
| Tl2–Cl8 | 3.639 | 1 | 0.048 | 1.82 | 1.82 |
| Tl2–Cl26 | 3.746 | 1 | 0.039 | 1.87 | 1.87 |
| Rb4–Cl28 | 3.290 | 1 | 0.072 | 1.61 | 1.68 |
| Rb1–Cl10 | 3.300 | 1 | 0.071 | 1.62 | 1.68 |
| Rb2–Cl13 | 3.312 | 1 | 0.069 | 1.62 | 1.69 |
| Rb2–Cl29 | 3.315 | 1 | 0.069 | 1.62 | 1.69 |
| Rb3–Cl21 | 3.343 | 1 | 0.065 | 1.64 | 1.70 |
| Rb3–Cl16 | 3.346 | 1 | 0.064 | 1.64 | 1.71 |
| Rb4–Cl15 | 3.378 | 1 | 0.060 | 1.66 | 1.72 |
| Rb1–Cl33 | 3.380 | 1 | 0.060 | 1.66 | 1.72 |
| Rb2–Cl6 | 3.407 | 1 | 0.061 | 1.67 | 1.74 |
| Rb3–Cl26 | 3.407 | 1 | 0.061 | 1.67 | 1.74 |
| Rb2–Cl4 | 3.413 | 1 | 0.060 | 1.67 | 1.74 |
| Rb1–Cl6 | 3.414 | 1 | 0.060 | 1.67 | 1.74 |
| Rb4–Cl23 | 3.416 | 1 | 0.060 | 1.67 | 1.74 |
| Rb1–Cl25 | 3.424 | 1 | 0.055 | 1.68 | 1.75 |
| Rb4–Cl7 | 3.424 | 1 | 0.055 | 1.68 | 1.75 |
| Rb3–Cl27 | 3.430 | 1 | 0.058 | 1.68 | 1.75 |
| Rb1–Cl5 | 3.431 | 1 | 0.058 | 1.68 | 1.75 |
| Rb4–Cl35 | 3.435 | 1 | 0.057 | 1.68 | 1.75 |
| Rb4–Cl24 | 3.437 | 1 | 0.057 | 1.68 | 1.75 |
| Rb2–Cl35 | 3.438 | 1 | 0.057 | 1.68 | 1.75 |
| Rb1–Cl16 | 3.442 | 1 | 0.057 | 1.69 | 1.76 |
| Rb1–Cl17 | 3.452 | 1 | 0.055 | 1.69 | 1.76 |
| Rb3–Cl15 | 3.452 | 1 | 0.056 | 1.69 | 1.76 |
| Rb4–Cl34 | 3.460 | 1 | 0.055 | 1.70 | 1.76 |
| Rb2–Cl21 | 3.465 | 1 | 0.054 | 1.70 | 1.77 |
| Rb4–Cl21 | 3.465 | 1 | 0.054 | 1.70 | 1.77 |
| Rb1–Cl3 | 3.487 | 1 | 0.052 | 1.71 | 1.78 |
| Rb3–Cl11 | 3.499 | 1 | 0.050 | 1.71 | 1.78 |
| Rb2–Cl18 | 3.503 | 1 | 0.050 | 1.72 | 1.79 |
| Rb3–Cl32 | 3.503 | 1 | 0.050 | 1.72 | 1.79 |
| Rb2–Cl19 | 3.518 | 1 | 0.049 | 1.72 | 1.79 |
| Rb3–Cl10 | 3.522 | 1 | 0.048 | 1.73 | 1.80 |
| Rb1–Cl2 | 3.547 | 1 | 0.046 | 1.70 | 1.84 |
| Rb4–Cl20 | 3.547 | 1 | 0.046 | 1.70 | 1.84 |
| Rb3–Cl22 | 3.584 | 1 | 0.039 | 1.76 | 1.83 |
| Rb2–Cl26 | 3.621 | 1 | 0.037 | 1.77 | 1.85 |
| Rb2–Cl8 | 3.702 | 1 | 0.031 | 1.81 | 1.89 |
| Rb3–Cl4 | 3.719 | 1 | 0.030 | 1.82 | 1.90 |
| Rb4–Cl25 | 3.941 | 1 | 0.019 | 1.89 | 2.05 |
| Rb1–Cl7 | 3.943 | 1 | 0.019 | 1.89 | 2.05 |
| K2–Cl12 | 3.159 | 1 | 0.072 | 1.48 | 1.67 |
| K3–Cl20 | 3.170 | 1 | 0.070 | 1.49 | 1.68 |
| K2–Cl32 | 3.171 | 1 | 0.070 | 1.49 | 1.68 |
| K4–Cl2 | 3.174 | 1 | 0.070 | 1.49 | 1.68 |
| K4–Cl36 | 3.175 | 1 | 0.069 | 1.49 | 1.68 |
| K3–Cl18 | 3.183 | 1 | 0.068 | 1.50 | 1.69 |
| K1–Cl3 | 3.306 | 1 | 0.052 | 1.55 | 1.75 |
| K1–Cl34 | 3.322 | 1 | 0.051 | 1.56 | 1.76 |
| K2–Cl5 | 3.327 | 1 | 0.054 | 1.53 | 1.80 |
| K4–Cl26 | 3.341 | 1 | 0.052 | 1.54 | 1.80 |
| K3–Cl7 | 3.347 | 1 | 0.052 | 1.54 | 1.81 |
| K2–Cl4 | 3.350 | 1 | 0.051 | 1.54 | 1.81 |
| K4–Cl25 | 3.352 | 1 | 0.051 | 1.54 | 1.81 |
| K1–Cl8 | 3.373 | 1 | 0.049 | 1.55 | 1.82 |
| K1–Cl9 | 3.374 | 1 | 0.049 | 1.55 | 1.82 |
| K3–Cl8 | 3.384 | 1 | 0.048 | 1.56 | 1.83 |
| K1–Cl33 | 3.404 | 1 | 0.046 | 1.57 | 1.84 |
| K2–Cl27 | 3.421 | 1 | 0.041 | 1.61 | 1.81 |
| K3–Cl10 | 3.429 | 1 | 0.043 | 1.58 | 1.85 |
| K3–Cl31 | 3.434 | 1 | 0.043 | 1.58 | 1.85 |
| K2–Cl1 | 3.436 | 1 | 0.043 | 1.58 | 1.86 |
| K4–Cl28 | 3.450 | 1 | 0.041 | 1.59 | 1.86 |
| K4–Cl13 | 3.452 | 1 | 0.041 | 1.59 | 1.86 |
| K2–Cl34 | 3.458 | 1 | 0.041 | 1.59 | 1.87 |
| K3–Cl14 | 3.458 | 1 | 0.041 | 1.59 | 1.87 |
| K2–Cl2 | 3.465 | 1 | 0.040 | 1.59 | 1.87 |
| K4–Cl32 | 3.465 | 1 | 0.040 | 1.59 | 1.87 |
| K3–Cl6 | 3.473 | 1 | 0.036 | 1.63 | 1.84 |
| K2–Cl18 | 3.474 | 1 | 0.039 | 1.60 | 1.88 |
| K4–Cl24 | 3.477 | 1 | 0.036 | 1.63 | 1.84 |
| K1–Cl28 | 3.483 | 1 | 0.039 | 1.60 | 1.88 |
| K1–Cl14 | 3.484 | 1 | 0.039 | 1.60 | 1.88 |
| K4–Cl30 | 3.486 | 1 | 0.038 | 1.60 | 1.88 |
| K1–Cl29 | 3.488 | 1 | 0.038 | 1.60 | 1.88 |
| K3–Cl12 | 3.534 | 1 | 0.035 | 1.63 | 1.91 |
| K1–Cl4 | 3.651 | 1 | 0.025 | 1.68 | 1.97 |
| K1–Cl22 | 3.724 | 1 | 0.022 | 1.71 | 2.01 |
| Tl1–V11 | 4.047 | 1 | 0.040 | 1.98 | 2.06 |
| Tl2–V3 | 4.061 | 1 | 0.039 | 1.99 | 2.07 |
| Tl4–V5 | 4.067 | 1 | 0.039 | 1.99 | 2.07 |
| Tl3–V12 | 4.086 | 1 | 0.038 | 2.00 | 2.08 |
| Tl1–V2 | 4.103 | 1 | 0.037 | 2.01 | 2.09 |
| Tl2–V1 | 4.107 | 1 | 0.037 | 2.01 | 2.09 |
| Tl4–V10 | 4.110 | 1 | 0.037 | 2.01 | 2.10 |
| Tl4–V8 | 4.118 | 1 | 0.037 | 2.02 | 2.10 |
| Tl1–V4 | 4.119 | 1 | 0.036 | 2.02 | 2.10 |
| Tl2–V12 | 4.196 | 1 | 0.034 | 2.06 | 2.14 |
| Rb1–V6 | 4.104 | 1 | 0.029 | 1.89 | 2.22 |
| Rb2–V9 | 4.106 | 1 | 0.029 | 1.89 | 2.22 |
| Rb4–V7 | 4.113 | 1 | 0.029 | 1.89 | 2.22 |
| Rb4–V9 | 4.115 | 1 | 0.029 | 1.89 | 2.22 |
| Rb1–V3 | 4.124 | 1 | 0.029 | 1.90 | 2.23 |
| Rb3–V4 | 4.125 | 1 | 0.029 | 1.90 | 2.23 |
| Rb2–V7 | 4.132 | 1 | 0.029 | 1.90 | 2.23 |
| Rb4–V12 | 4.133 | 1 | 0.029 | 1.90 | 2.23 |
| Rb3–V11 | 4.162 | 1 | 0.028 | 1.91 | 2.25 |
| Rb3–V8 | 4.178 | 1 | 0.027 | 1.92 | 2.26 |
| Rb2–V6 | 4.199 | 1 | 0.027 | 1.93 | 2.27 |
| K2–V6 | 4.081 | 1 | 0.026 | 1.75 | 2.33 |
| K1–V10 | 4.098 | 1 | 0.025 | 1.76 | 2.34 |
| K4–V8 | 4.101 | 1 | 0.025 | 1.76 | 2.34 |
| K3–V2 | 4.120 | 1 | 0.025 | 1.77 | 2.35 |
| K1–V5 | 4.123 | 1 | 0.024 | 1.77 | 2.35 |
| K1–V2 | 4.186 | 1 | 0.023 | 1.80 | 2.39 |

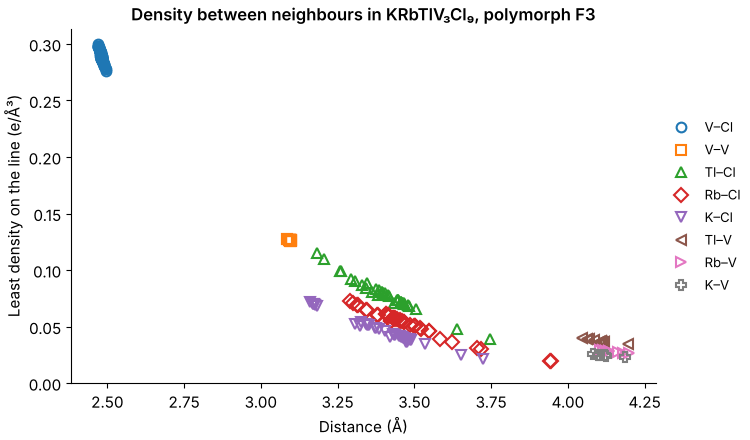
Ordering F3-448 (P1). The least electron density on the straight line between each pair of neighbours, against their distance.

This is the density in e/Å³ along the densest contact of each pair of elements, against the share of the way from the first atom to the second.

| Share | V–Cl, 2.47 Å | V–V, 3.09 Å | Tl–Cl, 3.18 Å | Rb–Cl, 3.29 Å | K–Cl, 3.16 Å | Tl–V, 4.05 Å | Rb–V, 4.11 Å | K–V, 4.08 Å |
| --- | --- | --- | --- | --- | --- | --- | --- | --- |
| 0.15 | 10.4 | 9.04 | 15.5 | 5.11 | 4.06 | 7.1 | 2.71 | 2.71 |
| 0.20 | 5.92 | 3.7 | 5.91 | 2.34 | 2.51 | 2.06 | 1.3 | 1.09 |
| 0.25 | 2.69 | 1.4 | 2.24 | 1.29 | 1.24 | 0.698 | 0.544 | 0.38 |
| 0.30 | 1.15 | 0.566 | 0.932 | 0.65 | 0.559 | 0.278 | 0.211 | 0.129 |
| 0.35 | 0.532 | 0.278 | 0.437 | 0.309 | 0.245 | 0.124 | 0.084 | 0.0501 |
| 0.40 | 0.329 | 0.175 | 0.229 | 0.15 | 0.117 | 0.0652 | 0.0406 | 0.0285 |
| 0.45 | 0.303 | 0.137 | 0.141 | 0.086 | 0.0751 | 0.0437 | 0.0299 | 0.0264 |
| 0.50 | 0.363 | 0.127 | 0.115 | 0.0731 | 0.0781 | 0.0396 | 0.0317 | 0.0318 |
| 0.55 | 0.491 | 0.138 | 0.135 | 0.0976 | 0.117 | 0.0452 | 0.0407 | 0.0421 |
| 0.60 | 0.696 | 0.176 | 0.205 | 0.165 | 0.201 | 0.0592 | 0.0559 | 0.0579 |
| 0.65 | 0.995 | 0.279 | 0.354 | 0.301 | 0.361 | 0.0875 | 0.0834 | 0.0861 |
| 0.70 | 1.4 | 0.567 | 0.629 | 0.558 | 0.647 | 0.154 | 0.146 | 0.15 |
| 0.75 | 1.83 | 1.4 | 1.08 | 0.993 | 1.11 | 0.354 | 0.329 | 0.34 |
| 0.80 | 2.33 | 3.69 | 1.67 | 1.59 | 1.69 | 1.1 | 1.02 | 1.06 |
| 0.85 | 5.62 | 9.03 | 2.39 | 2.27 | 2.43 | 3.92 | 3.71 | 3.81 |

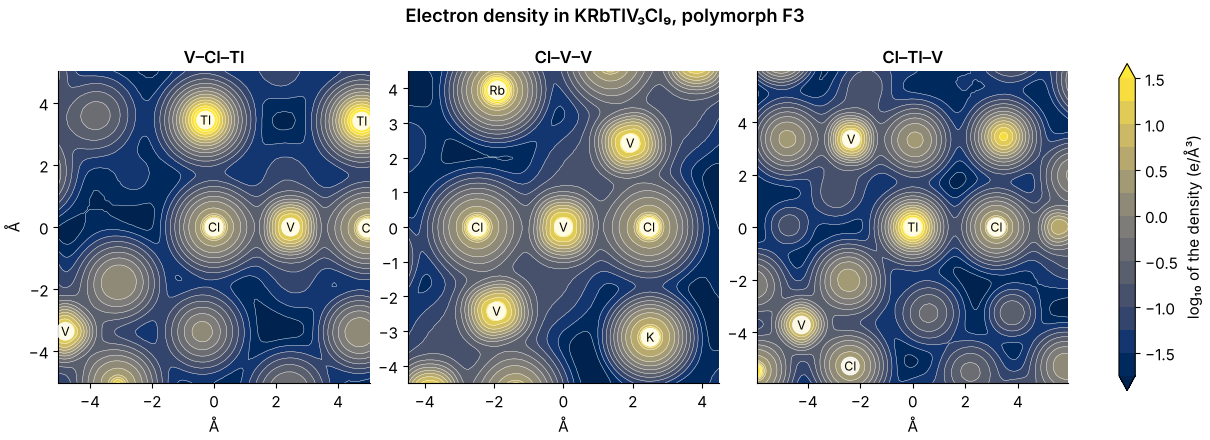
Ordering F3-448 (P1). The density of all electrons in planes through V–Cl–Tl, Cl–V–V and Cl–Tl–V, with contours a quarter of a decade apart. Atoms within 0.35 Å of a plane are labelled.

The electron localisation function, ELF, is near 1 where electrons pair, 0.5 in a uniform gas, and near 0 between closed shells. It was found from the smooth valence orbitals, as the mean of the two spins', on a grid of 72×80×80 points, so it is only qualitative near a nucleus, and means nothing inside the cores. These are its values along the same lines.

| Share | V–Cl | V–V | Tl–Cl | Rb–Cl | K–Cl | Tl–V | Rb–V | K–V |
| --- | --- | --- | --- | --- | --- | --- | --- | --- |
| 0.25 | 0.58 | 0.62 | 0.27 | 0.89 | 0.86 | 0.41 | 0.83 | 0.72 |
| 0.30 | 0.37 | 0.35 | 0.39 | 0.84 | 0.78 | 0.35 | 0.60 | 0.32 |
| 0.35 | 0.13 | 0.19 | 0.37 | 0.68 | 0.47 | 0.23 | 0.17 | 0.04 |
| 0.40 | 0.06 | 0.12 | 0.25 | 0.27 | 0.10 | 0.09 | 0.02 | 0.01 |
| 0.45 | 0.12 | 0.09 | 0.12 | 0.05 | 0.02 | 0.03 | 0.01 | 0.01 |
| 0.50 | 0.40 | 0.09 | 0.07 | 0.03 | 0.05 | 0.03 | 0.02 | 0.02 |
| 0.55 | 0.71 | 0.09 | 0.15 | 0.14 | 0.28 | 0.04 | 0.04 | 0.04 |
| 0.60 | 0.84 | 0.12 | 0.46 | 0.51 | 0.63 | 0.06 | 0.06 | 0.06 |
| 0.65 | 0.87 | 0.19 | 0.73 | 0.75 | 0.80 | 0.10 | 0.10 | 0.09 |
| 0.70 | 0.87 | 0.34 | 0.83 | 0.84 | 0.85 | 0.16 | 0.15 | 0.15 |
| 0.75 | 0.84 | 0.62 | 0.87 | 0.87 | 0.87 | 0.28 | 0.27 | 0.28 |

| Pair | Mean ELF where the density is least |
| --- | --- |
| V–Cl | 0.09 |
| V–V | 0.08 |
| Tl–Cl | 0.05 |
| Rb–Cl | 0.02 |
| K–Cl | 0.02 |
| Tl–V | 0.02 |
| Rb–V | 0.01 |
| K–V | 0.01 |

Its maxima above 0.6 that lie over 0.45 Å from every nucleus mark bonding pairs, lone pairs, or the closed outer shell of an anion or a cation. One this close to a heavy atom can lie inside its core. In a void with almost no density the function is unreliable. Those over 0.5 Å beyond the nearest atom's covalent radius aren't listed. This is the highest beside each site.

| Nearest site | ELF | Fractional position | Distance (Å) | Next nearest | Its distance (Å) |
| --- | --- | --- | --- | --- | --- |
| Cl5 | 0.90 | 0.597 0.562 0.500 | 0.80 | K2 | 2.69 |
| Cl21 | 0.90 | 0.264 0.288 0.825 | 0.81 | Rb4 | 2.79 |
| Cl26 | 0.90 | 0.736 0.662 0.175 | 0.77 | K4 | 2.68 |
| Cl35 | 0.90 | 0.778 0.225 0.850 | 0.77 | Rb2 | 2.74 |
| Cl14 | 0.90 | 0.167 0.162 0.238 | 0.80 | K3 | 2.83 |
| Cl8 | 0.90 | 0.597 0.125 0.100 | 0.79 | K1 | 2.72 |
| Cl10 | 0.90 | 0.167 0.488 0.725 | 0.77 | V11 | 2.88 |
| Cl18 | 0.90 | 0.069 0.412 0.238 | 0.79 | K2 | 2.86 |
| Cl1 | 0.90 | 0.500 0.675 0.600 | 0.78 | K2 | 2.79 |
| Cl17 | 0.90 | 0.833 0.700 0.775 | 0.78 | V3 | 2.80 |
| Cl32 | 0.90 | 0.167 0.662 0.238 | 0.80 | K4 | 2.83 |
| Cl30 | 0.90 | 0.264 0.850 0.438 | 0.75 | V5 | 2.82 |
| Cl6 | 0.90 | 0.903 0.512 0.400 | 0.81 | Rb1 | 2.80 |
| Cl2 | 0.90 | 0.181 0.600 0.438 | 0.79 | K2 | 2.76 |
| Cl34 | 0.90 | 0.167 0.275 0.938 | 0.78 | Rb4 | 2.81 |
| Cl15 | 0.90 | 0.069 0.475 0.838 | 0.81 | Rb3 | 2.78 |
| Cl4 | 0.90 | 0.500 0.375 0.100 | 0.82 | Rb2 | 2.74 |
| Cl3 | 0.90 | 0.264 0.788 0.825 | 0.80 | Rb1 | 2.81 |
| Cl16 | 0.90 | 0.167 0.775 0.938 | 0.79 | Rb1 | 2.81 |
| Cl19 | 0.90 | 0.569 0.238 0.725 | 0.81 | Cl35 | 2.89 |
| Cl33 | 0.90 | 0.069 0.962 0.838 | 0.79 | K1 | 2.78 |
| Cl25 | 0.90 | 0.903 0.812 0.500 | 0.81 | K4 | 2.70 |
| Cl23 | 0.90 | 0.736 0.100 0.562 | 0.82 | Rb4 | 2.71 |
| Cl28 | 0.90 | 0.097 0.925 0.600 | 0.81 | K4 | 2.82 |
| Cl12 | 0.90 | 0.264 0.350 0.438 | 0.77 | V11 | 2.78 |
| Cl9 | 0.90 | 0.486 0.262 0.388 | 0.77 | Cl12 | 2.84 |
| Cl27 | 0.90 | 0.500 0.762 0.400 | 0.77 | Tl4 | 2.79 |
| Cl29 | 0.90 | 0.486 0.062 0.888 | 0.79 | K1 | 2.77 |
| Cl31 | 0.90 | 0.764 0.012 0.938 | 0.81 | Tl4 | 2.84 |
| Cl20 | 0.90 | 0.097 0.125 0.488 | 0.81 | Cl24 | 2.86 |
| Cl7 | 0.90 | 0.833 0.338 0.562 | 0.79 | Tl1 | 2.82 |
| Cl11 | 0.90 | 0.486 0.562 0.888 | 0.82 | Rb3 | 2.74 |
| Cl24 | 0.90 | 0.903 0.012 0.388 | 0.77 | Cl20 | 2.87 |
| Cl13 | 0.90 | 0.833 0.575 0.062 | 0.75 | Cl26 | 2.84 |
| Cl36 | 0.90 | 0.069 0.912 0.238 | 0.81 | Tl3 | 2.86 |
| Cl22 | 0.90 | 0.500 0.875 0.100 | 0.78 | Tl2 | 2.77 |
| Rb4 | 0.90 | 0.944 0.200 0.675 | 0.76 | Cl35 | 2.90 |
| Rb1 | 0.90 | 0.944 0.700 0.675 | 0.76 | Cl33 | 2.92 |
| Rb2 | 0.90 | 0.708 0.400 0.050 | 0.77 | Cl13 | 2.80 |
| Rb3 | 0.90 | 0.389 0.550 0.025 | 0.77 | Cl26 | 2.91 |
| K3 | 0.88 | 0.944 0.262 0.288 | 0.68 | Cl18 | 2.80 |
| K2 | 0.88 | 0.375 0.462 0.338 | 0.70 | Cl12 | 2.90 |
| K4 | 0.88 | 0.944 0.762 0.288 | 0.69 | Cl36 | 2.78 |
| K1 | 0.88 | 0.375 0.050 0.025 | 0.67 | Cl3 | 2.97 |
| V9 | 0.83 | 0.000 0.462 0.000 | 0.52 | Cl15 | 2.17 |
| V10 | 0.83 | 0.000 0.212 0.000 | 0.52 | Cl35 | 2.17 |
| V4 | 0.83 | 0.000 0.712 0.000 | 0.52 | Cl17 | 2.18 |
| V3 | 0.83 | 0.000 0.962 0.000 | 0.52 | Cl33 | 2.16 |
| V12 | 0.83 | 0.667 0.075 0.288 | 0.55 | Cl24 | 2.22 |
| V1 | 0.83 | 0.292 0.600 0.662 | 0.52 | Cl2 | 2.22 |
| V5 | 0.83 | 0.375 0.850 0.662 | 0.54 | Cl30 | 2.20 |
| V8 | 0.83 | 0.667 0.862 0.375 | 0.54 | Cl27 | 2.19 |
| V6 | 0.83 | 0.625 0.600 0.338 | 0.54 | Cl27 | 2.20 |
| V11 | 0.83 | 0.375 0.338 0.700 | 0.51 | Cl19 | 2.19 |
| V7 | 0.83 | 0.292 0.100 0.662 | 0.52 | Cl21 | 2.21 |
| V2 | 0.83 | 0.667 0.362 0.375 | 0.54 | Cl7 | 2.19 |

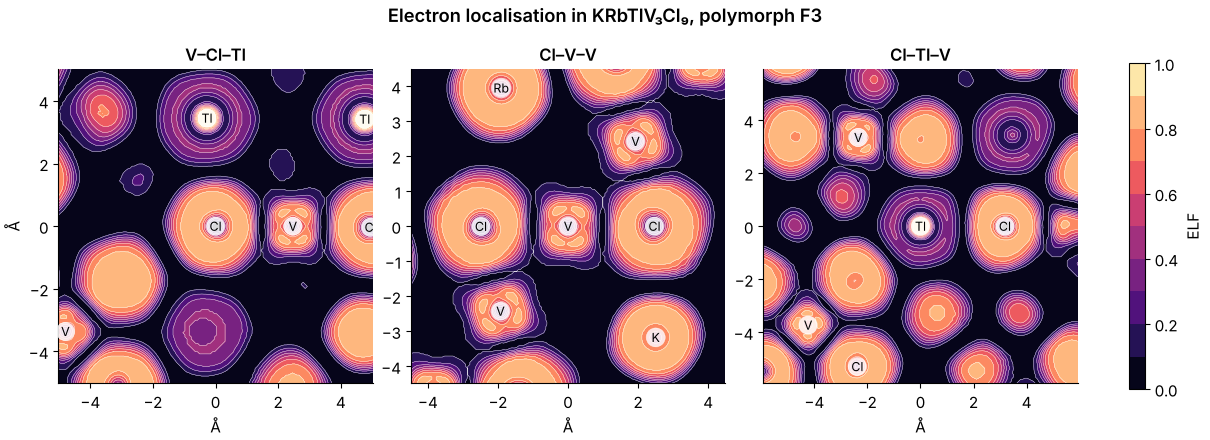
Ordering F3-448 (P1). The electron localisation function of the valence electrons in planes through V–Cl–Tl, Cl–V–V and Cl–Tl–V. Atoms within 0.35 Å of a plane are labelled, and values inside their cores mean nothing. Any specks or ragged edges where the density is low are numerical noise.

VASP averages an electron's electrostatic energy in the smooth density over a small sphere round each nucleus. Between atoms of one element, a lower energy tends to bind the core electrons more tightly. It isn't a core level, which also feels exchange and correlation, and the true shape of the atom's own shells inside its sphere. So calculated core levels can split by more or less. These are VASP's values in eV, with the atoms in order of atomic number.

```
 average (electrostatic) potential at core
       1-150.6083       2-150.5394       3-150.5911       4-150.5852       5-150.6136
       6-150.5778       7-150.6215       8-150.5986       9-150.6108      10-150.5703
      11-150.6353      12-150.5645      13-150.5655      14-150.5766      15-150.5880
      16-150.5793      17-150.6162      18-150.5385      19-150.6162      20-150.5678
      21-150.5588      22-150.6431      23-150.6389      24-150.6005      25-150.6122
      26-150.5955      27-150.6073      28-150.5606      29-150.5897      30-150.6096
      31-150.6214      32-150.5458      33-150.5823      34-150.5512      35-150.5874
      36-150.5764      37 -83.3396      38 -83.1621      39 -83.2083      40 -83.1953
      41-101.2262      42-101.2272      43-101.2138      44-101.1977      45-101.1851
      46-101.2395      47-101.2200      48-101.2428      49-101.2130      50-101.1883
      51-101.2162      52-101.2449      53 -57.7092      54 -57.7061      55 -57.7484
      56 -57.6990      57 -55.7614      58 -55.7694      59 -55.6475      60 -55.7687
```

| Site | Energy at the core (eV) | Below the element's mean (eV) | Madelung potential of the Bader charges (V) | Of the nominal charges (V) |
| --- | --- | --- | --- | --- |
| K1 | -83.340 | +0.11 | -6.93 | -8.22 |
| Rb1 | -57.709 | -0.01 | -6.79 | -8.12 |
| Rb2 | -57.706 | -0.01 | -6.81 | -8.14 |
| K2 | -83.162 | -0.06 | -7.11 | -8.48 |
| K3 | -83.208 | -0.02 | -7.06 | -8.43 |
| Rb3 | -57.748 | +0.03 | -6.75 | -8.07 |
| Rb4 | -57.699 | -0.02 | -6.81 | -8.14 |
| K4 | -83.195 | -0.03 | -7.06 | -8.43 |
| Tl1 | -55.761 | +0.02 | -6.54 | -8.20 |
| Tl2 | -55.769 | +0.03 | -6.53 | -8.19 |
| Tl3 | -55.648 | -0.09 | -6.62 | -8.36 |
| Tl4 | -55.769 | +0.03 | -6.54 | -8.18 |
| V1 | -101.226 | +0.01 | -11.41 | -15.67 |
| V2 | -101.227 | +0.01 | -11.22 | -15.44 |
| V3 | -101.214 | 0.00 | -11.39 | -15.63 |
| V4 | -101.198 | -0.02 | -11.40 | -15.64 |
| V5 | -101.185 | -0.03 | -11.45 | -15.74 |
| V6 | -101.240 | +0.02 | -11.19 | -15.40 |
| V7 | -101.220 | 0.00 | -11.42 | -15.69 |
| V8 | -101.243 | +0.02 | -11.23 | -15.41 |
| V9 | -101.213 | 0.00 | -11.35 | -15.61 |
| V10 | -101.188 | -0.03 | -11.37 | -15.65 |
| V11 | -101.216 | 0.00 | -11.43 | -15.70 |
| V12 | -101.245 | +0.03 | -11.24 | -15.43 |
| Cl1 | -150.608 | +0.02 | +6.89 | +9.54 |
| Cl2 | -150.539 | -0.05 | +7.10 | +9.46 |
| Cl3 | -150.591 | 0.00 | +7.09 | +9.55 |
| Cl4 | -150.585 | 0.00 | +7.26 | +9.66 |
| Cl5 | -150.614 | +0.02 | +7.15 | +9.74 |
| Cl6 | -150.578 | -0.01 | +7.27 | +9.67 |
| Cl7 | -150.621 | +0.03 | +7.20 | +9.73 |
| Cl8 | -150.599 | +0.01 | +7.21 | +9.67 |
| Cl9 | -150.611 | +0.02 | +7.05 | +9.66 |
| Cl10 | -150.570 | -0.02 | +7.20 | +9.56 |
| Cl11 | -150.635 | +0.05 | +6.96 | +9.58 |
| Cl12 | -150.565 | -0.03 | +6.96 | +9.47 |
| Cl13 | -150.565 | -0.02 | +7.04 | +9.58 |
| Cl14 | -150.577 | -0.01 | +6.99 | +9.51 |
| Cl15 | -150.588 | 0.00 | +7.14 | +9.65 |
| Cl16 | -150.579 | -0.01 | +7.15 | +9.64 |
| Cl17 | -150.616 | +0.03 | +6.95 | +9.63 |
| Cl18 | -150.538 | -0.05 | +7.14 | +9.50 |
| Cl19 | -150.616 | +0.03 | +6.90 | +9.57 |
| Cl20 | -150.568 | -0.02 | +7.01 | +9.48 |
| Cl21 | -150.559 | -0.03 | +7.19 | +9.57 |
| Cl22 | -150.643 | +0.05 | +7.07 | +9.72 |
| Cl23 | -150.639 | +0.05 | +7.05 | +9.77 |
| Cl24 | -150.601 | +0.01 | +7.15 | +9.65 |
| Cl25 | -150.612 | +0.02 | +7.18 | +9.71 |
| Cl26 | -150.595 | +0.01 | +7.24 | +9.72 |
| Cl27 | -150.607 | +0.02 | +7.13 | +9.71 |
| Cl28 | -150.561 | -0.03 | +7.18 | +9.52 |
| Cl29 | -150.590 | 0.00 | +7.03 | +9.57 |
| Cl30 | -150.610 | +0.02 | +6.89 | +9.52 |
| Cl31 | -150.621 | +0.03 | +6.99 | +9.59 |
| Cl32 | -150.546 | -0.04 | +7.13 | +9.55 |
| Cl33 | -150.582 | -0.01 | +7.13 | +9.61 |
| Cl34 | -150.551 | -0.04 | +7.18 | +9.52 |
| Cl35 | -150.587 | 0.00 | +7.08 | +9.66 |
| Cl36 | -150.576 | -0.01 | +6.96 | +9.54 |

The Madelung potentials are Ewald sums over point charges at the other nuclei. A higher one binds electrons more tightly, but it leaves out the atom's own charge and the shapes of its neighbours, so it need not follow small shifts. Their energy, E = ½ Σ qV, is -3.78 eV per atom with the Bader charges and -6.82 with the nominal ones.

### Ordering F3-88 (P1)

The cell has 60 atoms, and these vectors in Å, which fix the axes x, y and z and all fractional coordinates: a₁ = (11.8350, 0.0000, 0.0000); a₂ = (-0.0070, 12.3781, 0.0000); a₃ = (-5.9156, -5.7778, 10.2266). The density is that of r²SCAN+rVV10 in VASP at 600 eV, on a 2×2×2 mesh of k-points, and is tabulated on a grid of 180×180×192 points. A Hubbard U − J of 1 eV on the d shell of V is added, as calculated in VASP for this composition, chosen within the range tried to match HSE06's moment, and the structure is kept as it was relaxed, without a U and with the relaxation's own spins. The spins are parallel, as in the relaxation, which need not be the lowest order.

```
       N       E                     dE             d eps       ncg     rms          rms(c)
DAV:   1     0.110780815081E+05    0.11078E+05   -0.23334E+05 11776   0.177E+03
DAV:   2     0.218392393960E+04   -0.88942E+04   -0.84653E+04 17904   0.105E+03
DAV:   3    -0.425351488092E+03   -0.26093E+04   -0.24821E+04 21888   0.639E+02
DAV:   4    -0.899725141271E+03   -0.47437E+03   -0.46017E+03 22016   0.268E+02
DAV:   5    -0.975376431134E+03   -0.75651E+02   -0.72923E+02 22016   0.122E+02
DAV:   6    -0.993774737580E+03   -0.18398E+02   -0.17559E+02 22016   0.629E+01    0.684E+02
DAV:   7    -0.786280235341E+03    0.20749E+03   -0.27044E+02 19136   0.750E+01    0.254E+01
DAV:   8    -0.796388578447E+03   -0.10108E+02   -0.10139E+02 21464   0.375E+01    0.223E+01
DAV:   9    -0.803249685502E+03   -0.68611E+01   -0.41380E+01 22016   0.187E+01    0.101E+02
DAV:  10    -0.806455871858E+03   -0.32062E+01   -0.17491E+01 20952   0.166E+01    0.730E+01
DAV:  11    -0.807395415730E+03   -0.93954E+00   -0.76346E+00 21432   0.790E+00    0.605E+01
DAV:  12    -0.807883255997E+03   -0.48784E+00   -0.31286E+00 21472   0.609E+00    0.285E+01
DAV:  13    -0.808064692115E+03   -0.18144E+00   -0.12654E+00 21488   0.417E+00    0.716E+00
DAV:  14    -0.808097035354E+03   -0.32343E-01   -0.44844E-01 21648   0.233E+00    0.380E+00
DAV:  15    -0.808109488778E+03   -0.12453E-01   -0.15912E-01 22016   0.111E+00    0.417E+00
DAV:  16    -0.808113631795E+03   -0.41430E-02   -0.58025E-02 22016   0.673E-01    0.314E+00
DAV:  17    -0.808115510633E+03   -0.18788E-02   -0.28981E-02 21744   0.545E-01    0.408E-01
DAV:  18    -0.808116765263E+03   -0.12546E-02   -0.10980E-02 21864   0.372E-01    0.475E-01
DAV:  19    -0.808117309509E+03   -0.54425E-03   -0.41964E-03 21168   0.213E-01    0.184E-01
DAV:  20    -0.808117453410E+03   -0.14390E-03   -0.24162E-03 21080   0.177E-01    0.257E-01
DAV:  21    -0.808117468347E+03   -0.14937E-04   -0.13350E-03 19336   0.113E-01    0.127E-01
DAV:  22    -0.808117431522E+03    0.36825E-04   -0.40263E-04 13600   0.868E-02    0.746E-02
DAV:  23    -0.808117471052E+03   -0.39530E-04   -0.24807E-04 13832   0.674E-02    0.805E-02
DAV:  24    -0.808117496387E+03   -0.25335E-04   -0.12809E-04 12000   0.568E-02    0.783E-02
DAV:  25    -0.808117498862E+03   -0.24753E-05   -0.50831E-05 10176   0.488E-02
   1 F= -.80811750E+03 E0= -.80811750E+03  d E =-.212908E-32  mag=    35.9997
```

This is critic2's table, with the atoms in order of atomic number. Volumes are in bohr³, each of 0.14818 Å³. The last column has the valence electrons in each basin, and the columns cp, ncp and mult, which label the sites, aren't used. Nor are Pop and Lap, the sums of the whole density and its Laplacian, which the cusps spoil.

```
* Integrated atomic properties
# Integrable properties 1 to 4
# Id   cp   ncp   Name  Z   mult     Volume            Pop             Lap          electrons
  1    1    1      Cl   17  --   1.99521636E+02  1.75087342E+01  2.27517894E-01  7.76334916E+00
  2    2    2      Cl   17  --   1.96746261E+02  1.75021957E+01 -2.40561862E+00  7.75706595E+00
  3    3    3      Cl   17  --   1.96732660E+02  1.75776356E+01 -2.81686323E+00  7.75298202E+00
  4    4    4      Cl   17  --   1.92370290E+02  1.73703657E+01  7.11744432E+01  7.75272787E+00
  5    5    5      Cl   17  --   1.91764823E+02  1.75782006E+01  1.68524055E+01  7.75036727E+00
  6    6    6      Cl   17  --   1.90101199E+02  1.73108776E+01  3.79694258E+00  7.74844623E+00
  7    7    7      Cl   17  --   1.92045600E+02  1.77083449E+01  1.78171843E+01  7.75109672E+00
  8    8    8      Cl   17  --   1.97001544E+02  1.73988327E+01 -3.40671311E+00  7.76035191E+00
  9    9    9      Cl   17  --   1.95893051E+02  1.75981080E+01 -1.25741896E+00  7.75720003E+00
  10   10   10     Cl   17  --   1.90717634E+02  1.76297067E+01  6.53043696E+00  7.74540700E+00
  11   11   11     Cl   17  --   1.93094462E+02  1.74757834E+01  9.23581587E+00  7.74634091E+00
  12   12   12     Cl   17  --   1.97036649E+02  1.79436976E+01 -7.10812119E+00  7.75552003E+00
  13   13   13     Cl   17  --   1.90951868E+02  1.75587658E+01 -1.66780969E+00  7.74587130E+00
  14   14   14     Cl   17  --   2.01739577E+02  1.75404533E+01  4.04030907E+00  7.76493738E+00
  15   15   15     Cl   17  --   1.90999040E+02  1.77425918E+01  4.11680018E+00  7.74496677E+00
  16   16   16     Cl   17  --   1.91179155E+02  1.75112803E+01 -3.07102043E+00  7.74645042E+00
  17   17   17     Cl   17  --   1.90996513E+02  1.83831989E+01  2.69301023E+01  7.74412409E+00
  18   18   18     Cl   17  --   1.95547930E+02  1.76278479E+01  1.58683513E+00  7.75616460E+00
  19   19   19     Cl   17  --   1.91126794E+02  1.74619186E+01 -1.16348218E+00  7.74590576E+00
  20   20   20     Cl   17  --   2.02698494E+02  1.74706400E+01  6.17542779E-01  7.76429290E+00
  21   21   21     Cl   17  --   1.91031067E+02  1.78696845E+01  2.68242777E+00  7.74198116E+00
  22   22   22     Cl   17  --   1.95319376E+02  1.78772632E+01  3.05956290E+01  7.75533032E+00
  23   23   23     Cl   17  --   1.96740571E+02  1.76605000E+01  6.28990918E+00  7.75919124E+00
  24   24   24     Cl   17  --   2.01163265E+02  1.73732140E+01  5.01715226E+00  7.76650425E+00
  25   25   25     Cl   17  --   1.96695267E+02  1.73948517E+01  7.78197478E+01  7.76032617E+00
  26   26   26     Cl   17  --   1.90446852E+02  1.74880010E+01 -2.23919434E+00  7.74620755E+00
  27   27   27     Cl   17  --   1.95593641E+02  1.76592759E+01  1.77161780E+00  7.75842805E+00
  28   28   28     Cl   17  --   1.99600502E+02  1.78220062E+01  5.45762752E+00  7.76373611E+00
  29   29   29     Cl   17  --   1.95186155E+02  1.82016876E+01  1.02266004E+01  7.75011610E+00
  30   30   30     Cl   17  --   2.02119767E+02  1.74916229E+01 -3.41585735E+00  7.76390652E+00
  31   31   31     Cl   17  --   1.98740095E+02  1.74970329E+01 -1.12880418E-01  7.76329380E+00
  32   32   32     Cl   17  --   1.95969335E+02  1.74744095E+01  5.13679279E-01  7.75626605E+00
  33   33   33     Cl   17  --   1.95012239E+02  1.87827128E+01  4.47856279E-01  7.75046822E+00
  34   34   34     Cl   17  --   1.98551539E+02  1.76101818E+01 -8.94308825E+00  7.76310028E+00
  35   35   35     Cl   17  --   1.95481799E+02  1.76937154E+01  8.07198233E+00  7.75344705E+00
  36   36   36     Cl   17  --   2.01976094E+02  1.75534227E+01 -2.96087913E+00  7.76343160E+00
  37   37   37     K    19  --   1.48976680E+02  1.77812476E+01  5.56767725E+00  8.11315523E+00
  38   38   38     K    19  --   1.50052677E+02  1.78922270E+01 -3.20194398E+00  8.11111251E+00
  39   39   39     K    19  --   1.48943567E+02  1.76849403E+01 -1.72439183E+00  8.11330490E+00
  40   40   40     K    19  --   1.50130164E+02  1.77373221E+01 -2.74561873E+00  8.11110072E+00
  41   41   41     V    23  --   7.45839217E+01  2.12323611E+01 -1.05299649E+00  1.15905269E+01
  42   42   42     V    23  --   7.44154890E+01  2.33630450E+01  2.27992164E+00  1.15925854E+01
  43   43   43     V    23  --   7.44767952E+01  2.10479082E+01 -1.61789712E+01  1.15943941E+01
  44   44   44     V    23  --   7.44842092E+01  2.11412131E+01  1.67532127E-02  1.15914433E+01
  45   45   45     V    23  --   7.45163411E+01  2.15670640E+01 -2.22288274E+01  1.15936585E+01
  46   46   46     V    23  --   7.44320026E+01  3.19314209E+01 -1.40749958E+02  1.15925098E+01
  47   47   47     V    23  --   7.44998409E+01  2.13785592E+01  1.78132080E+00  1.15938748E+01
  48   48   48     V    23  --   7.45265257E+01  3.02236931E+01 -2.24765518E+00  1.15951057E+01
  49   49   49     V    23  --   7.44698191E+01  2.11219999E+01 -1.25890367E+01  1.15912941E+01
  50   50   50     V    23  --   7.44804854E+01  2.11385868E+01  6.01936311E-02  1.15943533E+01
  51   51   51     V    23  --   7.45565721E+01  2.18255921E+01 -2.75953554E+01  1.15906209E+01
  52   52   52     V    23  --   7.45121786E+01  2.35883821E+01 -4.71019707E+01  1.15951500E+01
  53   53   53     Rb   37  --   1.87688510E+02  3.86747988E+01 -1.03137997E+01  8.11624646E+00
  54   54   54     Rb   37  --   1.87909678E+02  3.86041280E+01  8.47402086E+00  8.11577379E+00
  55   55   55     Rb   37  --   1.88111742E+02  3.72053176E+01  8.44985901E-01  8.11535407E+00
  56   56   56     Rb   37  --   1.87786338E+02  3.75828624E+01  4.45856936E+00  8.11586175E+00
  57   57   57     Tl   81  --   2.07745409E+02  7.84479187E+01 -2.80451284E+00  1.41996974E+01
  58   58   58     Tl   81  --   2.06544863E+02  8.01341383E+01 -1.81451626E+00  1.42019182E+01
  59   59   59     Tl   81  --   2.07629804E+02  1.01285206E+02 -2.35312034E+00  1.41997702E+01
  60   60   60     Tl   81  --   2.06618612E+02  7.55373501E+01 -3.23864893E-02  1.42018806E+01
------------------------------------------------------------------------------------------------
  Sum                            1.01099850E+04  1.47347604E+03 -4.48441007E-11  5.39999995E+02
```

critic2 took 23.1 s, reading the grids included, with 16 threads (Intel(R) Xeon(R) Processor @ 2.80GHz).

The basins hold 540.000 of the cell's 540 valence electrons, and fill 1498.15 of its 1498.15 Å³. An atom's charge is the valence count that the calculation gives it, less the electrons N in its basin. Its radius is that of a sphere of the basin's volume.

The moments are sums of VASP's spin density in soft-edged spheres round the atoms, as large as can be without overlapping (radii V 1.12 Å). They miss the spin between the spheres, so they can lie below VASP's projected moments.

| Site | Atoms | Fractional position | Valence | N | Charge (e) | Volume (Å³) | Radius (Å) | Moment in a sphere (μB) |
| --- | --- | --- | --- | --- | --- | --- | --- | --- |
| K1 | 1 | 0.666 0.908 0.001 | 9 | 8.113 | +0.887 | 22.08 | 1.74 | 0.00 |
| Rb1 | 1 | 0.998 0.833 0.332 | 9 | 8.116 | +0.884 | 27.81 | 1.88 | 0.00 |
| Rb2 | 1 | 0.333 0.082 0.332 | 9 | 8.116 | +0.884 | 27.85 | 1.88 | 0.00 |
| K2 | 1 | 0.667 0.503 0.662 | 9 | 8.111 | +0.889 | 22.24 | 1.74 | 0.00 |
| K3 | 1 | 0.335 0.159 0.002 | 9 | 8.113 | +0.887 | 22.07 | 1.74 | 0.00 |
| Rb3 | 1 | 0.998 0.333 0.332 | 9 | 8.115 | +0.885 | 27.88 | 1.88 | 0.00 |
| Rb4 | 1 | 0.333 0.584 0.332 | 9 | 8.116 | +0.884 | 27.83 | 1.88 | 0.00 |
| K4 | 1 | 0.995 0.754 0.663 | 9 | 8.111 | +0.889 | 22.25 | 1.74 | 0.00 |
| Tl1 | 1 | 0.667 0.003 0.663 | 15 | 14.200 | +0.800 | 30.78 | 1.94 | 0.00 |
| Tl2 | 1 | 0.334 0.662 0.002 | 15 | 14.202 | +0.798 | 30.61 | 1.94 | 0.00 |
| Tl3 | 1 | 0.994 0.251 0.661 | 15 | 14.200 | +0.800 | 30.77 | 1.94 | 0.00 |
| Tl4 | 1 | 0.668 0.413 0.003 | 15 | 14.202 | +0.798 | 30.62 | 1.94 | 0.00 |
| V1 | 1 | 0.336 0.084 0.674 | 13 | 11.591 | +1.409 | 11.05 | 1.38 | +2.48 |
| V2 | 1 | 0.665 0.972 0.332 | 13 | 11.593 | +1.407 | 11.03 | 1.38 | +2.48 |
| V3 | 1 | 0.997 0.077 0.995 | 13 | 11.594 | +1.406 | 11.04 | 1.38 | +2.48 |
| V4 | 1 | 0.997 0.327 0.994 | 13 | 11.591 | +1.409 | 11.04 | 1.38 | +2.48 |
| V5 | 1 | 0.337 0.833 0.672 | 13 | 11.594 | +1.406 | 11.04 | 1.38 | +2.48 |
| V6 | 1 | 0.667 0.722 0.333 | 13 | 11.592 | +1.408 | 11.03 | 1.38 | +2.48 |
| V7 | 1 | 0.336 0.583 0.671 | 13 | 11.594 | +1.406 | 11.04 | 1.38 | +2.48 |
| V8 | 1 | 0.666 0.472 0.333 | 13 | 11.595 | +1.405 | 11.04 | 1.38 | +2.48 |
| V9 | 1 | 0.996 0.577 0.994 | 13 | 11.591 | +1.409 | 11.04 | 1.38 | +2.48 |
| V10 | 1 | 0.997 0.827 0.995 | 13 | 11.594 | +1.406 | 11.04 | 1.38 | +2.48 |
| V11 | 1 | 0.336 0.334 0.673 | 13 | 11.591 | +1.409 | 11.05 | 1.38 | +2.48 |
| V12 | 1 | 0.665 0.222 0.332 | 13 | 11.595 | +1.405 | 11.04 | 1.38 | +2.48 |
| Cl1 | 1 | 0.173 0.958 0.675 | 7 | 7.763 | -0.763 | 29.57 | 1.92 | +0.01 |
| Cl2 | 1 | 0.336 0.882 0.508 | 7 | 7.757 | -0.757 | 29.15 | 1.91 | +0.01 |
| Cl3 | 1 | 0.501 0.034 0.836 | 7 | 7.753 | -0.753 | 29.15 | 1.91 | +0.01 |
| Cl4 | 1 | 0.664 0.770 0.167 | 7 | 7.753 | -0.753 | 28.51 | 1.90 | +0.01 |
| Cl5 | 1 | 0.830 0.924 0.497 | 7 | 7.750 | -0.750 | 28.42 | 1.89 | +0.01 |
| Cl6 | 1 | 0.502 0.847 0.333 | 7 | 7.748 | -0.748 | 28.17 | 1.89 | +0.01 |
| Cl7 | 1 | 0.665 0.173 0.496 | 7 | 7.751 | -0.751 | 28.46 | 1.89 | +0.01 |
| Cl8 | 1 | 0.503 0.020 0.166 | 7 | 7.760 | -0.760 | 29.19 | 1.91 | +0.01 |
| Cl9 | 1 | 0.829 0.096 0.331 | 7 | 7.757 | -0.757 | 29.03 | 1.91 | +0.01 |
| Cl10 | 1 | 0.500 0.209 0.675 | 7 | 7.745 | -0.745 | 28.26 | 1.89 | +0.01 |
| Cl11 | 1 | 0.335 0.284 0.837 | 7 | 7.746 | -0.746 | 28.61 | 1.90 | +0.01 |
| Cl12 | 1 | 0.172 0.131 0.509 | 7 | 7.755 | -0.755 | 29.20 | 1.91 | +0.01 |
| Cl13 | 1 | 0.159 0.451 0.991 | 7 | 7.746 | -0.746 | 28.30 | 1.89 | +0.01 |
| Cl14 | 1 | 0.998 0.029 0.160 | 7 | 7.765 | -0.765 | 29.89 | 1.93 | +0.01 |
| Cl15 | 1 | 0.832 0.376 0.831 | 7 | 7.745 | -0.745 | 28.30 | 1.89 | +0.01 |
| Cl16 | 1 | 0.832 0.201 0.992 | 7 | 7.747 | -0.747 | 28.33 | 1.89 | +0.01 |
| Cl17 | 1 | 0.000 0.126 0.833 | 7 | 7.744 | -0.744 | 28.30 | 1.89 | +0.01 |
| Cl18 | 1 | 0.161 0.779 0.159 | 7 | 7.756 | -0.756 | 28.98 | 1.91 | +0.01 |
| Cl19 | 1 | 0.173 0.459 0.674 | 7 | 7.746 | -0.746 | 28.32 | 1.89 | +0.01 |
| Cl20 | 1 | 0.336 0.381 0.508 | 7 | 7.764 | -0.764 | 30.04 | 1.93 | +0.01 |
| Cl21 | 1 | 0.500 0.535 0.835 | 7 | 7.742 | -0.742 | 28.31 | 1.89 | +0.01 |
| Cl22 | 1 | 0.662 0.271 0.167 | 7 | 7.755 | -0.755 | 28.94 | 1.90 | +0.01 |
| Cl23 | 1 | 0.829 0.423 0.497 | 7 | 7.759 | -0.759 | 29.15 | 1.91 | +0.01 |
| Cl24 | 1 | 0.502 0.348 0.334 | 7 | 7.766 | -0.766 | 29.81 | 1.92 | +0.01 |
| Cl25 | 1 | 0.668 0.674 0.498 | 7 | 7.760 | -0.760 | 29.15 | 1.91 | +0.01 |
| Cl26 | 1 | 0.504 0.521 0.169 | 7 | 7.746 | -0.746 | 28.22 | 1.89 | +0.01 |
| Cl27 | 1 | 0.832 0.599 0.336 | 7 | 7.758 | -0.758 | 28.98 | 1.91 | +0.01 |
| Cl28 | 1 | 0.501 0.708 0.673 | 7 | 7.764 | -0.764 | 29.58 | 1.92 | +0.01 |
| Cl29 | 1 | 0.335 0.784 0.835 | 7 | 7.750 | -0.750 | 28.92 | 1.90 | +0.01 |
| Cl30 | 1 | 0.171 0.631 0.507 | 7 | 7.764 | -0.764 | 29.95 | 1.93 | +0.01 |
| Cl31 | 1 | 0.160 0.951 0.992 | 7 | 7.763 | -0.763 | 29.45 | 1.92 | +0.01 |
| Cl32 | 1 | 0.998 0.529 0.159 | 7 | 7.756 | -0.756 | 29.04 | 1.91 | +0.01 |
| Cl33 | 1 | 0.833 0.877 0.833 | 7 | 7.750 | -0.750 | 28.90 | 1.90 | +0.01 |
| Cl34 | 1 | 0.831 0.701 0.991 | 7 | 7.763 | -0.763 | 29.42 | 1.92 | +0.01 |
| Cl35 | 1 | 0.998 0.627 0.831 | 7 | 7.753 | -0.753 | 28.97 | 1.91 | +0.01 |
| Cl36 | 1 | 0.161 0.279 0.159 | 7 | 7.763 | -0.763 | 29.93 | 1.93 | +0.01 |

For an error bar the charges were found again in r²SCAN+U with lighter settings: 500 eV, a 1×1×1 mesh, a grid of 144×150×160 points and no rVV10.

```
* Integrated atomic properties
# Integrable properties 1 to 4
# Id   cp   ncp   Name  Z   mult     Volume            Pop             Lap          electrons
  1    1    1      Cl   17  --   1.99396736E+02  1.81878794E+01 -6.87278793E-02  7.76426117E+00
  2    2    2      Cl   17  --   1.96808956E+02  1.77209924E+01 -1.26411063E+00  7.75918106E+00
  3    3    3      Cl   17  --   1.96743059E+02  1.87491188E+01 -9.60170886E+00  7.75471267E+00
  4    4    4      Cl   17  --   1.92435634E+02  1.73009353E+01  3.83946525E-01  7.75465777E+00
  5    5    5      Cl   17  --   1.91743239E+02  1.73278616E+01 -8.92011003E+00  7.75182257E+00
  6    6    6      Cl   17  --   1.89988713E+02  1.80301039E+01 -3.05736114E-01  7.74962407E+00
  7    7    7      Cl   17  --   1.92085822E+02  1.73873691E+01  2.04416520E+01  7.75270345E+00
  8    8    8      Cl   17  --   1.96969075E+02  1.73663163E+01  7.17985908E+00  7.76118910E+00
  9    9    9      Cl   17  --   1.95717103E+02  1.70841098E+01  1.72674508E+00  7.75758104E+00
  10   10   10     Cl   17  --   1.90609894E+02  1.76441081E+01  1.38353868E+00  7.74710566E+00
  11   11   11     Cl   17  --   1.93177808E+02  1.73366400E+01 -1.64214739E+00  7.74932684E+00
  12   12   12     Cl   17  --   1.97020156E+02  1.73810832E+01  1.35514192E+01  7.75701426E+00
  13   13   13     Cl   17  --   1.90825370E+02  1.78842067E+01  8.83594367E+00  7.74724519E+00
  14   14   14     Cl   17  --   2.01778843E+02  1.72416706E+01 -6.28323080E+00  7.76615591E+00
  15   15   15     Cl   17  --   1.91029003E+02  1.72593264E+01  1.06560212E+01  7.74724372E+00
  16   16   16     Cl   17  --   1.91046373E+02  1.83649389E+01  2.58938648E-01  7.74766591E+00
  17   17   17     Cl   17  --   1.91072379E+02  1.88443116E+01  4.96973271E+00  7.74626038E+00
  18   18   18     Cl   17  --   1.95506015E+02  1.73766109E+01  3.71533378E+00  7.75742455E+00
  19   19   19     Cl   17  --   1.91003615E+02  1.99749582E+01 -7.24966338E+00  7.74738513E+00
  20   20   20     Cl   17  --   2.02763695E+02  1.78505334E+01  2.30876563E+00  7.76591724E+00
  21   21   21     Cl   17  --   1.91027958E+02  1.73440806E+01 -3.99330300E+00  7.74392342E+00
  22   22   22     Cl   17  --   1.95365173E+02  1.71949555E+01  1.13812636E+00  7.75687234E+00
  23   23   23     Cl   17  --   1.96700750E+02  1.72377567E+01 -6.87568088E-01  7.76010657E+00
  24   24   24     Cl   17  --   2.00939309E+02  1.80162076E+01 -2.29875782E-01  7.76611281E+00
  25   25   25     Cl   17  --   1.96760726E+02  1.74408254E+01  2.46197595E+00  7.76197944E+00
  26   26   26     Cl   17  --   1.90406164E+02  1.73772643E+01  5.33662342E+00  7.74751827E+00
  27   27   27     Cl   17  --   1.95432852E+02  1.90236228E+01  2.11637151E+00  7.75903759E+00
  28   28   28     Cl   17  --   1.99456174E+02  1.75629864E+01  2.24799618E-01  7.76439760E+00
  29   29   29     Cl   17  --   1.95289602E+02  1.72381745E+01  2.19580645E+00  7.75238090E+00
  30   30   30     Cl   17  --   2.02052307E+02  1.71877701E+01  4.51226154E+00  7.76491955E+00
  31   31   31     Cl   17  --   1.98587040E+02  1.79551214E+01  2.55138962E+00  7.76364977E+00
  32   32   32     Cl   17  --   1.96027427E+02  1.72234822E+01 -2.49888379E+00  7.75798660E+00
  33   33   33     Cl   17  --   1.94962947E+02  1.73511932E+01  5.26637873E+00  7.75176974E+00
  34   34   34     Cl   17  --   1.98406970E+02  1.73279147E+01 -2.54688475E+00  7.76371715E+00
  35   35   35     Cl   17  --   1.95567631E+02  1.85620444E+01  1.19657332E+01  7.75541970E+00
  36   36   36     Cl   17  --   2.01901101E+02  1.74076461E+01 -5.41882166E+00  7.76415019E+00
  37   37   37     K    19  --   1.49138227E+02  1.93937850E+01 -2.94906210E+00  8.11057039E+00
  38   38   38     K    19  --   1.50205132E+02  1.76833281E+01  1.20811237E+00  8.10875867E+00
  39   39   39     K    19  --   1.49120060E+02  1.77276307E+01  1.62636383E+00  8.11099592E+00
  40   40   40     K    19  --   1.50269759E+02  1.98454644E+01 -1.47536979E+00  8.10848433E+00
  41   41   41     V    23  --   7.45661485E+01  2.04596132E+01 -4.03527877E+00  1.15881767E+01
  42   42   42     V    23  --   7.44014221E+01  2.15022772E+01 -6.70732951E+00  1.15902255E+01
  43   43   43     V    23  --   7.44698771E+01  2.04138002E+01 -3.52709722E+00  1.15922685E+01
  44   44   44     V    23  --   7.44652259E+01  2.09716736E+01  9.71493547E-01  1.15890609E+01
  45   45   45     V    23  --   7.45125896E+01  2.08451035E+01 -5.94661047E+00  1.15915210E+01
  46   46   46     V    23  --   7.44246732E+01  2.16961931E+01  1.28893735E+00  1.15904013E+01
  47   47   47     V    23  --   7.44892446E+01  2.07496738E+01 -2.27695170E+00  1.15915367E+01
  48   48   48     V    23  --   7.45203757E+01  2.10096551E+01 -5.91293940E+00  1.15928290E+01
  49   49   49     V    23  --   7.44572680E+01  2.03305892E+01 -8.56386517E+00  1.15891680E+01
  50   50   50     V    23  --   7.44654917E+01  2.09295047E+01  2.27556483E-01  1.15919974E+01
  51   51   51     V    23  --   7.45482725E+01  2.07001260E+01 -3.58479914E+00  1.15885848E+01
  52   52   52     V    23  --   7.45103679E+01  2.20978709E+01  4.55095799E-01  1.15931614E+01
  53   53   53     Rb   37  --   1.87841844E+02  3.59087740E+01  8.78048711E+00  8.11462864E+00
  54   54   54     Rb   37  --   1.88037629E+02  3.75853554E+01 -5.06077858E+00  8.11365401E+00
  55   55   55     Rb   37  --   1.88249109E+02  3.53996787E+01  7.00917137E+00  8.11299212E+00
  56   56   56     Rb   37  --   1.87927326E+02  3.46224376E+01 -8.51680510E+00  8.11390813E+00
  57   57   57     Tl   81  --   2.07806206E+02  8.05156709E+01  6.34663820E+00  1.41985287E+01
  58   58   58     Tl   81  --   2.06596675E+02  8.18802963E+01 -6.83933415E+00  1.42005937E+01
  59   59   59     Tl   81  --   2.07692332E+02  7.74872542E+01 -1.14046745E+01  1.41988145E+01
  60   60   60     Tl   81  --   2.06664092E+02  7.56364928E+01 -1.35835509E+01  1.42007185E+01
------------------------------------------------------------------------------------------------
  Sum                            1.01099850E+04  1.42315637E+03 -3.54454244E-11  5.39999998E+02
```

critic2 took 15.6 s, reading the grids included, with 16 threads (Intel(R) Xeon(R) Processor @ 2.80GHz).

Then they were found with those settings in the hybrid HSE06, with no U.

```
       N       E                     dE             d eps       ncg     rms          rms(c)
DAV:   1    -0.392359592764E+03   -0.39236E+03   -0.79717E+00  1824   0.135E+01    0.673E+00
DAV:   2    -0.392460674180E+03   -0.10108E+00   -0.73316E-01  2656   0.434E+00    0.100E+01
DAV:   3    -0.392462211789E+03   -0.15376E-02   -0.86036E-02  2528   0.152E+00    0.804E+00
DAV:   4    -0.392460913085E+03    0.12987E-02   -0.20680E-02  1632   0.621E-01    0.672E+00
DAV:   5    -0.392460000579E+03    0.91251E-03   -0.10923E-02  1504   0.416E-01    0.517E+00
DAV:   6    -0.392459318375E+03    0.68220E-03   -0.43728E-03  1200   0.357E-01    0.414E+00
DAV:   7    -0.392458940909E+03    0.37747E-03   -0.31573E-03  1200   0.339E-01    0.316E+00
DAV:   8    -0.392458775571E+03    0.16534E-03   -0.23913E-03  1104   0.348E-01    0.244E+00
DAV:   9    -0.392458762509E+03    0.13062E-04   -0.20082E-03  1104   0.331E-01    0.185E+00
DAV:  10    -0.392458831548E+03   -0.69038E-04   -0.17901E-03  1104   0.326E-01    0.141E+00
DAV:  11    -0.392458929996E+03   -0.98448E-04   -0.14491E-03  1056   0.302E-01    0.106E+00
DAV:  12    -0.392459038303E+03   -0.10831E-03   -0.12584E-03   960   0.287E-01    0.791E-01
DAV:  13    -0.392459140560E+03   -0.10226E-03   -0.10456E-03   864   0.261E-01    0.592E-01
DAV:  14    -0.392459229414E+03   -0.88854E-04   -0.86564E-04   864   0.241E-01
   1 F= -.39245923E+03 E0= -.39245923E+03  d E =-.765295E-26  mag=    36.0000
```

```
* Integrated atomic properties
# Integrable properties 1 to 4
# Id   cp   ncp   Name  Z   mult     Volume            Pop             Lap          electrons
  1    1    1      Cl   17  --   1.99125875E+02  1.81871390E+01 -2.94256213E-01  7.76351822E+00
  2    2    2      Cl   17  --   1.96616873E+02  1.77221310E+01 -2.80021571E-01  7.75969906E+00
  3    3    3      Cl   17  --   1.96534898E+02  1.87501470E+01 -7.06633192E+00  7.75533872E+00
  4    4    4      Cl   17  --   1.92290096E+02  1.73029116E+01  6.50840646E-01  7.75613605E+00
  5    5    5      Cl   17  --   1.91626612E+02  1.73306471E+01 -7.31221658E+00  7.75385630E+00
  6    6    6      Cl   17  --   1.89909350E+02  1.80340007E+01  1.01932291E+00  7.75261275E+00
  7    7    7      Cl   17  --   1.91986461E+02  1.73903127E+01  2.09820730E+01  7.75499501E+00
  8    8    8      Cl   17  --   1.96741208E+02  1.73655812E+01  7.53346271E+00  7.76154952E+00
  9    9    9      Cl   17  --   1.95547597E+02  1.70854279E+01  1.65707945E+00  7.75935928E+00
  10   10   10     Cl   17  --   1.90523690E+02  1.76482283E+01  1.23254021E+00  7.74949234E+00
  11   11   11     Cl   17  --   1.93051035E+02  1.73402046E+01 -1.51121479E+00  7.75098612E+00
  12   12   12     Cl   17  --   1.96817548E+02  1.73822185E+01  1.29634104E+01  7.75758555E+00
  13   13   13     Cl   17  --   1.90743254E+02  1.78881437E+01  8.81531734E+00  7.74986613E+00
  14   14   14     Cl   17  --   2.01529199E+02  1.72402621E+01 -6.54734505E+00  7.76630609E+00
  15   15   15     Cl   17  --   1.90921352E+02  1.72631288E+01  1.09482978E+01  7.74950229E+00
  16   16   16     Cl   17  --   1.90982318E+02  1.83686098E+01  4.37784259E-01  7.75072911E+00
  17   17   17     Cl   17  --   1.91008061E+02  1.88482251E+01  4.46550200E+00  7.74942840E+00
  18   18   18     Cl   17  --   1.95319771E+02  1.73777353E+01  2.73309544E+00  7.75838272E+00
  19   19   19     Cl   17  --   1.90930579E+02  1.99787315E+01 -7.04522718E+00  7.75018945E+00
  20   20   20     Cl   17  --   2.02493297E+02  1.78490756E+01  2.56841105E+00  7.76562593E+00
  21   21   21     Cl   17  --   1.90949868E+02  1.73479836E+01 -3.92692532E+00  7.74669981E+00
  22   22   22     Cl   17  --   1.95211060E+02  1.71960011E+01  1.54563150E+00  7.75829743E+00
  23   23   23     Cl   17  --   1.96499881E+02  1.72378393E+01 -8.82340227E-01  7.76084266E+00
  24   24   24     Cl   17  --   2.00684644E+02  1.80147308E+01 -1.33816704E-01  7.76660711E+00
  25   25   25     Cl   17  --   1.96554967E+02  1.74408345E+01  3.09318989E+00  7.76257676E+00
  26   26   26     Cl   17  --   1.90323134E+02  1.73807618E+01  5.75838854E+00  7.75004193E+00
  27   27   27     Cl   17  --   1.95250956E+02  1.90247653E+01  2.18050176E+00  7.76038704E+00
  28   28   28     Cl   17  --   1.99204496E+02  1.75619221E+01  1.08648302E-01  7.76419473E+00
  29   29   29     Cl   17  --   1.95148392E+02  1.72396548E+01  2.70009420E+00  7.75417557E+00
  30   30   30     Cl   17  --   2.01778401E+02  1.71863081E+01  4.48314977E+00  7.76449112E+00
  31   31   31     Cl   17  --   1.98357239E+02  1.79541231E+01  2.60800645E+00  7.76397351E+00
  32   32   32     Cl   17  --   1.95849274E+02  1.72247233E+01 -3.05128222E+00  7.75906028E+00
  33   33   33     Cl   17  --   1.94814945E+02  1.73525713E+01  4.89671563E+00  7.75382119E+00
  34   34   34     Cl   17  --   1.98159717E+02  1.73272813E+01 -2.38225996E+00  7.76351163E+00
  35   35   35     Cl   17  --   1.95387002E+02  1.85633438E+01  1.18546466E+01  7.75668352E+00
  36   36   36     Cl   17  --   2.01637034E+02  1.74061147E+01 -5.29048517E+00  7.76425921E+00
  37   37   37     K    19  --   1.49633544E+02  1.93927973E+01 -2.52688247E+00  8.11099623E+00
  38   38   38     K    19  --   1.50704205E+02  1.76822790E+01  1.32562971E+00  8.10892649E+00
  39   39   39     K    19  --   1.49606171E+02  1.77265397E+01  1.52991973E+00  8.11115768E+00
  40   40   40     K    19  --   1.50775990E+02  1.98445661E+01 -1.67487889E+00  8.10882205E+00
  41   41   41     V    23  --   7.49938324E+01  2.04642254E+01 -3.82924488E+00  1.15920369E+01
  42   42   42     V    23  --   7.48290963E+01  2.15063339E+01 -7.36421779E+00  1.15941824E+01
  43   43   43     V    23  --   7.49049878E+01  2.04179267E+01 -4.13424390E+00  1.15961976E+01
  44   44   44     V    23  --   7.48900097E+01  2.09758241E+01  9.75330693E-01  1.15929833E+01
  45   45   45     V    23  --   7.49522773E+01  2.08497558E+01 -6.39434873E+00  1.15954685E+01
  46   46   46     V    23  --   7.48484854E+01  2.17003370E+01  1.61551837E-01  1.15943105E+01
  47   47   47     V    23  --   7.49268198E+01  2.07542842E+01 -2.51084827E+00  1.15955669E+01
  48   48   48     V    23  --   7.49541548E+01  2.10135949E+01 -5.91516367E+00  1.15966084E+01
  49   49   49     V    23  --   7.48843338E+01  2.03348046E+01 -8.91735108E+00  1.15930300E+01
  50   50   50     V    23  --   7.49058195E+01  2.09336942E+01  1.96163234E-01  1.15958931E+01
  51   51   51     V    23  --   7.49719259E+01  2.07044821E+01 -3.82226743E+00  1.15924244E+01
  52   52   52     V    23  --   7.49452674E+01  2.21016750E+01 -7.52931136E-01  1.15968877E+01
  53   53   53     Rb   37  --   1.88227193E+02  3.59076987E+01  9.11301837E+00  8.11417155E+00
  54   54   54     Rb   37  --   1.88445628E+02  3.75841831E+01 -6.45052070E+00  8.11375174E+00
  55   55   55     Rb   37  --   1.88664914E+02  3.53984090E+01  7.19530340E+00  8.11329420E+00
  56   56   56     Rb   37  --   1.88326252E+02  3.46213049E+01 -8.73603204E+00  8.11379102E+00
  57   57   57     Tl   81  --   2.07143156E+02  8.04930867E+01  2.12670237E+00  1.41750801E+01
  58   58   58     Tl   81  --   2.05931965E+02  8.18577811E+01 -5.82058412E+00  1.41773188E+01
  59   59   59     Tl   81  --   2.07019636E+02  7.74647196E+01 -1.00282776E+01  1.41751763E+01
  60   60   60     Tl   81  --   2.05989214E+02  7.56140772E+01 -1.32582135E+01  1.41771397E+01
------------------------------------------------------------------------------------------------
  Sum                            1.01099850E+04  1.42315620E+03 -5.44666534E-11  5.39999998E+02
```

The error bar is the root of the sum of the squares of the two changes in each element's mean. It covers the settings and the choice between these two functionals, and not the choice of how to divide space.

| Element | First run (e) | Lighter settings (e) | HSE06 (e) | ± |
| --- | --- | --- | --- | --- |
| Rb | +0.884 | +0.886 | +0.886 | 0.002 |
| K | +0.888 | +0.890 | +0.890 | 0.002 |
| Tl | +0.799 | +0.800 | +0.824 | 0.024 |
| V | +1.407 | +1.409 | +1.405 | 0.004 |
| Cl | -0.755 | -0.756 | -0.757 | 0.002 |

Hirshfeld's rule divides space otherwise. It shares the density at each point among the atoms in proportion to their free, neutral densities, and usually gives smaller charges. Here it was applied to the smooth valence density of the first run.

```
* Integrated atomic properties
# Integrable properties 1 to 4
# Id   cp   ncp   Name  Z   mult     Volume            Pop             Lap          electrons
  1    1    1      Cl   17  --   1.50577451E+02  1.68635388E+01 -1.29783444E+00  7.12595033E+00
  2    2    2      Cl   17  --   1.48940881E+02  1.68618588E+01 -1.30351540E+00  7.12407315E+00
  3    3    3      Cl   17  --   1.49755140E+02  1.69457838E+01 -1.26742452E+00  7.12857095E+00
  4    4    4      Cl   17  --   1.47337362E+02  1.67373973E+01 -1.26506229E+00  7.12699585E+00
  5    5    5      Cl   17  --   1.46834586E+02  1.69465556E+01 -1.27654610E+00  7.12573536E+00
  6    6    6      Cl   17  --   1.45801230E+02  1.66775174E+01 -1.26911102E+00  7.12194586E+00
  7    7    7      Cl   17  --   1.46953802E+02  1.70761697E+01 -1.27756586E+00  7.12594509E+00
  8    8    8      Cl   17  --   1.49214655E+02  1.67544058E+01 -1.29829349E+00  7.12367915E+00
  9    9    9      Cl   17  --   1.47991891E+02  1.69522077E+01 -1.30670679E+00  7.11866116E+00
  10   10   10     Cl   17  --   1.46025972E+02  1.70017944E+01 -1.26397732E+00  7.12417991E+00
  11   11   11     Cl   17  --   1.48589101E+02  1.68565254E+01 -1.23414314E+00  7.13402252E+00
  12   12   12     Cl   17  --   1.49183784E+02  1.73053595E+01 -1.30983941E+00  7.12447509E+00
  13   13   13     Cl   17  --   1.46081762E+02  1.69306213E+01 -1.26385313E+00  7.12449047E+00
  14   14   14     Cl   17  --   1.50596365E+02  1.68872355E+01 -1.33355970E+00  7.11958714E+00
  15   15   15     Cl   17  --   1.47264421E+02  1.71232392E+01 -1.24244450E+00  7.13254365E+00
  16   16   16     Cl   17  --   1.46059097E+02  1.68815088E+01 -1.26497709E+00  7.12349207E+00
  17   17   17     Cl   17  --   1.45769659E+02  1.77536087E+01 -1.28345762E+00  7.12134512E+00
  18   18   18     Cl   17  --   1.48350559E+02  1.69874345E+01 -1.30520394E+00  7.12313874E+00
  19   19   19     Cl   17  --   1.46094464E+02  1.68325494E+01 -1.26586918E+00  7.12327257E+00
  20   20   20     Cl   17  --   1.51181017E+02  1.68196329E+01 -1.32888886E+00  7.12106358E+00
  21   21   21     Cl   17  --   1.45943372E+02  1.72412361E+01 -1.27151109E+00  7.12026269E+00
  22   22   22     Cl   17  --   1.47823995E+02  1.72356837E+01 -1.30052199E+00  7.12112329E+00
  23   23   23     Cl   17  --   1.48922536E+02  1.70175636E+01 -1.30001225E+00  7.12382053E+00
  24   24   24     Cl   17  --   1.50032344E+02  1.67150148E+01 -1.32637684E+00  7.11619255E+00
  25   25   25     Cl   17  --   1.48786282E+02  1.67505388E+01 -1.29525276E+00  7.12358591E+00
  26   26   26     Cl   17  --   1.45886019E+02  1.68593331E+01 -1.26209491E+00  7.12441008E+00
  27   27   27     Cl   17  --   1.47992954E+02  1.70135456E+01 -1.30359057E+00  7.12009260E+00
  28   28   28     Cl   17  --   1.50432633E+02  1.71752070E+01 -1.30833551E+00  7.12478437E+00
  29   29   29     Cl   17  --   1.47402226E+02  1.75596359E+01 -1.30950859E+00  7.11529510E+00
  30   30   30     Cl   17  --   1.50934671E+02  1.68402620E+01 -1.32907298E+00  7.12036621E+00
  31   31   31     Cl   17  --   1.49977355E+02  1.68500068E+01 -1.30195905E+00  7.12415765E+00
  32   32   32     Cl   17  --   1.48502613E+02  1.68342330E+01 -1.30346783E+00  7.12343008E+00
  33   33   33     Cl   17  --   1.47232064E+02  1.81415504E+01 -1.31957651E+00  7.11662734E+00
  34   34   34     Cl   17  --   1.50020465E+02  1.69646485E+01 -1.30001784E+00  7.12540164E+00
  35   35   35     Cl   17  --   1.48773664E+02  1.70605903E+01 -1.27223044E+00  7.12777714E+00
  36   36   36     Cl   17  --   1.50795756E+02  1.69022280E+01 -1.33117031E+00  7.12006693E+00
  37   37   37     K    19  --   2.29756982E+02  1.84442518E+01  1.71252125E+00  8.76898463E+00
  38   38   38     K    19  --   2.30913252E+02  1.85545723E+01  1.71248838E+00  8.76635986E+00
  39   39   39     K    19  --   2.29993334E+02  1.83482961E+01  1.71114158E+00  8.76951480E+00
  40   40   40     K    19  --   2.31168339E+02  1.83990509E+01  1.71295290E+00  8.76572289E+00
  41   41   41     V    23  --   1.48539760E+02  2.25750211E+01  2.39296199E+00  1.29150582E+01
  42   42   42     V    23  --   1.46489447E+02  2.47068569E+01  2.37790306E+00  1.29181538E+01
  43   43   43     V    23  --   1.49086690E+02  2.23826782E+01  2.37413305E+00  1.29110443E+01
  44   44   44     V    23  --   1.47667081E+02  2.24863357E+01  2.40129437E+00  1.29180656E+01
  45   45   45     V    23  --   1.49637787E+02  2.28997770E+01  2.36157341E+00  1.29085683E+01
  46   46   46     V    23  --   1.46486667E+02  3.32756350E+01  2.35236592E+00  1.29184250E+01
  47   47   47     V    23  --   1.49376075E+02  2.27133592E+01  2.36944481E+00  1.29105808E+01
  48   48   48     V    23  --   1.48285371E+02  3.15579278E+01  2.33026010E+00  1.29114182E+01
  49   49   49     V    23  --   1.47864376E+02  2.24653069E+01  2.39256465E+00  1.29163492E+01
  50   50   50     V    23  --   1.49259276E+02  2.24714456E+01  2.36196981E+00  1.29093372E+01
  51   51   51     V    23  --   1.48177467E+02  2.31706355E+01  2.40062176E+00  1.29172293E+01
  52   52   52     V    23  --   1.48306372E+02  2.49222127E+01  2.34946573E+00  1.29111255E+01
  53   53   53     Rb   37  --   2.63015049E+02  3.93223847E+01  1.73323205E+00  8.75781128E+00
  54   54   54     Rb   37  --   2.63518094E+02  3.92518360E+01  1.73348427E+00  8.75735847E+00
  55   55   55     Rb   37  --   2.64296418E+02  3.78533919E+01  1.73592629E+00  8.75719207E+00
  56   56   56     Rb   37  --   2.63587984E+02  3.82309170E+01  1.73526007E+00  8.75776683E+00
  57   57   57     Tl   81  --   2.54748132E+02  7.88669940E+01  1.05538870E+00  1.46204325E+01
  58   58   58     Tl   81  --   2.53466629E+02  8.05563421E+01  1.06083616E+00  1.46258638E+01
  59   59   59     Tl   81  --   2.54643401E+02  1.01704734E+02  1.06394820E+00  1.46209550E+01
  60   60   60     Tl   81  --   2.53638831E+02  7.59598586E+01  1.06123481E+00  1.46261158E+01
------------------------------------------------------------------------------------------------
  Sum                            1.01099850E+04  1.47347604E+03  4.44228054E-09  5.39999995E+02
```

critic2 took 56.4 s, reading the grids included, with 16 threads (Intel(R) Xeon(R) Processor @ 2.80GHz).

| Element | Valence | Mean N | Hirshfeld charge (e) | Bader charge (e) |
| --- | --- | --- | --- | --- |
| Rb | 9 | 8.758 | +0.242 | +0.884 |
| K | 9 | 8.768 | +0.232 | +0.888 |
| Tl | 15 | 14.623 | +0.377 | +0.799 |
| V | 13 | 12.914 | +0.086 | +1.407 |
| Cl | 7 | 7.123 | -0.123 | -0.755 |

The nominal charges are oxidation states that were assumed with the composition, and not calculated, so they need not be this structure's. Against them the mean Bader charges are Rb +0.88 for +1 (88%), K +0.89 for +1 (89%), Tl +0.80 for +1 (80%), V +1.41 for +2 (70%) and Cl -0.75 for -1 (75%).

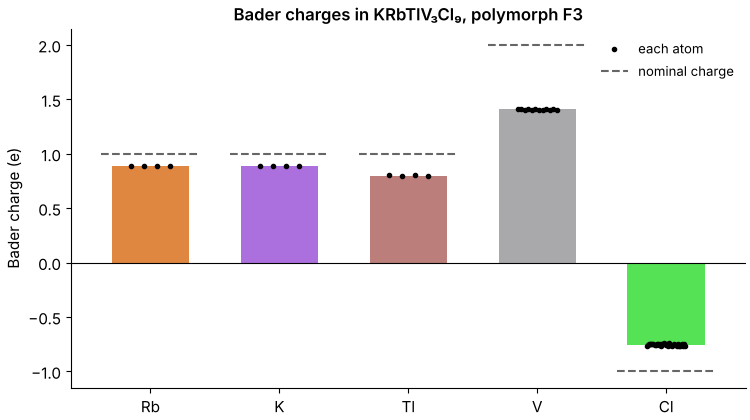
Ordering F3-88 (P1). The Bader charge of each atom (dots) and each element's mean (bars), with the assumed nominal charges (dashed).

Neighbours are pairs with no third atom in the sphere that they span, and within 1.2 times either atom's nearest distance, with each distance scaled by the two covalent radii. A contact with under a fifth of the density of the densest one between the same elements is left out, as is one whose line dips twice. Along each pair's straight line the density of all electrons was interpolated, and its least value found. That lies close to the bond critical point of an unbent bond. It is low where closed shells touch, and higher where electrons are shared. Its place divides the distance into two radii.

| Pair | Distance (Å) | In the cell | Least density (e/Å³) | First radius (Å) | Second radius (Å) |
| --- | --- | --- | --- | --- | --- |
| V10–Cl35 | 2.469 | 1 | 0.299 | 1.09 | 1.38 |
| V9–Cl15 | 2.470 | 1 | 0.298 | 1.09 | 1.38 |
| V1–Cl11 | 2.471 | 1 | 0.298 | 1.09 | 1.38 |
| V3–Cl33 | 2.471 | 1 | 0.297 | 1.09 | 1.38 |
| V5–Cl3 | 2.471 | 1 | 0.298 | 1.09 | 1.38 |
| V4–Cl17 | 2.472 | 1 | 0.297 | 1.09 | 1.38 |
| V6–Cl26 | 2.472 | 1 | 0.296 | 1.09 | 1.38 |
| V11–Cl19 | 2.472 | 1 | 0.296 | 1.09 | 1.38 |
| V2–Cl4 | 2.473 | 1 | 0.295 | 1.09 | 1.38 |
| V7–Cl29 | 2.473 | 1 | 0.296 | 1.09 | 1.38 |
| V1–Cl10 | 2.474 | 1 | 0.295 | 1.09 | 1.39 |
| V3–Cl31 | 2.474 | 1 | 0.295 | 1.09 | 1.39 |
| V4–Cl16 | 2.474 | 1 | 0.295 | 1.09 | 1.39 |
| V7–Cl28 | 2.474 | 1 | 0.295 | 1.09 | 1.39 |
| V8–Cl22 | 2.474 | 1 | 0.295 | 1.09 | 1.39 |
| V9–Cl13 | 2.474 | 1 | 0.295 | 1.09 | 1.39 |
| V11–Cl21 | 2.474 | 1 | 0.296 | 1.09 | 1.39 |
| V5–Cl1 | 2.475 | 1 | 0.294 | 1.09 | 1.39 |
| V12–Cl8 | 2.475 | 1 | 0.294 | 1.09 | 1.39 |
| V10–Cl34 | 2.476 | 1 | 0.294 | 1.09 | 1.39 |
| V5–Cl29 | 2.478 | 1 | 0.288 | 1.09 | 1.39 |
| V5–Cl2 | 2.478 | 1 | 0.291 | 1.09 | 1.39 |
| V7–Cl21 | 2.478 | 1 | 0.288 | 1.09 | 1.39 |
| V2–Cl7 | 2.479 | 1 | 0.290 | 1.09 | 1.39 |
| V6–Cl5 | 2.479 | 1 | 0.290 | 1.09 | 1.39 |
| V7–Cl30 | 2.479 | 1 | 0.291 | 1.09 | 1.39 |
| V8–Cl25 | 2.479 | 1 | 0.291 | 1.09 | 1.39 |
| V12–Cl23 | 2.479 | 1 | 0.290 | 1.09 | 1.39 |
| V10–Cl18 | 2.480 | 1 | 0.289 | 1.09 | 1.39 |
| V10–Cl33 | 2.480 | 1 | 0.286 | 1.09 | 1.39 |
| V2–Cl6 | 2.481 | 1 | 0.289 | 1.09 | 1.39 |
| V6–Cl27 | 2.481 | 1 | 0.289 | 1.09 | 1.39 |
| V12–Cl7 | 2.481 | 1 | 0.288 | 1.09 | 1.39 |
| V1–Cl12 | 2.482 | 1 | 0.289 | 1.09 | 1.39 |
| V3–Cl16 | 2.482 | 1 | 0.286 | 1.09 | 1.39 |
| V3–Cl14 | 2.482 | 1 | 0.289 | 1.09 | 1.39 |
| V3–Cl17 | 2.482 | 1 | 0.286 | 1.09 | 1.39 |
| V4–Cl13 | 2.482 | 1 | 0.286 | 1.09 | 1.39 |
| V8–Cl23 | 2.482 | 1 | 0.288 | 1.09 | 1.39 |
| V12–Cl9 | 2.482 | 1 | 0.288 | 1.09 | 1.39 |
| V2–Cl9 | 2.483 | 1 | 0.287 | 1.09 | 1.39 |
| V8–Cl24 | 2.483 | 1 | 0.288 | 1.09 | 1.39 |
| V8–Cl26 | 2.483 | 1 | 0.286 | 1.09 | 1.39 |
| V9–Cl32 | 2.483 | 1 | 0.288 | 1.09 | 1.39 |
| V11–Cl20 | 2.483 | 1 | 0.289 | 1.09 | 1.39 |
| V12–Cl22 | 2.483 | 1 | 0.286 | 1.09 | 1.39 |
| V4–Cl36 | 2.484 | 1 | 0.288 | 1.09 | 1.39 |
| V6–Cl6 | 2.484 | 1 | 0.286 | 1.09 | 1.39 |
| V11–Cl10 | 2.484 | 1 | 0.284 | 1.09 | 1.39 |
| V2–Cl5 | 2.485 | 1 | 0.286 | 1.09 | 1.39 |
| V6–Cl25 | 2.485 | 1 | 0.286 | 1.09 | 1.39 |
| V9–Cl34 | 2.485 | 1 | 0.284 | 1.09 | 1.39 |
| V12–Cl24 | 2.485 | 1 | 0.285 | 1.09 | 1.39 |
| V3–Cl36 | 2.486 | 1 | 0.284 | 1.09 | 1.39 |
| V4–Cl32 | 2.486 | 1 | 0.284 | 1.09 | 1.39 |
| V7–Cl19 | 2.486 | 1 | 0.283 | 1.09 | 1.39 |
| V8–Cl27 | 2.486 | 1 | 0.284 | 1.09 | 1.39 |
| V9–Cl35 | 2.486 | 1 | 0.283 | 1.09 | 1.39 |
| V9–Cl18 | 2.486 | 1 | 0.283 | 1.09 | 1.39 |
| V10–Cl31 | 2.486 | 1 | 0.283 | 1.09 | 1.39 |
| V10–Cl14 | 2.486 | 1 | 0.284 | 1.09 | 1.39 |
| V1–Cl3 | 2.487 | 1 | 0.282 | 1.09 | 1.39 |
| V7–Cl20 | 2.487 | 1 | 0.283 | 1.09 | 1.39 |
| V1–Cl1 | 2.488 | 1 | 0.281 | 1.09 | 1.39 |
| V2–Cl8 | 2.488 | 1 | 0.283 | 1.09 | 1.39 |
| V4–Cl15 | 2.488 | 1 | 0.282 | 1.09 | 1.39 |
| V5–Cl30 | 2.488 | 1 | 0.282 | 1.09 | 1.39 |
| V6–Cl4 | 2.488 | 1 | 0.282 | 1.09 | 1.39 |
| V11–Cl11 | 2.488 | 1 | 0.281 | 1.09 | 1.39 |
| V11–Cl12 | 2.488 | 1 | 0.282 | 1.09 | 1.39 |
| V1–Cl2 | 2.489 | 1 | 0.281 | 1.10 | 1.39 |
| V5–Cl28 | 2.490 | 1 | 0.280 | 1.10 | 1.39 |
| V1–V5 | 3.090 | 1 | 0.127 | 1.54 | 1.54 |
| V5–V7 | 3.091 | 1 | 0.127 | 1.55 | 1.55 |
| V10–V9 | 3.091 | 1 | 0.127 | 1.55 | 1.55 |
| V10–V3 | 3.092 | 1 | 0.127 | 1.55 | 1.55 |
| V12–V2 | 3.093 | 1 | 0.127 | 1.55 | 1.55 |
| V2–V6 | 3.095 | 1 | 0.126 | 1.55 | 1.55 |
| V12–V8 | 3.095 | 1 | 0.126 | 1.55 | 1.55 |
| V6–V8 | 3.096 | 1 | 0.126 | 1.55 | 1.55 |
| V4–V9 | 3.097 | 1 | 0.126 | 1.55 | 1.55 |
| V1–V11 | 3.098 | 1 | 0.126 | 1.55 | 1.55 |
| V3–V4 | 3.098 | 1 | 0.126 | 1.55 | 1.55 |
| V11–V7 | 3.099 | 1 | 0.126 | 1.55 | 1.55 |
| Tl4–Cl21 | 3.175 | 1 | 0.116 | 1.59 | 1.59 |
| Tl2–Cl29 | 3.177 | 1 | 0.116 | 1.59 | 1.59 |
| Tl3–Cl17 | 3.217 | 1 | 0.107 | 1.61 | 1.61 |
| Tl1–Cl33 | 3.220 | 1 | 0.107 | 1.61 | 1.61 |
| Tl1–Cl10 | 3.227 | 1 | 0.105 | 1.61 | 1.61 |
| Tl3–Cl19 | 3.236 | 1 | 0.103 | 1.62 | 1.62 |
| Tl2–Cl13 | 3.250 | 1 | 0.101 | 1.62 | 1.62 |
| Tl4–Cl16 | 3.265 | 1 | 0.098 | 1.63 | 1.63 |
| Tl4–Cl22 | 3.352 | 1 | 0.083 | 1.68 | 1.68 |
| Tl2–Cl26 | 3.358 | 1 | 0.082 | 1.68 | 1.68 |
| Tl3–Cl7 | 3.367 | 1 | 0.085 | 1.68 | 1.68 |
| Tl1–Cl6 | 3.370 | 1 | 0.085 | 1.69 | 1.69 |
| Tl1–Cl5 | 3.373 | 1 | 0.084 | 1.69 | 1.69 |
| Tl3–Cl9 | 3.380 | 1 | 0.083 | 1.69 | 1.69 |
| Tl4–Cl26 | 3.399 | 1 | 0.080 | 1.70 | 1.70 |
| Tl2–Cl4 | 3.401 | 1 | 0.080 | 1.70 | 1.70 |
| Tl2–Cl6 | 3.406 | 1 | 0.079 | 1.70 | 1.70 |
| Tl1–Cl16 | 3.414 | 1 | 0.077 | 1.71 | 1.71 |
| Tl4–Cl10 | 3.416 | 1 | 0.077 | 1.71 | 1.71 |
| Tl2–Cl19 | 3.417 | 1 | 0.077 | 1.71 | 1.71 |
| Tl4–Cl27 | 3.422 | 1 | 0.077 | 1.71 | 1.71 |
| Tl4–Cl32 | 3.423 | 1 | 0.077 | 1.71 | 1.71 |
| Tl3–Cl13 | 3.424 | 1 | 0.076 | 1.71 | 1.71 |
| Tl2–Cl18 | 3.431 | 1 | 0.075 | 1.72 | 1.72 |
| Tl3–Cl12 | 3.438 | 1 | 0.074 | 1.72 | 1.72 |
| Tl1–Cl2 | 3.448 | 1 | 0.073 | 1.72 | 1.72 |
| Tl3–Cl15 | 3.450 | 1 | 0.073 | 1.73 | 1.73 |
| Tl1–Cl17 | 3.457 | 1 | 0.072 | 1.73 | 1.73 |
| Tl2–Cl21 | 3.466 | 1 | 0.070 | 1.73 | 1.73 |
| Tl4–Cl11 | 3.469 | 1 | 0.070 | 1.73 | 1.73 |
| Tl4–Cl15 | 3.482 | 1 | 0.068 | 1.74 | 1.74 |
| Tl2–Cl35 | 3.487 | 1 | 0.068 | 1.74 | 1.74 |
| Tl1–Cl3 | 3.536 | 1 | 0.062 | 1.77 | 1.77 |
| Tl3–Cl11 | 3.547 | 1 | 0.060 | 1.77 | 1.77 |
| Tl3–Cl23 | 3.641 | 1 | 0.048 | 1.82 | 1.82 |
| Tl1–Cl7 | 3.645 | 1 | 0.047 | 1.82 | 1.82 |
| Tl3–Cl5 | 3.649 | 1 | 0.047 | 1.82 | 1.82 |
| Tl1–Cl25 | 3.675 | 1 | 0.045 | 1.84 | 1.84 |
| K1–Cl3 | 3.170 | 1 | 0.070 | 1.49 | 1.68 |
| K3–Cl11 | 3.174 | 1 | 0.070 | 1.49 | 1.68 |
| K4–Cl1 | 3.199 | 1 | 0.066 | 1.50 | 1.70 |
| K2–Cl28 | 3.207 | 1 | 0.065 | 1.51 | 1.70 |
| K4–Cl35 | 3.208 | 1 | 0.065 | 1.51 | 1.70 |
| K2–Cl15 | 3.214 | 1 | 0.064 | 1.51 | 1.70 |
| K1–Cl34 | 3.220 | 1 | 0.063 | 1.51 | 1.71 |
| K3–Cl31 | 3.223 | 1 | 0.062 | 1.51 | 1.71 |
| K3–Cl8 | 3.308 | 1 | 0.052 | 1.55 | 1.75 |
| K1–Cl4 | 3.323 | 1 | 0.050 | 1.56 | 1.76 |
| K2–Cl23 | 3.344 | 1 | 0.052 | 1.54 | 1.81 |
| K4–Cl25 | 3.345 | 1 | 0.052 | 1.54 | 1.81 |
| K4–Cl27 | 3.346 | 1 | 0.052 | 1.54 | 1.81 |
| K2–Cl24 | 3.356 | 1 | 0.051 | 1.54 | 1.81 |
| K3–Cl22 | 3.376 | 1 | 0.048 | 1.55 | 1.82 |
| K1–Cl8 | 3.390 | 1 | 0.047 | 1.56 | 1.83 |
| K1–Cl28 | 3.399 | 1 | 0.046 | 1.56 | 1.84 |
| K1–Cl9 | 3.402 | 1 | 0.046 | 1.56 | 1.84 |
| K3–Cl1 | 3.404 | 1 | 0.046 | 1.57 | 1.84 |
| K4–Cl31 | 3.405 | 1 | 0.045 | 1.57 | 1.84 |
| K2–Cl34 | 3.407 | 1 | 0.045 | 1.57 | 1.84 |
| K3–Cl24 | 3.413 | 1 | 0.045 | 1.57 | 1.84 |
| K2–Cl35 | 3.433 | 1 | 0.043 | 1.58 | 1.85 |
| K1–Cl29 | 3.438 | 1 | 0.043 | 1.58 | 1.86 |
| K3–Cl36 | 3.439 | 1 | 0.043 | 1.58 | 1.86 |
| K4–Cl33 | 3.444 | 1 | 0.042 | 1.58 | 1.86 |
| K1–Cl14 | 3.445 | 1 | 0.042 | 1.58 | 1.86 |
| K3–Cl3 | 3.447 | 1 | 0.042 | 1.59 | 1.86 |
| K2–Cl20 | 3.452 | 1 | 0.041 | 1.59 | 1.86 |
| K4–Cl30 | 3.459 | 1 | 0.041 | 1.59 | 1.87 |
| K1–Cl33 | 3.479 | 1 | 0.039 | 1.60 | 1.88 |
| K3–Cl17 | 3.481 | 1 | 0.039 | 1.60 | 1.88 |
| K4–Cl29 | 3.538 | 1 | 0.034 | 1.63 | 1.91 |
| K2–Cl21 | 3.541 | 1 | 0.034 | 1.63 | 1.91 |
| K2–Cl25 | 3.627 | 1 | 0.027 | 1.67 | 1.96 |
| K4–Cl5 | 3.641 | 1 | 0.026 | 1.67 | 1.97 |
| K2–Cl7 | 3.680 | 1 | 0.024 | 1.69 | 1.99 |
| K4–Cl23 | 3.693 | 1 | 0.023 | 1.70 | 1.99 |
| Rb4–Cl2 | 3.380 | 1 | 0.060 | 1.66 | 1.72 |
| Rb1–Cl12 | 3.382 | 1 | 0.060 | 1.66 | 1.72 |
| Rb3–Cl30 | 3.383 | 1 | 0.060 | 1.66 | 1.73 |
| Rb2–Cl20 | 3.384 | 1 | 0.060 | 1.66 | 1.73 |
| Rb2–Cl7 | 3.410 | 1 | 0.060 | 1.67 | 1.74 |
| Rb1–Cl5 | 3.416 | 1 | 0.060 | 1.67 | 1.74 |
| Rb4–Cl26 | 3.423 | 1 | 0.059 | 1.68 | 1.75 |
| Rb2–Cl18 | 3.427 | 1 | 0.054 | 1.68 | 1.75 |
| Rb3–Cl23 | 3.428 | 1 | 0.058 | 1.68 | 1.75 |
| Rb1–Cl32 | 3.431 | 1 | 0.054 | 1.68 | 1.75 |
| Rb1–Cl4 | 3.432 | 1 | 0.058 | 1.68 | 1.75 |
| Rb4–Cl25 | 3.434 | 1 | 0.058 | 1.68 | 1.75 |
| Rb3–Cl14 | 3.435 | 1 | 0.054 | 1.68 | 1.75 |
| Rb4–Cl36 | 3.440 | 1 | 0.053 | 1.69 | 1.75 |
| Rb1–Cl18 | 3.443 | 1 | 0.057 | 1.69 | 1.76 |
| Rb3–Cl22 | 3.445 | 1 | 0.056 | 1.69 | 1.76 |
| Rb2–Cl8 | 3.449 | 1 | 0.056 | 1.69 | 1.76 |
| Rb2–Cl14 | 3.451 | 1 | 0.056 | 1.69 | 1.76 |
| Rb4–Cl32 | 3.453 | 1 | 0.056 | 1.69 | 1.76 |
| Rb3–Cl36 | 3.460 | 1 | 0.055 | 1.70 | 1.76 |
| Rb1–Cl2 | 3.479 | 1 | 0.053 | 1.70 | 1.77 |
| Rb4–Cl30 | 3.482 | 1 | 0.052 | 1.71 | 1.78 |
| Rb2–Cl12 | 3.488 | 1 | 0.052 | 1.71 | 1.78 |
| Rb3–Cl20 | 3.489 | 1 | 0.052 | 1.71 | 1.78 |
| Rb3–Cl16 | 3.490 | 1 | 0.051 | 1.71 | 1.78 |
| Rb2–Cl31 | 3.499 | 1 | 0.051 | 1.71 | 1.78 |
| Rb4–Cl13 | 3.501 | 1 | 0.050 | 1.72 | 1.79 |
| Rb1–Cl34 | 3.509 | 1 | 0.050 | 1.72 | 1.79 |
| Rb4–Cl28 | 3.517 | 1 | 0.049 | 1.69 | 1.83 |
| Rb3–Cl19 | 3.520 | 1 | 0.048 | 1.72 | 1.80 |
| Rb2–Cl10 | 3.530 | 1 | 0.047 | 1.69 | 1.84 |
| Rb1–Cl27 | 3.533 | 1 | 0.044 | 1.73 | 1.80 |
| Rb1–Cl1 | 3.533 | 1 | 0.047 | 1.70 | 1.84 |
| Rb2–Cl6 | 3.534 | 1 | 0.044 | 1.73 | 1.80 |
| Rb3–Cl9 | 3.534 | 1 | 0.043 | 1.73 | 1.80 |
| Rb4–Cl24 | 3.543 | 1 | 0.043 | 1.74 | 1.81 |
| Rb4–Cl6 | 3.814 | 1 | 0.025 | 1.87 | 1.95 |
| Rb3–Cl27 | 3.830 | 1 | 0.024 | 1.88 | 1.95 |
| Rb1–Cl9 | 3.836 | 1 | 0.024 | 1.88 | 1.96 |
| Rb2–Cl24 | 3.840 | 1 | 0.024 | 1.88 | 1.96 |
| Rb4–Cl18 | 3.974 | 1 | 0.018 | 1.91 | 2.07 |
| Rb1–Cl14 | 3.980 | 1 | 0.018 | 1.91 | 2.07 |
| Rb3–Cl32 | 3.991 | 1 | 0.018 | 1.92 | 2.08 |
| Rb2–Cl36 | 3.998 | 1 | 0.018 | 1.92 | 2.08 |
| Rb2–Cl2 | 4.049 | 1 | 0.016 | 1.94 | 2.11 |
| Tl4–V11 | 4.019 | 1 | 0.042 | 1.97 | 2.05 |
| Tl3–V4 | 4.037 | 1 | 0.041 | 1.98 | 2.06 |
| Tl1–V3 | 4.040 | 1 | 0.041 | 1.98 | 2.06 |
| Tl2–V9 | 4.074 | 1 | 0.039 | 2.00 | 2.08 |
| Tl4–V4 | 4.075 | 1 | 0.039 | 2.00 | 2.08 |
| Tl4–V8 | 4.084 | 1 | 0.038 | 2.00 | 2.08 |
| Tl2–V6 | 4.090 | 1 | 0.038 | 2.00 | 2.09 |
| Tl3–V12 | 4.181 | 1 | 0.035 | 2.05 | 2.13 |
| Rb4–V5 | 4.149 | 1 | 0.027 | 1.91 | 2.24 |
| Rb2–V10 | 4.153 | 1 | 0.027 | 1.91 | 2.24 |
| Rb3–V7 | 4.158 | 1 | 0.027 | 1.91 | 2.25 |
| Rb3–V3 | 4.159 | 1 | 0.027 | 1.91 | 2.25 |
| Rb1–V6 | 4.166 | 1 | 0.028 | 1.92 | 2.25 |
| Rb1–V9 | 4.167 | 1 | 0.027 | 1.92 | 2.25 |
| Rb2–V2 | 4.168 | 1 | 0.027 | 1.92 | 2.25 |
| Rb1–V1 | 4.171 | 1 | 0.027 | 1.92 | 2.25 |
| Rb3–V12 | 4.171 | 1 | 0.027 | 1.92 | 2.25 |
| Rb4–V8 | 4.172 | 1 | 0.027 | 1.92 | 2.25 |
| Rb4–V4 | 4.173 | 1 | 0.027 | 1.92 | 2.25 |
| Rb2–V11 | 4.179 | 1 | 0.027 | 1.92 | 2.26 |
| K3–V1 | 4.008 | 1 | 0.028 | 1.76 | 2.24 |
| K1–V5 | 4.010 | 1 | 0.029 | 1.76 | 2.25 |
| K2–V9 | 4.029 | 1 | 0.027 | 1.77 | 2.26 |
| K4–V10 | 4.034 | 1 | 0.028 | 1.77 | 2.26 |
| K3–V12 | 4.058 | 1 | 0.026 | 1.79 | 2.27 |
| K1–V2 | 4.074 | 1 | 0.026 | 1.75 | 2.32 |
| K2–V8 | 4.163 | 1 | 0.024 | 1.79 | 2.37 |

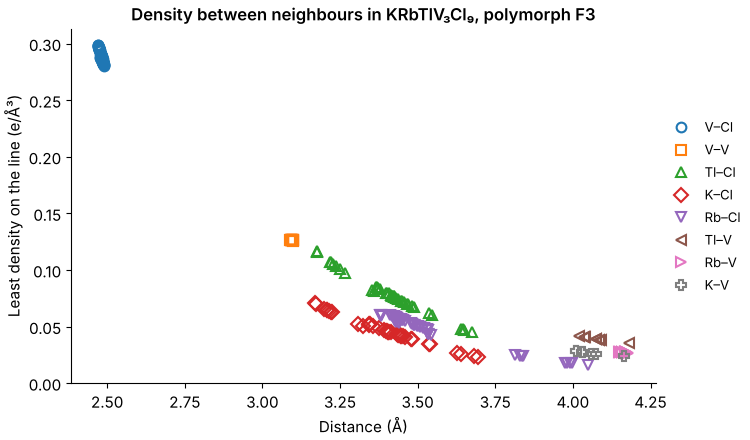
Ordering F3-88 (P1). The least electron density on the straight line between each pair of neighbours, against their distance.

This is the density in e/Å³ along the densest contact of each pair of elements, against the share of the way from the first atom to the second.

| Share | V–Cl, 2.47 Å | V–V, 3.09 Å | Tl–Cl, 3.17 Å | K–Cl, 3.17 Å | Rb–Cl, 3.41 Å | Tl–V, 4.02 Å | Rb–V, 4.17 Å | K–V, 4.01 Å |
| --- | --- | --- | --- | --- | --- | --- | --- | --- |
| 0.15 | 10.4 | 8.99 | 15.6 | 4.04 | 4.49 | 7.28 | 2.63 | 2.82 |
| 0.20 | 5.91 | 3.67 | 5.96 | 2.49 | 2.15 | 2.13 | 1.24 | 1.17 |
| 0.25 | 2.69 | 1.38 | 2.26 | 1.23 | 1.15 | 0.722 | 0.509 | 0.417 |
| 0.30 | 1.15 | 0.561 | 0.942 | 0.549 | 0.554 | 0.288 | 0.194 | 0.144 |
| 0.35 | 0.531 | 0.276 | 0.442 | 0.241 | 0.254 | 0.13 | 0.0762 | 0.0564 |
| 0.40 | 0.328 | 0.175 | 0.231 | 0.115 | 0.121 | 0.0685 | 0.037 | 0.0317 |
| 0.45 | 0.302 | 0.137 | 0.142 | 0.0735 | 0.0693 | 0.0461 | 0.0277 | 0.0287 |
| 0.50 | 0.363 | 0.127 | 0.116 | 0.0766 | 0.0615 | 0.0417 | 0.0299 | 0.0341 |
| 0.55 | 0.49 | 0.137 | 0.136 | 0.115 | 0.0852 | 0.0474 | 0.0387 | 0.0448 |
| 0.60 | 0.695 | 0.174 | 0.208 | 0.197 | 0.146 | 0.0615 | 0.0534 | 0.0614 |
| 0.65 | 0.994 | 0.276 | 0.357 | 0.356 | 0.271 | 0.0903 | 0.0794 | 0.0915 |
| 0.70 | 1.39 | 0.561 | 0.634 | 0.64 | 0.51 | 0.159 | 0.138 | 0.161 |
| 0.75 | 1.83 | 1.39 | 1.09 | 1.1 | 0.931 | 0.364 | 0.308 | 0.369 |
| 0.80 | 2.33 | 3.67 | 1.67 | 1.68 | 1.55 | 1.13 | 0.953 | 1.15 |
| 0.85 | 5.61 | 8.99 | 2.4 | 2.42 | 2.2 | 4.01 | 3.51 | 4.05 |

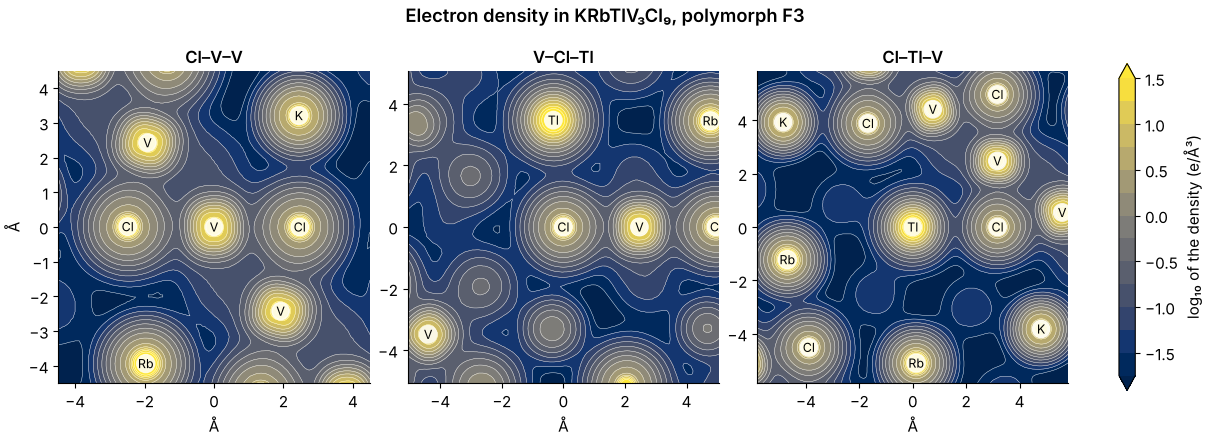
Ordering F3-88 (P1). The density of all electrons in planes through Cl–V–V, V–Cl–Tl and Cl–Tl–V, with contours a quarter of a decade apart. Atoms within 0.35 Å of a plane are labelled.

The electron localisation function, ELF, is near 1 where electrons pair, 0.5 in a uniform gas, and near 0 between closed shells. It was found from the smooth valence orbitals, as the mean of the two spins', on a grid of 72×80×80 points, so it is only qualitative near a nucleus, and means nothing inside the cores. These are its values along the same lines.

| Share | V–Cl | V–V | Tl–Cl | K–Cl | Rb–Cl | Tl–V | Rb–V | K–V |
| --- | --- | --- | --- | --- | --- | --- | --- | --- |
| 0.25 | 0.58 | 0.61 | 0.27 | 0.86 | 0.89 | 0.41 | 0.82 | 0.74 |
| 0.30 | 0.37 | 0.34 | 0.39 | 0.77 | 0.83 | 0.35 | 0.58 | 0.35 |
| 0.35 | 0.13 | 0.19 | 0.37 | 0.47 | 0.62 | 0.23 | 0.16 | 0.04 |
| 0.40 | 0.06 | 0.12 | 0.25 | 0.10 | 0.22 | 0.09 | 0.02 | 0.01 |
| 0.45 | 0.12 | 0.09 | 0.12 | 0.03 | 0.03 | 0.03 | 0.01 | 0.01 |
| 0.50 | 0.40 | 0.09 | 0.07 | 0.04 | 0.03 | 0.03 | 0.02 | 0.03 |
| 0.55 | 0.71 | 0.09 | 0.16 | 0.27 | 0.16 | 0.04 | 0.03 | 0.04 |
| 0.60 | 0.84 | 0.11 | 0.46 | 0.64 | 0.55 | 0.06 | 0.06 | 0.07 |
| 0.65 | 0.87 | 0.19 | 0.73 | 0.79 | 0.78 | 0.10 | 0.09 | 0.10 |
| 0.70 | 0.87 | 0.34 | 0.83 | 0.85 | 0.85 | 0.16 | 0.15 | 0.16 |
| 0.75 | 0.84 | 0.62 | 0.87 | 0.87 | 0.89 | 0.28 | 0.26 | 0.28 |

| Pair | Mean ELF where the density is least |
| --- | --- |
| V–Cl | 0.09 |
| V–V | 0.08 |
| Tl–Cl | 0.05 |
| K–Cl | 0.02 |
| Rb–Cl | 0.02 |
| Tl–V | 0.03 |
| Rb–V | 0.01 |
| K–V | 0.01 |

Its maxima above 0.6 that lie over 0.45 Å from every nucleus mark bonding pairs, lone pairs, or the closed outer shell of an anion or a cation. One this close to a heavy atom can lie inside its core. In a void with almost no density the function is unreliable. Those over 0.5 Å beyond the nearest atom's covalent radius aren't listed. This is the highest beside each site.

| Nearest site | ELF | Fractional position | Distance (Å) | Next nearest | Its distance (Å) |
| --- | --- | --- | --- | --- | --- |
| Cl22 | 0.90 | 0.597 0.238 0.100 | 0.78 | K3 | 2.74 |
| Cl17 | 0.90 | 0.069 0.125 0.838 | 0.79 | K3 | 2.80 |
| Cl29 | 0.90 | 0.264 0.788 0.825 | 0.80 | V5 | 2.77 |
| Cl25 | 0.90 | 0.736 0.700 0.562 | 0.78 | K4 | 2.67 |
| Cl33 | 0.90 | 0.764 0.875 0.825 | 0.77 | V3 | 2.90 |
| Cl36 | 0.90 | 0.222 0.275 0.150 | 0.78 | K3 | 2.74 |
| Cl21 | 0.90 | 0.569 0.538 0.838 | 0.81 | K2 | 2.90 |
| Cl20 | 0.90 | 0.403 0.388 0.512 | 0.77 | K2 | 2.77 |
| Cl30 | 0.90 | 0.167 0.600 0.438 | 0.80 | Rb4 | 2.84 |
| Cl28 | 0.90 | 0.569 0.738 0.738 | 0.78 | K1 | 2.79 |
| Cl24 | 0.90 | 0.500 0.375 0.400 | 0.80 | K2 | 2.71 |
| Cl14 | 0.90 | 0.931 0.025 0.162 | 0.81 | K1 | 2.78 |
| Cl8 | 0.90 | 0.500 0.988 0.100 | 0.76 | K1 | 2.78 |
| Cl34 | 0.90 | 0.764 0.662 0.925 | 0.79 | K2 | 2.76 |
| Cl23 | 0.90 | 0.889 0.425 0.488 | 0.77 | Rb3 | 2.74 |
| Cl26 | 0.90 | 0.500 0.488 0.100 | 0.79 | Tl4 | 2.77 |
| Cl1 | 0.90 | 0.167 0.988 0.738 | 0.78 | K3 | 2.81 |
| Cl3 | 0.90 | 0.569 0.038 0.838 | 0.81 | Tl1 | 2.88 |
| Cl19 | 0.90 | 0.167 0.488 0.738 | 0.79 | Tl2 | 2.81 |
| Cl10 | 0.90 | 0.569 0.238 0.738 | 0.78 | Tl4 | 2.82 |
| Cl31 | 0.90 | 0.153 0.912 0.925 | 0.76 | K4 | 2.74 |
| Cl16 | 0.90 | 0.764 0.162 0.925 | 0.81 | Tl1 | 2.75 |
| Cl4 | 0.90 | 0.597 0.738 0.100 | 0.79 | Tl2 | 2.75 |
| Cl12 | 0.90 | 0.167 0.100 0.438 | 0.82 | Rb2 | 2.83 |
| Cl13 | 0.90 | 0.222 0.475 0.062 | 0.81 | V4 | 2.78 |
| Cl7 | 0.90 | 0.597 0.175 0.500 | 0.83 | Rb2 | 2.75 |
| Cl32 | 0.90 | 0.069 0.562 0.225 | 0.82 | Rb4 | 2.74 |
| Cl15 | 0.90 | 0.764 0.375 0.825 | 0.77 | V9 | 2.89 |
| Cl5 | 0.90 | 0.903 0.938 0.512 | 0.78 | Cl1 | 2.87 |
| Cl2 | 0.90 | 0.403 0.888 0.512 | 0.77 | Tl1 | 2.77 |
| Cl35 | 0.90 | 0.069 0.625 0.838 | 0.81 | Tl2 | 2.78 |
| Cl27 | 0.90 | 0.903 0.625 0.400 | 0.80 | K4 | 2.73 |
| Cl18 | 0.90 | 0.222 0.775 0.150 | 0.79 | Tl2 | 2.72 |
| Cl11 | 0.90 | 0.278 0.288 0.850 | 0.77 | V1 | 2.92 |
| Cl9 | 0.90 | 0.819 0.062 0.262 | 0.76 | K1 | 2.72 |
| Cl6 | 0.90 | 0.500 0.875 0.400 | 0.80 | Tl1 | 2.72 |
| Rb2 | 0.90 | 0.347 0.025 0.288 | 0.77 | Cl8 | 2.92 |
| Rb1 | 0.90 | 0.944 0.775 0.275 | 0.76 | Cl4 | 2.95 |
| Rb3 | 0.90 | 0.944 0.275 0.275 | 0.76 | Cl14 | 2.97 |
| Rb4 | 0.90 | 0.347 0.525 0.288 | 0.78 | Cl26 | 2.90 |
| K4 | 0.88 | 0.944 0.712 0.650 | 0.69 | Cl35 | 2.84 |
| K2 | 0.88 | 0.625 0.512 0.612 | 0.68 | Cl28 | 2.83 |
| K1 | 0.88 | 0.708 0.900 0.050 | 0.67 | Cl4 | 2.85 |
| K3 | 0.88 | 0.333 0.150 0.050 | 0.69 | Cl31 | 2.79 |
| V6 | 0.83 | 0.708 0.725 0.375 | 0.54 | Cl27 | 2.20 |
| V8 | 0.83 | 0.667 0.475 0.375 | 0.53 | Cl23 | 2.20 |
| V2 | 0.83 | 0.625 0.938 0.288 | 0.53 | Cl4 | 2.18 |
| V7 | 0.83 | 0.333 0.588 0.712 | 0.53 | Cl19 | 2.19 |
| V12 | 0.83 | 0.708 0.225 0.375 | 0.55 | Cl7 | 2.20 |
| V3 | 0.83 | 0.000 0.038 0.000 | 0.52 | Cl14 | 2.16 |

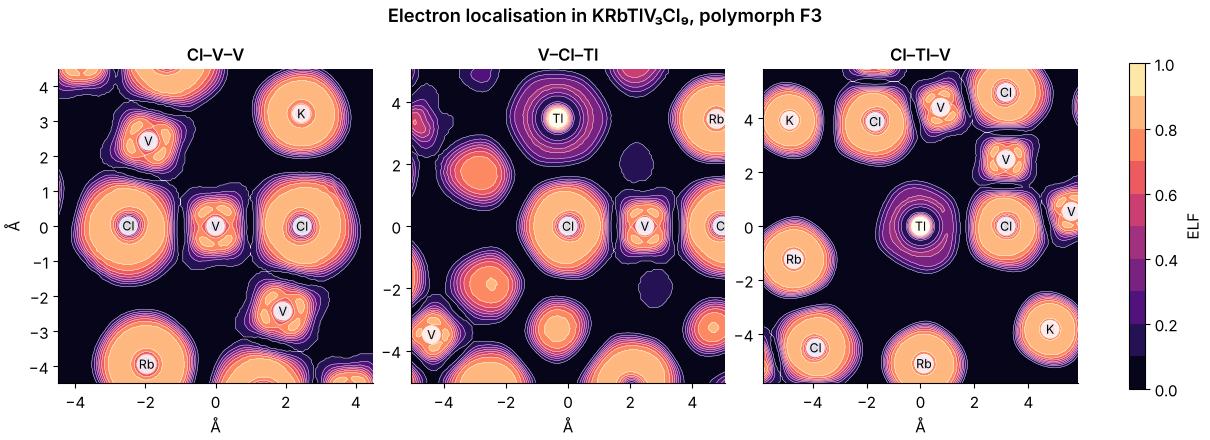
Ordering F3-88 (P1). The electron localisation function of the valence electrons in planes through Cl–V–V, V–Cl–Tl and Cl–Tl–V. Atoms within 0.35 Å of a plane are labelled, and values inside their cores mean nothing. Any specks or ragged edges where the density is low are numerical noise.

VASP averages an electron's electrostatic energy in the smooth density over a small sphere round each nucleus. Between atoms of one element, a lower energy tends to bind the core electrons more tightly. It isn't a core level, which also feels exchange and correlation, and the true shape of the atom's own shells inside its sphere. So calculated core levels can split by more or less. These are VASP's values in eV, with the atoms in order of atomic number.

```
 average (electrostatic) potential at core
       1-150.5574       2-150.5941       3-150.5530       4-150.6154       5-150.6222
       6-150.6556       7-150.6203       8-150.5860       9-150.6253      10-150.6203
      11-150.5738      12-150.5890      13-150.6165      14-150.5778      15-150.5971
      16-150.6201      17-150.6155      18-150.6044      19-150.6206      20-150.5599
      21-150.6092      22-150.5994      23-150.5860      24-150.5946      25-150.5885
      26-150.6268      27-150.6228      28-150.5624      29-150.5856      30-150.5664
      31-150.5680      32-150.5983      33-150.5907      34-150.5650      35-150.5706
      36-150.5696      37 -83.1959      38 -83.2337      39 -83.1905      40 -83.2352
      41-101.2202      42-101.2554      43-101.2093      44-101.2307      45-101.1972
      46-101.2560      47-101.2014      48-101.2298      49-101.2261      50-101.2053
      51-101.2253      52-101.2301      53 -57.7860      54 -57.7906      55 -57.7920
      56 -57.7866      57 -55.7163      58 -55.6767      59 -55.7121      60 -55.6759
```

| Site | Energy at the core (eV) | Below the element's mean (eV) | Madelung potential of the Bader charges (V) | Of the nominal charges (V) |
| --- | --- | --- | --- | --- |
| K1 | -83.196 | -0.02 | -7.07 | -8.44 |
| Rb1 | -57.786 | 0.00 | -6.72 | -8.03 |
| Rb2 | -57.791 | 0.00 | -6.73 | -8.02 |
| K2 | -83.234 | +0.02 | -7.03 | -8.37 |
| K3 | -83.191 | -0.02 | -7.08 | -8.45 |
| Rb3 | -57.792 | 0.00 | -6.74 | -8.02 |
| Rb4 | -57.787 | 0.00 | -6.73 | -8.03 |
| K4 | -83.235 | +0.02 | -7.03 | -8.37 |
| Tl1 | -55.716 | +0.02 | -6.58 | -8.27 |
| Tl2 | -55.677 | -0.02 | -6.61 | -8.33 |
| Tl3 | -55.712 | +0.02 | -6.58 | -8.27 |
| Tl4 | -55.676 | -0.02 | -6.61 | -8.33 |
| V1 | -101.220 | 0.00 | -11.44 | -15.69 |
| V2 | -101.255 | +0.03 | -11.22 | -15.40 |
| V3 | -101.209 | -0.01 | -11.36 | -15.64 |
| V4 | -101.231 | +0.01 | -11.39 | -15.63 |
| V5 | -101.197 | -0.03 | -11.41 | -15.69 |
| V6 | -101.256 | +0.03 | -11.23 | -15.40 |
| V7 | -101.201 | -0.02 | -11.42 | -15.72 |
| V8 | -101.230 | +0.01 | -11.23 | -15.45 |
| V9 | -101.226 | 0.00 | -11.37 | -15.60 |
| V10 | -101.205 | -0.02 | -11.34 | -15.61 |
| V11 | -101.225 | 0.00 | -11.45 | -15.71 |
| V12 | -101.230 | +0.01 | -11.22 | -15.44 |
| Cl1 | -150.557 | -0.04 | +7.14 | +9.52 |
| Cl2 | -150.594 | 0.00 | +7.11 | +9.60 |
| Cl3 | -150.553 | -0.04 | +6.97 | +9.47 |
| Cl4 | -150.615 | +0.02 | +7.14 | +9.72 |
| Cl5 | -150.622 | +0.03 | +7.11 | +9.72 |
| Cl6 | -150.656 | +0.06 | +7.10 | +9.75 |
| Cl7 | -150.620 | +0.03 | +7.10 | +9.71 |
| Cl8 | -150.586 | -0.01 | +7.23 | +9.68 |
| Cl9 | -150.625 | +0.03 | +7.18 | +9.69 |
| Cl10 | -150.620 | +0.03 | +6.91 | +9.53 |
| Cl11 | -150.574 | -0.02 | +6.87 | +9.47 |
| Cl12 | -150.589 | -0.01 | +7.09 | +9.57 |
| Cl13 | -150.617 | +0.02 | +6.95 | +9.58 |
| Cl14 | -150.578 | -0.02 | +7.23 | +9.60 |
| Cl15 | -150.597 | 0.00 | +6.93 | +9.56 |
| Cl16 | -150.620 | +0.02 | +6.96 | +9.59 |
| Cl17 | -150.615 | +0.02 | +6.92 | +9.55 |
| Cl18 | -150.604 | +0.01 | +7.15 | +9.67 |
| Cl19 | -150.621 | +0.03 | +6.92 | +9.55 |
| Cl20 | -150.560 | -0.04 | +7.17 | +9.52 |
| Cl21 | -150.609 | +0.01 | +6.86 | +9.50 |
| Cl22 | -150.599 | 0.00 | +7.13 | +9.66 |
| Cl23 | -150.586 | -0.01 | +7.19 | +9.68 |
| Cl24 | -150.595 | 0.00 | +7.27 | +9.65 |
| Cl25 | -150.589 | -0.01 | +7.21 | +9.68 |
| Cl26 | -150.627 | +0.03 | +7.04 | +9.70 |
| Cl27 | -150.623 | +0.03 | +7.20 | +9.71 |
| Cl28 | -150.562 | -0.03 | +7.15 | +9.54 |
| Cl29 | -150.586 | -0.01 | +6.97 | +9.50 |
| Cl30 | -150.566 | -0.03 | +7.18 | +9.56 |
| Cl31 | -150.568 | -0.03 | +7.19 | +9.60 |
| Cl32 | -150.598 | 0.00 | +7.14 | +9.63 |
| Cl33 | -150.591 | 0.00 | +7.01 | +9.54 |
| Cl34 | -150.565 | -0.03 | +7.19 | +9.59 |
| Cl35 | -150.571 | -0.02 | +7.03 | +9.56 |
| Cl36 | -150.570 | -0.03 | +7.20 | +9.57 |

The Madelung potentials are Ewald sums over point charges at the other nuclei. A higher one binds electrons more tightly, but it leaves out the atom's own charge and the shapes of its neighbours, so it need not follow small shifts. Their energy, E = ½ Σ qV, is -3.78 eV per atom with the Bader charges and -6.82 with the nominal ones.

### Means over the orderings

The weights are scaled to add to one: 0.466, 0.366 and 0.168. The spread is the weighted standard deviation.

| Element | Bader charge (e) | Spread between orderings (e) | Volume (Å³) |
| --- | --- | --- | --- |
| Rb | +0.881 | 0.001 | 27.43 |
| K | +0.889 | 0.001 | 22.28 |
| Tl | +0.802 | 0.001 | 30.98 |
| V | +1.407 | 0.000 | 11.03 |
| Cl | -0.755 | 0.000 | 28.94 |

| Pair | Distance (Å) | Least density (e/Å³) | Orderings that have it |
| --- | --- | --- | --- |
| V–Cl | 2.480 | 0.289 | F3-1213 (P1), F3-448 (P1) and F3-88 (P1) |
| V–V | 3.093 | 0.127 | F3-1213 (P1), F3-448 (P1) and F3-88 (P1) |
| Tl–Cl | 3.426 | 0.076 | F3-1213 (P1), F3-448 (P1) and F3-88 (P1) |
| Rb–Cl | 3.485 | 0.053 | F3-1213 (P1), F3-448 (P1) and F3-88 (P1) |
| K–Cl | 3.398 | 0.046 | F3-1213 (P1), F3-448 (P1) and F3-88 (P1) |
| Tl–V | 4.097 | 0.038 | F3-1213 (P1), F3-448 (P1) and F3-88 (P1) |
| Rb–V | 4.138 | 0.028 | F3-1213 (P1), F3-448 (P1) and F3-88 (P1) |
| K–V | 4.095 | 0.025 | F3-1213 (P1), F3-448 (P1) and F3-88 (P1) |

## Thermal expansion and heat capacity of polymorph F3

The phonons here are calculated in the learned interatomic potential that was used for the structure search.

A harmonic crystal doesn't expand. A real one does because its frequencies change with strain, so that straining it can lower the phonons' free energy at the cost of some elastic energy. Two routes are taken. The first expands to first order about the static structure, which gives every direction. The second finds the least of the free energy over several volumes, which also gives the bulk modulus against temperature, but it keeps the static shape of the cell at each volume. Neither includes the change of frequency that the phonons' own amplitudes bring.

Polymorph F3 is an ensemble of orderings. The values are for ordering F3-1213 (P1, 60 atoms), ordering F3-448 (P1, 60 atoms) and ordering F3-88 (P1, 60 atoms), which stand for 46%, 37% and 17% of its weight at 300 K, each for itself and for any uncalculated orderings that are assigned to it. Its values are their averages with those weights, scaled to add up to one, at every temperature, and a spread is their weighted standard deviation. Each is a periodic ordering, so disorder within a crystal isn't included.

### Ordering F3-1213

The ordering (P1, 60 atoms) was taken from DFT and relaxed again in the learned potential, since phonons need a structure at rest in the forces that are used. Its volume went from 24.943 to 24.674 Å³ per atom, a change of −1.1%, and the furthest that an atom moved within the cell was 0.172 Å. The conventional cell is then a = 11.886, b = 12.117 and c = 13.233 Å, with α = 116.2°, β = 116.3° and γ = 90.7°.

The force constants come from moving each of the 60 atoms of the primitive cell by ±0.02 Å along three axes, in a supercell of 300 atoms whose shortest repeat is 20.6 Å. On a mesh of 6×6×6 wave vectors, which avoids Γ, the frequencies reach 10.06 THz and average 4.72 THz. The lowest is 0.17 THz, so none is imaginary.

The mesh's modes are spread as follows, per atom of the crystal. Each mode is divided among the elements by their shares of its kinetic energy.

| Frequency (THz) | All | Cl | K | Rb | V | Tl |
| --- | --- | --- | --- | --- | --- | --- |
| 0.00 to 0.34 | 0.0032 | 0.0012 | 0.0002 | 0.0003 | 0.0006 | 0.0010 |
| 0.34 to 0.67 | 0.0619 | 0.0096 | 0.0010 | 0.0021 | 0.0041 | 0.0451 |
| 0.67 to 1.01 | 0.1333 | 0.0209 | 0.0038 | 0.0081 | 0.0074 | 0.0931 |
| 1.01 to 1.34 | 0.1429 | 0.0430 | 0.0098 | 0.0315 | 0.0134 | 0.0452 |
| 1.34 to 1.68 | 0.1500 | 0.0540 | 0.0377 | 0.0336 | 0.0150 | 0.0097 |
| 1.68 to 2.01 | 0.1395 | 0.0668 | 0.0221 | 0.0311 | 0.0168 | 0.0027 |
| 2.01 to 2.35 | 0.1719 | 0.0698 | 0.0334 | 0.0479 | 0.0196 | 0.0013 |
| 2.35 to 2.68 | 0.1448 | 0.0622 | 0.0331 | 0.0332 | 0.0154 | 0.0009 |
| 2.68 to 3.02 | 0.1250 | 0.0671 | 0.0370 | 0.0064 | 0.0139 | 0.0005 |
| 3.02 to 3.35 | 0.1140 | 0.0813 | 0.0180 | 0.0024 | 0.0122 | 0.0002 |
| 3.35 to 3.69 | 0.0894 | 0.0765 | 0.0011 | 0.0010 | 0.0107 | 0.0000 |
| 3.69 to 4.02 | 0.0407 | 0.0309 | 0.0003 | 0.0003 | 0.0092 | 0.0000 |
| 4.02 to 4.36 | 0.0836 | 0.0583 | 0.0003 | 0.0003 | 0.0248 | 0.0000 |
| 4.36 to 4.70 | 0.2006 | 0.1589 | 0.0006 | 0.0005 | 0.0406 | 0.0001 |
| 4.70 to 5.03 | 0.1895 | 0.1508 | 0.0005 | 0.0005 | 0.0376 | 0.0001 |
| 5.03 to 5.37 | 0.0509 | 0.0462 | 0.0001 | 0.0001 | 0.0046 | 0.0000 |
| 5.37 to 5.70 | 0.0813 | 0.0790 | 0.0003 | 0.0002 | 0.0018 | 0.0000 |
| 5.70 to 6.04 | 0.0651 | 0.0612 | 0.0001 | 0.0001 | 0.0036 | 0.0000 |
| 6.04 to 6.37 | 0.0630 | 0.0575 | 0.0001 | 0.0001 | 0.0053 | 0.0000 |
| 6.37 to 6.71 | 0.0776 | 0.0714 | 0.0000 | 0.0000 | 0.0061 | 0.0000 |
| 6.71 to 7.04 | 0.1032 | 0.0972 | 0.0001 | 0.0001 | 0.0059 | 0.0000 |
| 7.04 to 7.38 | 0.0586 | 0.0537 | 0.0001 | 0.0000 | 0.0049 | 0.0000 |
| 7.38 to 7.71 | 0.0716 | 0.0492 | 0.0001 | 0.0000 | 0.0223 | 0.0000 |
| 7.71 to 8.05 | 0.1341 | 0.0926 | 0.0001 | 0.0001 | 0.0414 | 0.0000 |
| 8.05 to 8.38 | 0.0897 | 0.0439 | 0.0000 | 0.0000 | 0.0457 | 0.0000 |
| 8.38 to 8.72 | 0.0765 | 0.0360 | 0.0000 | 0.0000 | 0.0405 | 0.0000 |
| 8.72 to 9.06 | 0.0823 | 0.0378 | 0.0000 | 0.0000 | 0.0443 | 0.0000 |
| 9.06 to 9.39 | 0.1383 | 0.0649 | 0.0001 | 0.0000 | 0.0732 | 0.0000 |
| 9.39 to 9.73 | 0.0872 | 0.0428 | 0.0001 | 0.0000 | 0.0442 | 0.0000 |
| 9.73 to 10.06 | 0.0301 | 0.0150 | 0.0000 | 0.0000 | 0.0151 | 0.0000 |

#### Heat capacity and entropy

With x = hν/kT, a mode adds k·x²eˣ/(eˣ − 1)² to the heat capacity, k[x/(eˣ − 1) − ln(1 − e⁻ˣ)] to the entropy, and hν/2 + kT ln(1 − e⁻ˣ) to the free energy. These are averaged over the mesh, and given per atom. The mean square frequency is 29.92 THz², which corresponds to a Debye temperature of (h/k)·√(5⟨ν²⟩/3) = 339 K.

| T (K) | Free energy (meV) | Energy (meV) | Entropy (k) | Cv (k) | Cv (J/(g K)) |
| --- | --- | --- | --- | --- | --- |
| 0 | 29.27 | 29.27 | 0.0000 | 0.0000 | 0.0000 |
| 30 | 28.93 | 29.93 | 0.3870 | 0.6405 | 0.0998 |
| 40 | 28.51 | 30.59 | 0.6060 | 0.8904 | 0.1387 |
| 50 | 27.89 | 31.46 | 0.8296 | 1.1194 | 0.1743 |
| 75 | 25.50 | 34.42 | 1.3797 | 1.6060 | 0.2501 |
| 100 | 21.97 | 38.29 | 1.8944 | 1.9702 | 0.3068 |
| 125 | 17.37 | 42.83 | 2.3635 | 2.2287 | 0.3471 |
| 150 | 11.82 | 47.84 | 2.7868 | 2.4100 | 0.3753 |
| 200 | −1.81 | 58.75 | 3.5138 | 2.6309 | 0.4097 |
| 250 | −18.28 | 70.37 | 4.1150 | 2.7509 | 0.4284 |
| 300 | −37.14 | 82.39 | 4.6234 | 2.8218 | 0.4395 |
| 350 | −58.02 | 94.65 | 5.0620 | 2.8666 | 0.4464 |
| 400 | −80.68 | 107.07 | 5.4468 | 2.8966 | 0.4511 |
| 450 | −104.90 | 119.60 | 5.7893 | 2.9176 | 0.4544 |
| 500 | −130.52 | 132.20 | 6.0975 | 2.9329 | 0.4568 |
| 600 | −185.44 | 157.57 | 6.6342 | 2.9530 | 0.4599 |
| 700 | −244.63 | 183.08 | 7.0904 | 2.9653 | 0.4618 |
| 800 | −307.47 | 208.67 | 7.4869 | 2.9734 | 0.4631 |
| 900 | −373.53 | 234.31 | 7.8374 | 2.9789 | 0.4639 |
| 1000 | −442.44 | 260.00 | 8.1515 | 2.9829 | 0.4645 |

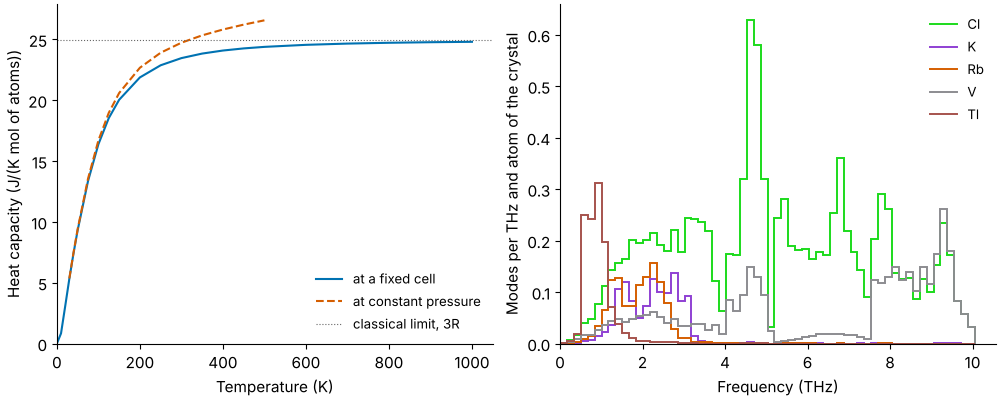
The lattice's heat capacity in ordering F3-1213 (left), and the density of the phonons from which it comes, divided among the elements by their shares of each mode's kinetic energy (right). The curve at constant pressure ends before the strain from warming passes 1.7% in the mean or 3% in one direction.

#### Stiffness

The cell was strained by ±0.6% in each of the six Voigt directions, with shears as engineering strains, and its atoms were relaxed each time. x, y and z are the Cartesian axes in which the conventional cell's unit vectors are a = (1.000, −0.001, 0.001), b = (−0.011, 1.000, 0.004), c = (−0.444, −0.450, 0.775). Stresses are in GPa, and positive in tension.

| Strain | xx | yy | zz | yz | xz | xy | Energy (meV/atom) | Largest shift (Å) |
| --- | --- | --- | --- | --- | --- | --- | --- | --- |
| +xx | 0.226 | 0.072 | 0.088 | 0.000 | −0.001 | 0.001 | 0.106 | 0.014 |
| −xx | −0.239 | −0.080 | −0.095 | 0.000 | 0.001 | 0.000 | 0.112 | 0.013 |
| +yy | 0.074 | 0.258 | 0.077 | 0.006 | 0.000 | −0.006 | 0.122 | 0.028 |
| −yy | −0.078 | −0.260 | −0.081 | −0.006 | 0.000 | 0.007 | 0.120 | 0.030 |
| +zz | 0.090 | 0.075 | 0.223 | −0.001 | 0.000 | 0.002 | 0.104 | 0.018 |
| −zz | −0.093 | −0.083 | −0.242 | 0.000 | 0.000 | −0.001 | 0.113 | 0.011 |
| +yz | 0.000 | 0.007 | −0.002 | 0.027 | −0.001 | 0.001 | 0.013 | 0.023 |
| −yz | −0.001 | −0.005 | 0.000 | −0.029 | 0.001 | −0.001 | 0.016 | 0.020 |
| +xz | −0.003 | −0.001 | 0.000 | −0.001 | 0.070 | 0.001 | 0.035 | 0.009 |
| −xz | −0.002 | −0.001 | 0.000 | 0.001 | −0.070 | −0.001 | 0.035 | 0.008 |
| +xy | 0.000 | −0.005 | 0.001 | 0.001 | 0.001 | 0.030 | 0.017 | 0.014 |
| −xy | −0.001 | 0.008 | −0.002 | −0.001 | −0.001 | −0.029 | 0.016 | 0.016 |

Each column of the stiffness is the difference between two such stresses over 0.012. So C₁₁ = (0.226 − (−0.239))/0.012 = 38.8 GPa. Making the matrix symmetric and giving it the relaxed structure's symmetry changes no entry by more than 0.1 GPa.

| C (GPa) | xx | yy | zz | yz | xz | xy |
| --- | --- | --- | --- | --- | --- | --- |
| xx | 38.8 | 12.7 | 15.2 | 0.1 | −0.1 | 0.1 |
| yy | 12.7 | 43.2 | 13.2 | 1.0 | 0.0 | −1.1 |
| zz | 15.2 | 13.2 | 38.8 | −0.1 | 0.0 | 0.2 |
| yz | 0.1 | 1.0 | −0.1 | 4.7 | −0.2 | 0.2 |
| xz | −0.1 | 0.0 | 0.0 | −0.2 | 11.7 | 0.2 |
| xy | 0.1 | −1.1 | 0.2 | 0.2 | 0.2 | 5.0 |

Its least eigenvalue is 4.6 GPa, so it resists every strain. Its inverse is the compliance S, and one over the sum of S's upper left nine entries is the static bulk modulus under even pressure, 22.5 GPa.

#### Grüneisen parameters

The force constants were calculated again in each of the twelve strained cells. A mode with eigenvector e and angular frequency ω then has γᵢ = −⟨e|∂D/∂εᵢ|e⟩/(2ω²) = −∂ln ω/∂εᵢ, where D is the dynamical matrix, and its volume parameter is the mean of γ along x, y and z. The optical modes at Γ are these. Modes within 0.005 THz share their mean. No separate long-range electric term is added to the phonons, so the splitting of longitudinal from transverse optical modes is missing at Γ and rough near it.

| Mode | THz | Mostly | γ xx | γ yy | γ zz | γ volume |
| --- | --- | --- | --- | --- | --- | --- |
| 4 | 0.47 | Cl 66% | −0.41 | −13.32 | 4.58 | −3.05 |
| 5 | 0.50 | Cl 94% | 28.14 | −8.84 | 25.40 | 14.90 |
| 6 | 0.64 | Tl 90% | 9.69 | −1.95 | 1.48 | 3.08 |
| 7 | 0.66 | Tl 97% | 5.79 | 0.46 | 6.77 | 4.34 |
| 8 | 0.69 | Tl 96% | 5.83 | −0.04 | 4.01 | 3.27 |
| 9 | 0.75 | Tl 82% | 8.20 | −0.27 | 2.83 | 3.58 |
| 10 | 0.86 | Tl 94% | 4.26 | 0.04 | 6.86 | 3.72 |
| 11 | 0.91 | Tl 90% | 5.96 | −0.32 | 7.22 | 4.28 |
| 12 | 0.93 | Tl 81% | 4.15 | 1.13 | 5.62 | 3.64 |
| 13 | 0.99 | Tl 87% | 4.27 | −0.11 | 3.46 | 2.54 |
| 14 | 1.03 | Tl 80% | 3.01 | 0.04 | 4.61 | 2.56 |
| 15 | 1.05 | Tl 68% | 4.21 | −0.61 | 4.86 | 2.82 |
| 16 | 1.08 | Tl 68% | 5.61 | −0.28 | 3.16 | 2.83 |
| 17 | 1.10 | Cl 43% | 4.12 | −3.04 | 4.01 | 1.70 |
| 18 | 1.19 | Rb 39% | 4.20 | 0.19 | 3.97 | 2.79 |
| 19 | 1.24 | Rb 55% | 3.09 | 0.51 | 2.45 | 2.02 |
| 20 | 1.28 | Rb 47% | 3.03 | 1.18 | 2.39 | 2.20 |
| 21 | 1.31 | Rb 53% | 2.43 | 0.67 | 3.20 | 2.10 |
| 22 | 1.35 | Rb 58% | 3.10 | 0.65 | 3.34 | 2.36 |
| 23 | 1.40 | K 32% | 4.65 | 1.32 | 5.51 | 3.83 |
| 24 | 1.46 | K 50% | 2.15 | −0.26 | 3.31 | 1.73 |
| 25 | 1.47 | Cl 43% | 4.24 | 1.15 | 5.40 | 3.59 |
| 26 | 1.51 | K 63% | 3.48 | 1.11 | 5.12 | 3.23 |
| 27 | 1.66 | K 56% | 2.19 | 0.52 | 4.72 | 2.48 |
| 28 | 1.67 | Cl 48% | 2.94 | 0.65 | 2.02 | 1.87 |
| 29 | 1.69 | Cl 53% | 2.26 | −0.21 | 1.94 | 1.33 |
| 30 | 1.74 | Cl 62% | 5.46 | 1.21 | 2.75 | 3.14 |
| 31 | 1.79 | Rb 39% | 2.97 | 1.36 | 3.95 | 2.76 |
| 32 | 1.81 | Cl 37% | 2.32 | 1.53 | 3.18 | 2.35 |
| 33 | 1.85 | Cl 51% | 3.65 | 1.30 | 3.75 | 2.90 |
| 34 | 1.88 | Cl 54% | 2.61 | 0.93 | 3.06 | 2.20 |
| 35 | 1.92 | Cl 48% | 2.77 | 0.78 | 3.97 | 2.51 |
| 36 | 1.94 | Cl 41% | 3.24 | 0.58 | 3.11 | 2.31 |
| 37 | 1.96 | Cl 56% | 3.45 | 0.68 | 2.37 | 2.17 |
| 38 | 1.97 | Cl 61% | 1.86 | 1.35 | 3.97 | 2.39 |
| 39 | 2.00 | Cl 54% | 3.41 | 0.77 | 3.12 | 2.43 |
| 40 | 2.09 | Cl 47% | 3.02 | 0.48 | 2.38 | 1.96 |
| 41 | 2.13 | Cl 48% | 3.73 | 1.05 | 2.70 | 2.49 |
| 42 | 2.15 | Rb 30% | 3.65 | 0.68 | 2.45 | 2.26 |
| 43 | 2.17 | Cl 47% | 2.46 | 0.61 | 3.17 | 2.08 |
| 44 | 2.24 | Cl 44% | 2.35 | 0.68 | 3.31 | 2.11 |
| 45 | 2.25 | K 37% | 3.65 | 0.39 | 4.04 | 2.69 |
| 46 | 2.26 | Cl 41% | 2.72 | 0.50 | 3.02 | 2.08 |
| 47 | 2.28 | Cl 42% | 3.68 | 0.83 | 3.00 | 2.50 |
| 48 | 2.32 | Cl 37% | 3.13 | 0.47 | 2.77 | 2.13 |
| 49 | 2.35 | Rb 45% | 2.43 | 0.65 | 2.92 | 2.00 |
| 50 | 2.36 | Cl 41% | 3.06 | 0.74 | 3.38 | 2.40 |
| 51 | 2.39 | Cl 36% | 3.22 | 0.63 | 3.24 | 2.36 |
| 52 | 2.41 | Rb 38% | 2.70 | 0.47 | 2.44 | 1.87 |
| 53 | 2.44 | Cl 38% | 3.19 | 0.59 | 2.82 | 2.20 |
| 54 | 2.47 | Cl 78% | 2.54 | 2.16 | 2.47 | 2.39 |
| 55 | 2.54 | Cl 64% | 2.63 | 1.30 | 2.57 | 2.17 |
| 56 | 2.57 | Rb 39% | 3.03 | 0.43 | 1.80 | 1.75 |
| 57 | 2.62 | Cl 70% | 2.54 | 1.54 | 2.20 | 2.09 |
| 58 | 2.64 | Cl 82% | 2.46 | 2.07 | 2.36 | 2.29 |
| 59 | 2.67 | K 68% | 2.91 | 0.10 | 2.96 | 1.99 |
| 60 | 2.71 | K 66% | 2.81 | 0.02 | 2.49 | 1.77 |
| 61 | 2.79 | Cl 76% | 2.89 | 1.80 | 3.05 | 2.58 |
| 62 | 2.83 | Cl 56% | 2.44 | 0.94 | 2.64 | 2.01 |
| 63 | 2.85 | Cl 57% | 2.04 | 1.00 | 2.74 | 1.93 |
| 64 | 2.96 | K 62% | 2.01 | −0.07 | 2.27 | 1.40 |
| 65 | 3.01 | Cl 88% | 2.62 | 1.92 | 2.23 | 2.26 |
| 66 | 3.04 | K 81% | 1.80 | −0.33 | 3.25 | 1.57 |
| 67 | 3.18 | Cl 99% | 1.11 | 2.48 | 0.94 | 1.51 |
| 68 | 3.48 | Cl 95% | 1.31 | 2.37 | 1.41 | 1.70 |
| 69 | 3.50 | Cl 68% | 0.33 | 0.24 | 0.55 | 0.37 |
| 70 | 3.52 | Cl 66% | 0.34 | 0.18 | 0.53 | 0.35 |
| 71 | 3.56 | Cl 64% | 0.57 | 0.17 | 0.47 | 0.40 |
| 72 | 3.58 | Cl 64% | 0.60 | 0.30 | 0.42 | 0.44 |
| 73 | 3.66 | Cl 82% | 1.32 | 1.28 | 1.26 | 1.29 |
| 74 | 3.67 | Cl 70% | 0.83 | 0.48 | 0.83 | 0.71 |
| 75 | 3.67 | Cl 78% | 1.32 | 0.95 | 1.10 | 1.12 |
| 76 | 3.70 | Cl 94% | 1.43 | 0.93 | 0.94 | 1.10 |
| 77 | 3.71 | Cl 85% | 1.15 | 0.78 | 1.19 | 1.04 |
| 78 | 3.88 | Cl 95% | 1.24 | 0.74 | 1.49 | 1.16 |
| 79 | 3.89 | Cl 95% | 1.46 | 0.62 | 1.22 | 1.10 |
| 80 | 3.92 | Cl 95% | 0.81 | 0.58 | 1.67 | 1.02 |
| 81 | 3.94 | Cl 96% | 1.67 | 0.69 | 0.90 | 1.09 |
| 82 | 4.00 | Cl 63% | 0.10 | 0.84 | −0.14 | 0.27 |
| 83 | 4.01 | Cl 62% | −0.20 | 0.97 | 0.17 | 0.31 |
| 84 | 4.06 | Cl 62% | 0.05 | 0.90 | 0.04 | 0.33 |
| 85 | 4.06 | Cl 61% | 0.05 | 0.90 | 0.04 | 0.33 |
| 86 | 4.13 | Cl 62% | 0.17 | 0.78 | 0.41 | 0.45 |
| 87 | 4.14 | Cl 61% | 0.35 | 0.76 | 0.21 | 0.44 |
| 88 | 4.53 | Cl 82% | 0.57 | −0.01 | 0.48 | 0.34 |
| 89 | 4.55 | Cl 82% | 0.64 | −0.11 | 0.49 | 0.34 |
| 90 | 4.60 | Cl 82% | 0.50 | −0.06 | 0.72 | 0.39 |
| 91 | 4.61 | Cl 83% | 0.54 | −0.02 | 0.71 | 0.41 |
| 92 | 4.63 | Cl 84% | 0.79 | −0.11 | 0.60 | 0.43 |
| 93 | 4.65 | Cl 85% | 0.79 | −0.10 | 0.73 | 0.47 |
| 94 | 4.67 | Cl 85% | 0.80 | −0.08 | 0.77 | 0.50 |
| 95 | 4.69 | Cl 84% | 0.84 | 0.00 | 0.78 | 0.54 |
| 96 | 4.71 | Cl 86% | 0.84 | −0.19 | 0.72 | 0.46 |
| 97 | 4.72 | Cl 87% | 0.80 | −0.32 | 0.85 | 0.44 |
| 98 | 4.74 | Cl 84% | 0.98 | 0.06 | 0.75 | 0.59 |
| 99 | 4.79 | Cl 84% | 0.90 | 0.07 | 0.75 | 0.57 |
| 100 | 4.82 | Cl 84% | 0.88 | 0.18 | 0.85 | 0.63 |
| 101 | 4.84 | Cl 85% | 0.87 | 0.04 | 0.98 | 0.63 |
| 102 | 4.86 | Cl 84% | 0.92 | 0.20 | 0.95 | 0.69 |
| 103 | 4.87 | Cl 83% | 0.81 | 0.13 | 0.84 | 0.59 |
| 104 | 4.93 | Cl 78% | 0.83 | −0.17 | 0.79 | 0.49 |
| 105 | 4.94 | Cl 79% | 0.79 | −0.15 | 0.87 | 0.50 |
| 106 | 4.95 | Cl 65% | 0.50 | −0.88 | 0.52 | 0.05 |
| 107 | 4.99 | Cl 55% | 0.42 | −1.43 | 0.42 | −0.19 |
| 108 | 5.21 | Cl 86% | 0.74 | 0.32 | 0.51 | 0.52 |
| 109 | 5.22 | Cl 63% | 0.71 | −0.54 | 0.65 | 0.27 |
| 110 | 5.23 | Cl 99% | 0.41 | 0.78 | 0.87 | 0.69 |
| 111 | 5.25 | Cl 99% | 0.83 | 0.81 | 0.43 | 0.69 |
| 112 | 5.27 | Cl 99% | 0.50 | 0.93 | 0.83 | 0.75 |
| 113 | 5.36 | Cl 99% | 0.53 | 0.83 | 1.05 | 0.80 |
| 114 | 5.39 | Cl 98% | 1.00 | 0.78 | 0.61 | 0.80 |
| 115 | 5.95 | Cl 94% | 0.70 | 1.07 | 0.61 | 0.79 |
| 116 | 5.96 | Cl 93% | 0.77 | 1.08 | 0.56 | 0.80 |
| 117 | 6.00 | Cl 93% | 0.69 | 0.99 | 0.64 | 0.77 |
| 118 | 6.02 | Cl 93% | 0.72 | 1.03 | 0.69 | 0.81 |
| 119 | 6.03 | Cl 92% | 0.81 | 1.03 | 0.65 | 0.83 |
| 120 | 6.09 | Cl 92% | 0.64 | 1.03 | 0.83 | 0.84 |
| 121 | 6.10 | Cl 91% | 0.73 | 0.99 | 0.80 | 0.84 |
| 122 | 6.14 | Cl 92% | 0.56 | 1.12 | 0.99 | 0.89 |
| 123 | 6.16 | Cl 92% | 0.54 | 1.03 | 0.98 | 0.85 |
| 124 | 6.19 | Cl 92% | 0.61 | 1.11 | 0.98 | 0.90 |
| 125 | 6.24 | Cl 90% | 1.02 | 1.14 | 0.60 | 0.92 |
| 126 | 6.29 | Cl 91% | 1.04 | 1.10 | 0.64 | 0.92 |
| 127 | 6.61 | Cl 100% | 0.40 | 0.89 | 0.41 | 0.57 |
| 128 | 6.67 | Cl 99% | 0.49 | 0.93 | 0.45 | 0.63 |
| 129 | 6.74 | Cl 99% | 0.53 | 0.89 | 0.55 | 0.65 |
| 130 | 6.88 | Cl 100% | 0.81 | 0.94 | 0.82 | 0.86 |
| 131 | 6.89 | Cl 100% | 0.81 | 0.94 | 0.82 | 0.86 |
| 132 | 7.09 | Cl 97% | 0.72 | 1.25 | 1.07 | 1.02 |
| 133 | 7.11 | Cl 97% | 1.02 | 1.22 | 0.80 | 1.01 |
| 134 | 7.15 | Cl 98% | 0.74 | 1.07 | 1.15 | 0.98 |
| 135 | 7.16 | Cl 98% | 1.21 | 1.04 | 0.72 | 0.99 |
| 136 | 7.41 | Cl 91% | 0.40 | 0.39 | 0.68 | 0.49 |
| 137 | 7.44 | Cl 91% | 0.38 | 0.39 | 0.73 | 0.50 |
| 138 | 7.49 | Cl 90% | 0.71 | 0.41 | 0.51 | 0.54 |
| 139 | 7.50 | Cl 91% | 0.66 | 0.46 | 0.57 | 0.56 |
| 140 | 7.53 | Cl 88% | 0.71 | 0.41 | 0.55 | 0.56 |
| 141 | 7.54 | Cl 86% | 0.67 | 0.57 | 0.63 | 0.62 |
| 142 | 7.62 | V 59% | 0.52 | 1.23 | 0.80 | 0.85 |
| 143 | 7.63 | V 59% | 0.84 | 1.27 | 0.51 | 0.88 |
| 144 | 7.65 | V 59% | 0.78 | 1.19 | 0.55 | 0.84 |
| 145 | 7.66 | V 57% | 0.56 | 1.22 | 0.77 | 0.85 |
| 146 | 7.67 | V 56% | 0.65 | 1.30 | 0.76 | 0.90 |
| 147 | 7.68 | V 52% | 0.66 | 1.23 | 0.69 | 0.86 |
| 148 | 7.85 | Cl 99% | 0.60 | 0.48 | 0.60 | 0.56 |
| 149 | 7.91 | Cl 96% | 0.65 | 0.50 | 0.64 | 0.60 |
| 150 | 8.02 | V 67% | 0.62 | 0.61 | 0.63 | 0.62 |
| 151 | 8.04 | V 64% | 0.66 | 0.62 | 0.65 | 0.64 |
| 152 | 8.07 | V 64% | 0.69 | 0.72 | 0.64 | 0.68 |
| 153 | 8.34 | Cl 98% | 0.91 | 0.77 | 0.89 | 0.86 |
| 154 | 8.56 | V 53% | 0.67 | 1.18 | 0.51 | 0.79 |
| 155 | 8.59 | V 53% | 0.48 | 1.16 | 0.69 | 0.77 |
| 156 | 8.60 | V 53% | 0.51 | 1.18 | 0.67 | 0.79 |
| 157 | 8.61 | V 53% | 0.66 | 1.17 | 0.52 | 0.79 |
| 158 | 8.64 | V 53% | 0.62 | 1.16 | 0.58 | 0.79 |
| 159 | 8.65 | V 52% | 0.66 | 1.13 | 0.54 | 0.78 |
| 160 | 8.71 | V 52% | 0.51 | 1.08 | 0.75 | 0.78 |
| 161 | 8.73 | V 52% | 0.51 | 1.13 | 0.72 | 0.79 |
| 162 | 8.76 | V 52% | 0.50 | 1.17 | 0.76 | 0.81 |
| 163 | 8.78 | V 52% | 0.53 | 1.08 | 0.73 | 0.78 |
| 164 | 8.85 | V 51% | 0.95 | 0.98 | 0.35 | 0.76 |
| 165 | 8.89 | V 52% | 1.00 | 0.99 | 0.28 | 0.75 |
| 166 | 9.10 | V 53% | 0.37 | 0.85 | 0.96 | 0.73 |
| 167 | 9.10 | V 53% | 0.37 | 0.85 | 0.96 | 0.73 |
| 168 | 9.22 | V 54% | 0.70 | 0.88 | 0.57 | 0.72 |
| 169 | 9.24 | V 54% | 0.62 | 0.95 | 0.57 | 0.71 |
| 170 | 9.28 | V 53% | 0.72 | 0.70 | 0.62 | 0.68 |
| 171 | 9.30 | V 54% | 0.61 | 0.74 | 0.59 | 0.65 |
| 172 | 9.30 | V 54% | 0.61 | 0.74 | 0.59 | 0.65 |
| 173 | 9.33 | V 54% | 0.62 | 0.82 | 0.59 | 0.68 |
| 174 | 9.34 | V 53% | 0.69 | 0.81 | 0.56 | 0.69 |
| 175 | 9.37 | V 52% | 0.65 | 0.75 | 0.62 | 0.67 |
| 176 | 9.68 | V 51% | 0.56 | 1.11 | 0.56 | 0.75 |
| 177 | 9.69 | V 50% | 0.56 | 1.04 | 0.64 | 0.75 |
| 178 | 9.70 | V 51% | 0.70 | 1.05 | 0.46 | 0.74 |
| 179 | 9.71 | V 50% | 0.58 | 1.00 | 0.64 | 0.74 |
| 180 | 9.71 | V 51% | 0.58 | 1.00 | 0.64 | 0.74 |

Over the whole mesh, with the branches numbered by frequency at each wave vector:

| Branch | Range (THz) | Mean γ | Its standard deviation | Heat capacity at 300 K (k) | Mostly |
| --- | --- | --- | --- | --- | --- |
| 1 | 0.17 to 0.61 | 2.04 | 1.23 | 0.999 | Tl 60% |
| 2 | 0.17 to 0.64 | 2.10 | 0.85 | 0.999 | Tl 65% |
| 3 | 0.27 to 0.67 | 2.60 | 1.02 | 0.999 | Tl 78% |
| 4 | 0.55 to 0.69 | 3.33 | 1.04 | 0.999 | Tl 86% |
| 5 | 0.57 to 0.78 | 3.29 | 1.22 | 0.999 | Tl 76% |
| 6 | 0.64 to 0.83 | 3.25 | 0.62 | 0.999 | Tl 74% |
| 7 | 0.66 to 0.88 | 3.23 | 1.04 | 0.999 | Tl 68% |
| 8 | 0.69 to 0.93 | 3.45 | 0.93 | 0.998 | Tl 70% |
| 9 | 0.75 to 0.95 | 3.04 | 0.62 | 0.998 | Tl 67% |
| 10 | 0.85 to 0.99 | 3.07 | 0.83 | 0.998 | Tl 66% |
| 11 | 0.89 to 1.02 | 3.00 | 0.65 | 0.998 | Tl 66% |
| 12 | 0.93 to 1.05 | 2.84 | 0.62 | 0.998 | Tl 62% |
| 13 | 0.98 to 1.10 | 2.74 | 0.62 | 0.998 | Tl 59% |
| 14 | 1.00 to 1.14 | 2.71 | 0.64 | 0.998 | Tl 49% |
| 15 | 1.02 to 1.18 | 2.78 | 0.76 | 0.997 | Tl 44% |
| 16 | 1.07 to 1.21 | 2.72 | 0.50 | 0.997 | Tl 36% |
| 17 | 1.11 to 1.26 | 2.59 | 0.45 | 0.997 | Cl 32% |
| 18 | 1.15 to 1.30 | 2.56 | 0.42 | 0.997 | Cl 33% |
| 19 | 1.19 to 1.34 | 2.68 | 0.45 | 0.997 | Cl 34% |
| 20 | 1.23 to 1.37 | 2.64 | 0.40 | 0.996 | Rb 34% |
| 21 | 1.27 to 1.41 | 2.65 | 0.39 | 0.996 | Cl 34% |
| 22 | 1.30 to 1.45 | 2.70 | 0.39 | 0.996 | Cl 34% |
| 23 | 1.33 to 1.49 | 2.55 | 0.35 | 0.996 | Cl 32% |
| 24 | 1.36 to 1.51 | 2.62 | 0.43 | 0.996 | Cl 35% |
| 25 | 1.42 to 1.54 | 2.70 | 0.32 | 0.995 | Cl 33% |
| 26 | 1.44 to 1.59 | 2.71 | 0.29 | 0.995 | Cl 35% |
| 27 | 1.49 to 1.61 | 2.80 | 0.40 | 0.995 | Cl 38% |
| 28 | 1.54 to 1.66 | 2.74 | 0.41 | 0.995 | Cl 39% |
| 29 | 1.59 to 1.70 | 2.71 | 0.43 | 0.994 | Cl 45% |
| 30 | 1.62 to 1.75 | 2.66 | 0.36 | 0.994 | Cl 42% |
| 31 | 1.68 to 1.78 | 2.71 | 0.44 | 0.994 | Cl 47% |
| 32 | 1.70 to 1.82 | 2.74 | 0.41 | 0.993 | Cl 51% |
| 33 | 1.74 to 1.84 | 2.61 | 0.39 | 0.993 | Cl 49% |
| 34 | 1.78 to 1.89 | 2.55 | 0.35 | 0.993 | Cl 50% |
| 35 | 1.83 to 1.94 | 2.43 | 0.30 | 0.992 | Cl 49% |
| 36 | 1.87 to 1.98 | 2.35 | 0.29 | 0.992 | Cl 47% |
| 37 | 1.90 to 2.00 | 2.32 | 0.23 | 0.992 | Cl 46% |
| 38 | 1.93 to 2.05 | 2.36 | 0.22 | 0.992 | Cl 44% |
| 39 | 1.98 to 2.08 | 2.32 | 0.20 | 0.991 | Cl 45% |
| 40 | 2.03 to 2.13 | 2.30 | 0.16 | 0.991 | Cl 43% |
| 41 | 2.06 to 2.15 | 2.29 | 0.17 | 0.991 | Cl 42% |
| 42 | 2.10 to 2.19 | 2.28 | 0.16 | 0.990 | Cl 44% |
| 43 | 2.13 to 2.23 | 2.29 | 0.20 | 0.990 | Cl 42% |
| 44 | 2.16 to 2.26 | 2.21 | 0.22 | 0.990 | Cl 42% |
| 45 | 2.21 to 2.28 | 2.28 | 0.20 | 0.989 | Cl 38% |
| 46 | 2.23 to 2.31 | 2.28 | 0.25 | 0.989 | Cl 38% |
| 47 | 2.26 to 2.34 | 2.30 | 0.24 | 0.989 | Cl 36% |
| 48 | 2.28 to 2.38 | 2.29 | 0.24 | 0.989 | Cl 36% |
| 49 | 2.32 to 2.42 | 2.23 | 0.23 | 0.988 | Cl 37% |
| 50 | 2.34 to 2.44 | 2.08 | 0.22 | 0.988 | Cl 40% |
| 51 | 2.37 to 2.49 | 1.94 | 0.27 | 0.988 | Cl 44% |
| 52 | 2.41 to 2.51 | 1.93 | 0.23 | 0.987 | Cl 42% |
| 53 | 2.43 to 2.56 | 1.89 | 0.17 | 0.987 | Cl 40% |
| 54 | 2.47 to 2.60 | 1.84 | 0.15 | 0.986 | Cl 41% |
| 55 | 2.52 to 2.63 | 1.84 | 0.16 | 0.986 | Cl 42% |
| 56 | 2.54 to 2.67 | 1.95 | 0.20 | 0.985 | Cl 43% |
| 57 | 2.58 to 2.72 | 1.83 | 0.33 | 0.985 | Cl 52% |
| 58 | 2.59 to 2.76 | 1.74 | 0.44 | 0.985 | Cl 56% |
| 59 | 2.68 to 2.81 | 1.62 | 0.30 | 0.984 | Cl 48% |
| 60 | 2.72 to 2.84 | 1.58 | 0.35 | 0.984 | Cl 52% |
| 61 | 2.74 to 2.92 | 1.67 | 0.49 | 0.983 | Cl 58% |
| 62 | 2.78 to 2.95 | 1.47 | 0.23 | 0.983 | Cl 49% |
| 63 | 2.82 to 3.01 | 1.70 | 0.31 | 0.982 | Cl 73% |
| 64 | 2.89 to 3.03 | 1.26 | 0.19 | 0.982 | Cl 47% |
| 65 | 2.93 to 3.07 | 1.52 | 0.44 | 0.981 | Cl 65% |
| 66 | 3.02 to 3.13 | 1.57 | 0.18 | 0.980 | Cl 47% |
| 67 | 3.04 to 3.28 | 1.54 | 0.21 | 0.979 | Cl 72% |
| 68 | 3.10 to 3.33 | 1.17 | 0.52 | 0.979 | Cl 72% |
| 69 | 3.12 to 3.39 | 1.08 | 0.39 | 0.978 | Cl 70% |
| 70 | 3.14 to 3.48 | 1.47 | 0.20 | 0.977 | Cl 78% |
| 71 | 3.17 to 3.56 | 1.16 | 0.29 | 0.976 | Cl 78% |
| 72 | 3.20 to 3.64 | 1.34 | 0.31 | 0.976 | Cl 87% |
| 73 | 3.23 to 3.65 | 1.25 | 0.23 | 0.975 | Cl 88% |
| 74 | 3.28 to 3.69 | 1.40 | 0.24 | 0.974 | Cl 89% |
| 75 | 3.32 to 3.73 | 1.06 | 0.43 | 0.974 | Cl 80% |
| 76 | 3.35 to 3.76 | 1.19 | 0.40 | 0.973 | Cl 82% |
| 77 | 3.41 to 3.79 | 1.13 | 0.47 | 0.973 | Cl 81% |
| 78 | 3.52 to 3.85 | 1.35 | 0.50 | 0.972 | Cl 86% |
| 79 | 3.84 to 4.35 | 0.21 | 0.23 | 0.965 | Cl 65% |
| 80 | 3.87 to 4.37 | 0.42 | 0.32 | 0.965 | Cl 72% |
| 81 | 3.88 to 4.38 | 0.46 | 0.27 | 0.964 | Cl 72% |
| 82 | 4.03 to 4.40 | 0.37 | 0.13 | 0.963 | Cl 71% |
| 83 | 4.05 to 4.43 | 0.41 | 0.09 | 0.962 | Cl 71% |
| 84 | 4.10 to 4.46 | 0.44 | 0.09 | 0.962 | Cl 72% |
| 85 | 4.12 to 4.48 | 0.47 | 0.12 | 0.961 | Cl 72% |
| 86 | 4.16 to 4.51 | 0.52 | 0.13 | 0.961 | Cl 75% |
| 87 | 4.19 to 4.52 | 0.55 | 0.15 | 0.960 | Cl 77% |
| 88 | 4.45 to 4.54 | 0.30 | 0.10 | 0.958 | Cl 81% |
| 89 | 4.50 to 4.55 | 0.32 | 0.07 | 0.957 | Cl 81% |
| 90 | 4.54 to 4.60 | 0.39 | 0.05 | 0.957 | Cl 81% |
| 91 | 4.56 to 4.61 | 0.36 | 0.06 | 0.956 | Cl 80% |
| 92 | 4.58 to 4.64 | 0.39 | 0.07 | 0.956 | Cl 81% |
| 93 | 4.59 to 4.66 | 0.40 | 0.06 | 0.956 | Cl 81% |
| 94 | 4.60 to 4.68 | 0.47 | 0.06 | 0.955 | Cl 82% |
| 95 | 4.62 to 4.70 | 0.49 | 0.08 | 0.955 | Cl 81% |
| 96 | 4.64 to 4.74 | 0.48 | 0.10 | 0.954 | Cl 81% |
| 97 | 4.66 to 4.77 | 0.43 | 0.11 | 0.954 | Cl 80% |
| 98 | 4.66 to 4.79 | 0.44 | 0.09 | 0.954 | Cl 81% |
| 99 | 4.69 to 4.82 | 0.51 | 0.08 | 0.953 | Cl 81% |
| 100 | 4.71 to 4.84 | 0.54 | 0.10 | 0.953 | Cl 81% |
| 101 | 4.72 to 4.85 | 0.55 | 0.08 | 0.952 | Cl 81% |
| 102 | 4.74 to 4.88 | 0.53 | 0.09 | 0.952 | Cl 81% |
| 103 | 4.77 to 4.90 | 0.54 | 0.09 | 0.952 | Cl 81% |
| 104 | 4.79 to 4.93 | 0.53 | 0.13 | 0.951 | Cl 80% |
| 105 | 4.82 to 4.97 | 0.53 | 0.15 | 0.950 | Cl 80% |
| 106 | 4.86 to 5.04 | 0.38 | 0.25 | 0.950 | Cl 73% |
| 107 | 4.89 to 5.05 | 0.39 | 0.28 | 0.949 | Cl 72% |
| 108 | 4.92 to 5.19 | 0.33 | 0.29 | 0.948 | Cl 67% |
| 109 | 5.20 to 5.40 | 0.69 | 0.02 | 0.942 | Cl 99% |
| 110 | 5.23 to 5.42 | 0.69 | 0.02 | 0.942 | Cl 98% |
| 111 | 5.26 to 5.47 | 0.74 | 0.02 | 0.941 | Cl 98% |
| 112 | 5.28 to 5.52 | 0.75 | 0.01 | 0.940 | Cl 98% |
| 113 | 5.37 to 5.55 | 0.80 | 0.03 | 0.939 | Cl 98% |
| 114 | 5.40 to 5.57 | 0.80 | 0.02 | 0.938 | Cl 98% |
| 115 | 5.57 to 5.89 | 0.78 | 0.03 | 0.933 | Cl 95% |
| 116 | 5.59 to 5.93 | 0.78 | 0.02 | 0.932 | Cl 95% |
| 117 | 5.62 to 6.00 | 0.81 | 0.02 | 0.931 | Cl 95% |
| 118 | 5.65 to 6.06 | 0.82 | 0.02 | 0.930 | Cl 94% |
| 119 | 5.73 to 6.08 | 0.86 | 0.03 | 0.929 | Cl 94% |
| 120 | 5.76 to 6.10 | 0.86 | 0.02 | 0.928 | Cl 93% |
| 121 | 6.10 to 6.46 | 0.82 | 0.02 | 0.920 | Cl 92% |
| 122 | 6.11 to 6.49 | 0.83 | 0.03 | 0.920 | Cl 91% |
| 123 | 6.14 to 6.57 | 0.86 | 0.02 | 0.919 | Cl 91% |
| 124 | 6.19 to 6.60 | 0.88 | 0.02 | 0.917 | Cl 90% |
| 125 | 6.26 to 6.63 | 0.90 | 0.04 | 0.916 | Cl 90% |
| 126 | 6.30 to 6.65 | 0.92 | 0.04 | 0.915 | Cl 90% |
| 127 | 6.63 to 6.71 | 0.68 | 0.14 | 0.910 | Cl 96% |
| 128 | 6.65 to 6.76 | 0.73 | 0.13 | 0.910 | Cl 95% |
| 129 | 6.69 to 6.78 | 0.78 | 0.11 | 0.908 | Cl 95% |
| 130 | 6.73 to 6.87 | 0.82 | 0.05 | 0.907 | Cl 95% |
| 131 | 6.79 to 6.93 | 0.79 | 0.07 | 0.906 | Cl 95% |
| 132 | 6.82 to 7.05 | 0.80 | 0.10 | 0.905 | Cl 95% |
| 133 | 6.86 to 7.16 | 0.90 | 0.08 | 0.903 | Cl 92% |
| 134 | 6.91 to 7.25 | 0.90 | 0.15 | 0.900 | Cl 91% |
| 135 | 6.98 to 7.33 | 0.83 | 0.19 | 0.898 | Cl 91% |
| 136 | 6.99 to 7.38 | 0.52 | 0.11 | 0.897 | Cl 92% |
| 137 | 7.06 to 7.42 | 0.53 | 0.03 | 0.896 | Cl 92% |
| 138 | 7.11 to 7.49 | 0.56 | 0.04 | 0.894 | Cl 91% |
| 139 | 7.48 to 7.77 | 0.53 | 0.02 | 0.885 | Cl 91% |
| 140 | 7.54 to 7.79 | 0.58 | 0.03 | 0.884 | Cl 89% |
| 141 | 7.58 to 7.83 | 0.71 | 0.11 | 0.882 | Cl 69% |
| 142 | 7.63 to 7.86 | 0.76 | 0.10 | 0.882 | Cl 62% |
| 143 | 7.65 to 7.89 | 0.79 | 0.08 | 0.881 | Cl 58% |
| 144 | 7.66 to 7.91 | 0.83 | 0.04 | 0.880 | Cl 54% |
| 145 | 7.68 to 7.93 | 0.83 | 0.04 | 0.880 | Cl 55% |
| 146 | 7.69 to 7.96 | 0.81 | 0.07 | 0.879 | Cl 59% |
| 147 | 7.70 to 7.97 | 0.81 | 0.04 | 0.879 | Cl 64% |
| 148 | 7.83 to 8.03 | 0.74 | 0.09 | 0.876 | Cl 76% |
| 149 | 7.88 to 8.07 | 0.76 | 0.10 | 0.875 | Cl 74% |
| 150 | 7.95 to 8.10 | 0.76 | 0.09 | 0.873 | Cl 63% |
| 151 | 8.04 to 8.22 | 0.72 | 0.08 | 0.871 | V 55% |
| 152 | 8.08 to 8.25 | 0.73 | 0.08 | 0.870 | V 55% |
| 153 | 8.11 to 8.35 | 0.79 | 0.06 | 0.868 | Cl 55% |
| 154 | 8.16 to 8.51 | 0.82 | 0.03 | 0.864 | V 51% |
| 155 | 8.22 to 8.52 | 0.82 | 0.04 | 0.863 | V 51% |
| 156 | 8.24 to 8.55 | 0.82 | 0.04 | 0.862 | V 50% |
| 157 | 8.34 to 8.63 | 0.76 | 0.08 | 0.860 | V 53% |
| 158 | 8.36 to 8.66 | 0.76 | 0.07 | 0.859 | V 53% |
| 159 | 8.44 to 8.70 | 0.76 | 0.08 | 0.857 | V 52% |
| 160 | 8.55 to 8.81 | 0.69 | 0.06 | 0.853 | V 56% |
| 161 | 8.58 to 8.83 | 0.70 | 0.06 | 0.852 | V 55% |
| 162 | 8.71 to 9.03 | 0.72 | 0.05 | 0.849 | V 55% |
| 163 | 8.79 to 9.05 | 0.75 | 0.02 | 0.846 | V 54% |
| 164 | 8.81 to 9.13 | 0.74 | 0.02 | 0.845 | V 53% |
| 165 | 8.86 to 9.16 | 0.74 | 0.02 | 0.844 | V 53% |
| 166 | 8.98 to 9.19 | 0.70 | 0.04 | 0.840 | V 53% |
| 167 | 9.04 to 9.22 | 0.70 | 0.04 | 0.839 | V 53% |
| 168 | 9.06 to 9.25 | 0.71 | 0.03 | 0.838 | V 53% |
| 169 | 9.07 to 9.28 | 0.69 | 0.05 | 0.837 | V 53% |
| 170 | 9.25 to 9.31 | 0.67 | 0.03 | 0.835 | V 53% |
| 171 | 9.27 to 9.37 | 0.68 | 0.03 | 0.834 | V 53% |
| 172 | 9.28 to 9.42 | 0.69 | 0.03 | 0.833 | V 52% |
| 173 | 9.31 to 9.44 | 0.69 | 0.03 | 0.832 | V 52% |
| 174 | 9.36 to 9.49 | 0.69 | 0.03 | 0.830 | V 52% |
| 175 | 9.38 to 9.54 | 0.70 | 0.03 | 0.829 | V 51% |
| 176 | 9.43 to 9.60 | 0.71 | 0.03 | 0.828 | V 51% |
| 177 | 9.47 to 9.63 | 0.72 | 0.03 | 0.826 | V 51% |
| 178 | 9.58 to 9.89 | 0.74 | 0.01 | 0.822 | V 50% |
| 179 | 9.62 to 9.96 | 0.74 | 0.01 | 0.818 | V 50% |
| 180 | 9.64 to 10.06 | 0.75 | 0.01 | 0.816 | Cl 50% |

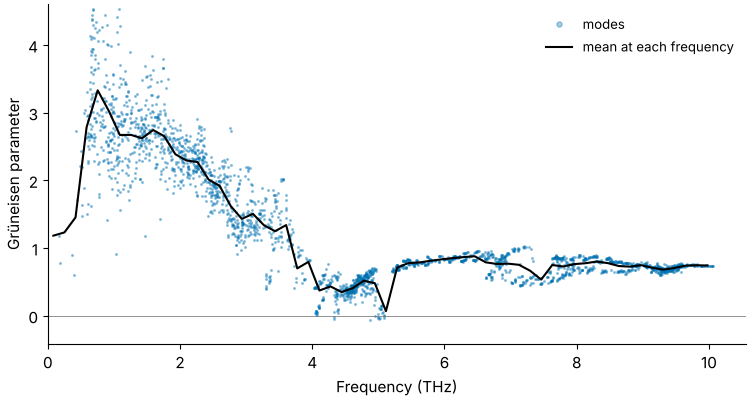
The volume Grüneisen parameters of 2,500 modes of ordering F3-1213 picked at random from the mesh, of which 11 lie outside the plot. A positive one softens as the crystal swells. Modes with a negative one hold 0.3% of the heat capacity at 300 K.

#### Expansion to first order

Warming at a fixed cell builds up a thermal pressure, positive in compression, whose slope with temperature is Σ c·γᵢ/V over the modes, where c is a mode's heat capacity. Letting the cell yield turns that into α = S·Σ c·γ/V. At 300 K, Cv = 2.8218 k per atom and V = 24.674 Å³ per atom, so Cv/V = 1.5789 MPa/K.

| Direction | γ, weighted by heat capacity | Thermal pressure's slope (MPa/K) | α (10⁻⁶/K) |
| --- | --- | --- | --- |
| xx | 1.751 | 2.764 | 53.58 |
| yy | 0.636 | 1.004 | −8.82 |
| zz | 1.728 | 2.729 | 52.43 |
| yz | −0.016 | −0.026 | −2.95 |
| xz | −0.063 | −0.099 | −7.65 |
| xy | −0.035 | −0.055 | −15.85 |

The first three add up to a volume coefficient of 97.2×10⁻⁶/K, and the shears are engineering strains. The tensor's principal values are −9.9, 49.8, 57.3×10⁻⁶/K. Zero-point motion alone swells the static cell by 0.79% in volume. The heat capacity at constant pressure adds T·V·α·C·α, which is 0.1523 k per atom at 300 K.

| T (K) | γ = αBV/Cv | α along a (10⁻⁶/K) | along b | along c | α volume | Volume over the static one (%) | Cp (J/(K mol of atoms)) |
| --- | --- | --- | --- | --- | --- | --- | --- |
| 30 | 2.479 | 26.89 | −12.45 | 13.47 | 39.48 | 0.839 | 5.354 |
| 40 | 2.269 | 32.96 | −14.02 | 18.68 | 50.23 | 0.885 | 7.462 |
| 50 | 2.089 | 37.20 | −14.70 | 22.73 | 58.15 | 0.939 | 9.401 |
| 75 | 1.788 | 43.65 | −14.48 | 29.37 | 71.39 | 1.102 | 13.551 |
| 100 | 1.627 | 47.19 | −13.29 | 33.27 | 79.70 | 1.292 | 16.694 |
| 125 | 1.537 | 49.33 | −12.09 | 35.71 | 85.21 | 1.498 | 18.964 |
| 150 | 1.484 | 50.71 | −11.13 | 37.32 | 88.95 | 1.716 | 20.592 |
| 200 | 1.428 | 52.29 | −9.84 | 39.20 | 93.40 | 2.174 | 22.670 |
| 250 | 1.400 | 53.11 | −9.10 | 40.18 | 95.79 | 2.647 | 23.905 |
| 300 | 1.385 | 53.59 | −8.64 | 40.75 | 97.19 | 3.130 | 24.728 |
| 350 | 1.376 | 53.88 | −8.35 | 41.11 | 98.07 | 3.618 | 25.331 |
| 400 | 1.370 | 54.08 | −8.16 | 41.35 | 98.66 | 4.110 | 25.810 |
| 450 | 1.365 | 54.21 | −8.02 | 41.52 | 99.07 | 4.604 | 26.213 |
| 500 | 1.362 | 54.31 | −7.92 | 41.64 | 99.37 | 5.101 | 26.566 |

Under 30 K the mesh is too coarse for the few modes that count. By 600 K the strain from warming has passed 1.7% in the mean or 3% in one direction, and a theory of first order gives no value.

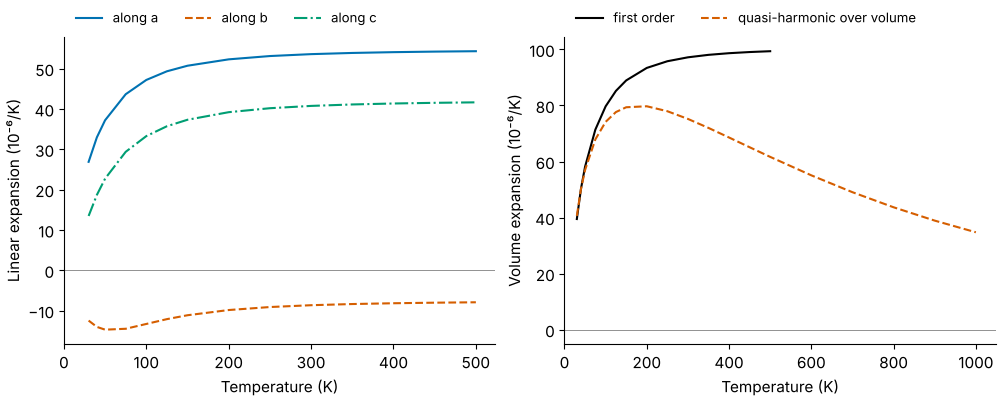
The coefficients of thermal expansion of ordering F3-1213, along the conventional cell's axes to first order (left) and of its volume (right). The first-order curves end before the strain from warming passes 1.7% in the mean or 3% in one direction. The quasi-harmonic curve ends where its least free energy leaves the volumes in the fit, or at 1,000 K.

#### The quasi-harmonic approximation over volume

At each of these volumes the cell's shape and the atoms were relaxed in the static potential, and the phonons were calculated again. Energies are in meV per atom, the static one being measured from the static minimum.

| Change (%) | Volume (Å³/atom) | Static energy | Static pressure (GPa) | Lowest mode (THz) | Mean (THz) | Phonons' free energy at 0 K | 300 K | 600 K | 900 K | In the fit |
| --- | --- | --- | --- | --- | --- | --- | --- | --- | --- | --- |
| −3.5 | 23.810 | 2.32 | 0.899 | 0.17 | 4.882 | 30.28 | −33.41 | −178.20 | −362.73 | no |
| −2.0 | 24.180 | 0.73 | 0.485 | 0.17 | 4.810 | 29.84 | −34.99 | −181.27 | −367.30 | yes |
| −1.0 | 24.427 | 0.18 | 0.233 | 0.17 | 4.764 | 29.55 | −36.05 | −183.34 | −370.39 | yes |
| 0.0 | 24.674 | 0.00 | 0.000 | 0.16 | 4.719 | 29.27 | −37.13 | −185.44 | −373.53 | yes |
| 1.0 | 24.921 | 0.17 | −0.216 | 0.16 | 4.674 | 29.00 | −38.36 | −187.84 | −377.10 | yes |
| 2.0 | 25.167 | 0.65 | −0.408 | 0.16 | 4.636 | 28.76 | −39.32 | −189.71 | −379.90 | yes |
| 3.5 | 25.537 | 1.89 | −0.661 | 0.15 | 4.583 | 28.43 | −40.69 | −192.37 | −383.87 | yes |
| 5.0 | 25.908 | 3.67 | −0.872 | 0.15 | 4.542 | 28.17 | −41.66 | −194.26 | −386.68 | yes |
| 7.0 | 26.401 | 6.72 | −1.093 | 0.10 | 4.495 | 27.89 | −42.84 | −196.55 | −390.10 | yes |
| 9.5 | 27.018 | 10.21 | −1.022 | 0.14 | 4.534 | 28.13 | −40.62 | −192.12 | −383.46 | no |

Modes that are imaginary or under 0.1 THz are left out of the sums, and take their entropy with them. So the fit uses the longest run of volumes round the static one in which a real lowest mode keeps a third of its frequency, the share that is left out changes by under 0.05%, the cell relaxed, and the results lie on smooth curves.

The static energy is fitted by a third-order Birch–Murnaghan curve, which gives the calculated pressures within 0.01 GPa, and the phonons' free energy by a parabola, which misses it at 300 K by at most 0.134 meV per atom. Their sum F is least at the equilibrium volume. There B = V·∂²F/∂V², α = (∂s/∂V)/B with s the entropy, and Cp = Cv + T·V·B·α².

| T (K) | Volume (Å³/atom) | B (GPa) | α volume (10⁻⁶/K) | The same to first order | Cp (J/(K mol of atoms)) |
| --- | --- | --- | --- | --- | --- |
| 0 | 24.8616 | 22.3 | 0.0 | 0.0 | 0.000 |
| 50 | 24.8999 | 22.2 | 57.0 | 58.2 | 9.468 |
| 75 | 24.9387 | 22.2 | 67.9 | 71.4 | 13.576 |
| 100 | 24.9837 | 22.2 | 74.2 | 79.7 | 16.673 |
| 125 | 25.0309 | 22.3 | 77.7 | 85.2 | 18.888 |
| 150 | 25.0803 | 22.3 | 79.4 | 88.9 | 20.453 |
| 200 | 25.1808 | 22.4 | 79.7 | 93.4 | 22.388 |
| 250 | 25.2801 | 22.6 | 78.0 | 95.8 | 23.463 |
| 300 | 25.3773 | 22.9 | 75.2 | 97.2 | 24.111 |
| 350 | 25.4706 | 23.2 | 72.0 | 98.1 | 24.527 |
| 400 | 25.5605 | 23.5 | 68.6 | 98.7 | 24.806 |
| 450 | 25.6460 | 23.9 | 65.1 | 99.1 | 24.999 |
| 500 | 25.7276 | 24.4 | 61.7 | 99.4 | 25.134 |
| 600 | 25.8781 | 25.4 | 55.1 | none | 25.298 |
| 700 | 26.0130 | 26.6 | 49.1 | none | 25.376 |
| 800 | 26.1334 | 27.9 | 43.7 | none | 25.407 |
| 900 | 26.2417 | 29.2 | 38.9 | none | 25.411 |
| 1000 | 26.3383 | 30.7 | 34.7 | none | 25.401 |

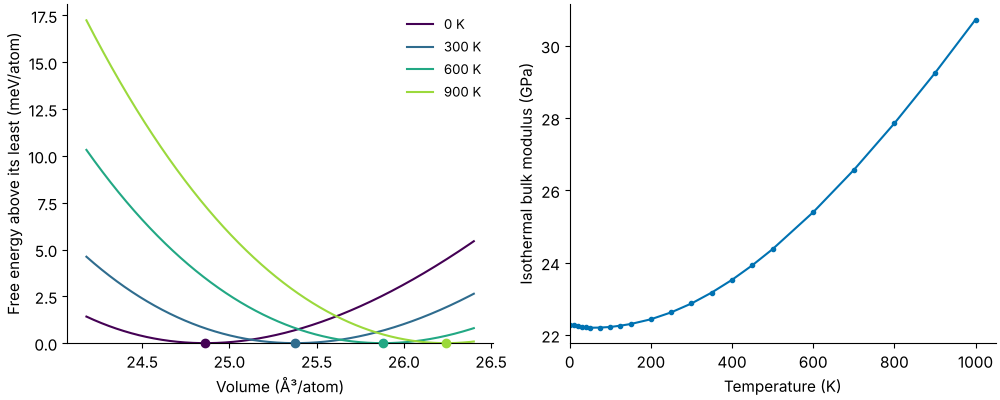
The fitted quasi-harmonic free energy of ordering F3-1213 against volume, each curve measured from its own lowest value, with a dot on each minimum that lies inside the range (left). The bulk modulus is the curvature at the minimum (right).

#### Error bars

The first-order calculation was repeated with a supercell of 240 atoms, a mesh of 4×4×4 and strains of ±1.0%. Its lowest mode is 0.22 THz. At 300 K the two runs give the following.

| Run | α along a (10⁻⁶/K) | along b | along c | α volume | γ = αBV/Cv | Static B (GPa) | Cp (J/(K mol of atoms)) | Entropy (J/(K mol of atoms)) |
| --- | --- | --- | --- | --- | --- | --- | --- | --- |
| Main | 53.59 | −8.64 | 40.75 | 97.19 | 1.38 | 22.50 | 24.73 | 38.44 |
| Repeated | 46.67 | −9.77 | 34.64 | 95.61 | 1.35 | 22.36 | 24.70 | 38.45 |

The fit over volume was repeated without an outer volume.

| Fit | B (GPa) | α volume (10⁻⁶/K) |
| --- | --- | --- |
| All volumes | 22.87 | 75.20 |
| Without the smallest | 23.73 | 73.25 |
| Without the largest | 22.59 | 76.83 |

| Value | Source | Arithmetic | Change |
| --- | --- | --- | --- |
| Volume expansion, first order (10⁻⁶/K) | supercell, mesh and strain | 95.61 − 97.19 | −1.58 |
| Volume expansion, first order (10⁻⁶/K) | the two theories | 75.20 − 97.19 | −21.99 |
| Volume expansion, quasi-harmonic over volume (10⁻⁶/K) | the two theories | 97.19 − 75.20 | 21.99 |
| Volume expansion, quasi-harmonic over volume (10⁻⁶/K) | the fit's range | 73.25 − 75.20 | −1.95 |
| Grüneisen parameter, αBV/Cv | supercell, mesh and strain | 1.35 − 1.38 | −0.03 |
| Grüneisen parameter, αBV/Cv | the two theories | −21.99 × 0.0143, which is BV/Cv in 10⁶ K | −0.31 |
| Cp (J/(K mol of atoms)) | supercell, mesh and strain | 24.70 − 24.73 | −0.03 |
| Cp (J/(K mol of atoms)) | the expansion's bar | 2 × 22.05/116.93 × 1.27, which is Cp − Cv; 116.93 is the sum of the principal expansions without their signs | 0.48 |
| Vibrational entropy (J/(K mol of atoms)) | supercell, mesh and strain | 38.45 − 38.44 | 0.01 |
| Static bulk modulus (GPa) | supercell, mesh and strain | 22.36 − 22.50 | −0.14 |
| Bulk modulus, quasi-harmonic over volume (GPa) | the fit's range | 23.73 − 22.87 | 0.86 |

A value's bar is the root of the sum of the squares of its changes, and at least one in the last place that is printed.

### Ordering F3-448

The ordering (P1, 60 atoms) was taken from DFT and relaxed again in the learned potential, since phonons need a structure at rest in the forces that are used. Its volume went from 24.951 to 24.674 Å³ per atom, a change of −1.1%, and the furthest that an atom moved within the cell was 0.134 Å. The conventional cell is then a = 11.884, b = 12.116 and c = 13.224 Å, with α = 116.1°, β = 116.6° and γ = 90.1°.

The force constants come from moving each of the 60 atoms of the primitive cell by ±0.02 Å along three axes, in a supercell of 300 atoms whose shortest repeat is 20.6 Å. On a mesh of 6×6×6 wave vectors, which avoids Γ, the frequencies reach 10.06 THz and average 4.72 THz. The lowest is 0.16 THz, so none is imaginary.

The mesh's modes are spread as follows, per atom of the crystal. Each mode is divided among the elements by their shares of its kinetic energy.

| Frequency (THz) | All | Cl | K | Rb | V | Tl |
| --- | --- | --- | --- | --- | --- | --- |
| 0.00 to 0.34 | 0.0035 | 0.0014 | 0.0002 | 0.0004 | 0.0006 | 0.0010 |
| 0.34 to 0.67 | 0.0515 | 0.0095 | 0.0010 | 0.0021 | 0.0042 | 0.0347 |
| 0.67 to 1.01 | 0.1330 | 0.0200 | 0.0037 | 0.0081 | 0.0072 | 0.0940 |
| 1.01 to 1.34 | 0.1531 | 0.0419 | 0.0118 | 0.0359 | 0.0132 | 0.0503 |
| 1.34 to 1.68 | 0.1532 | 0.0539 | 0.0393 | 0.0318 | 0.0152 | 0.0131 |
| 1.68 to 2.01 | 0.1375 | 0.0668 | 0.0198 | 0.0311 | 0.0166 | 0.0032 |
| 2.01 to 2.35 | 0.1804 | 0.0720 | 0.0344 | 0.0527 | 0.0199 | 0.0015 |
| 2.35 to 2.68 | 0.1448 | 0.0629 | 0.0368 | 0.0284 | 0.0158 | 0.0009 |
| 2.68 to 3.02 | 0.1156 | 0.0670 | 0.0289 | 0.0052 | 0.0141 | 0.0005 |
| 3.02 to 3.35 | 0.1153 | 0.0821 | 0.0195 | 0.0017 | 0.0117 | 0.0002 |
| 3.35 to 3.69 | 0.0875 | 0.0747 | 0.0015 | 0.0008 | 0.0105 | 0.0000 |
| 3.69 to 4.02 | 0.0414 | 0.0311 | 0.0004 | 0.0003 | 0.0096 | 0.0000 |
| 4.02 to 4.36 | 0.0833 | 0.0582 | 0.0003 | 0.0002 | 0.0246 | 0.0000 |
| 4.36 to 4.70 | 0.1992 | 0.1580 | 0.0006 | 0.0004 | 0.0401 | 0.0001 |
| 4.70 to 5.03 | 0.1923 | 0.1528 | 0.0006 | 0.0005 | 0.0384 | 0.0001 |
| 5.03 to 5.37 | 0.0477 | 0.0435 | 0.0001 | 0.0000 | 0.0041 | 0.0000 |
| 5.37 to 5.70 | 0.0863 | 0.0838 | 0.0003 | 0.0002 | 0.0020 | 0.0000 |
| 5.70 to 6.04 | 0.0617 | 0.0580 | 0.0002 | 0.0001 | 0.0034 | 0.0000 |
| 6.04 to 6.37 | 0.0625 | 0.0571 | 0.0001 | 0.0000 | 0.0053 | 0.0000 |
| 6.37 to 6.71 | 0.0802 | 0.0740 | 0.0000 | 0.0000 | 0.0062 | 0.0000 |
| 6.71 to 7.04 | 0.1017 | 0.0958 | 0.0001 | 0.0000 | 0.0058 | 0.0000 |
| 7.04 to 7.38 | 0.0591 | 0.0542 | 0.0001 | 0.0000 | 0.0048 | 0.0000 |
| 7.38 to 7.71 | 0.0713 | 0.0491 | 0.0001 | 0.0000 | 0.0221 | 0.0000 |
| 7.71 to 8.05 | 0.1318 | 0.0915 | 0.0001 | 0.0001 | 0.0401 | 0.0000 |
| 8.05 to 8.38 | 0.0924 | 0.0450 | 0.0000 | 0.0000 | 0.0474 | 0.0000 |
| 8.38 to 8.72 | 0.0765 | 0.0359 | 0.0000 | 0.0000 | 0.0406 | 0.0000 |
| 8.72 to 9.06 | 0.0806 | 0.0370 | 0.0000 | 0.0000 | 0.0435 | 0.0000 |
| 9.06 to 9.39 | 0.1398 | 0.0655 | 0.0001 | 0.0000 | 0.0741 | 0.0000 |
| 9.39 to 9.73 | 0.0873 | 0.0429 | 0.0001 | 0.0000 | 0.0443 | 0.0000 |
| 9.73 to 10.06 | 0.0293 | 0.0146 | 0.0000 | 0.0000 | 0.0147 | 0.0000 |

#### Heat capacity and entropy

With x = hν/kT, a mode adds k·x²eˣ/(eˣ − 1)² to the heat capacity, k[x/(eˣ − 1) − ln(1 − e⁻ˣ)] to the entropy, and hν/2 + kT ln(1 − e⁻ˣ) to the free energy. These are averaged over the mesh, and given per atom. The mean square frequency is 29.90 THz², which corresponds to a Debye temperature of (h/k)·√(5⟨ν²⟩/3) = 339 K.

| T (K) | Free energy (meV) | Energy (meV) | Entropy (k) | Cv (k) | Cv (J/(g K)) |
| --- | --- | --- | --- | --- | --- |
| 0 | 29.26 | 29.26 | 0.0000 | 0.0000 | 0.0000 |
| 30 | 28.93 | 29.92 | 0.3845 | 0.6412 | 0.0999 |
| 40 | 28.50 | 30.58 | 0.6038 | 0.8913 | 0.1388 |
| 50 | 27.88 | 31.45 | 0.8277 | 1.1202 | 0.1745 |
| 75 | 25.50 | 34.41 | 1.3780 | 1.6067 | 0.2502 |
| 100 | 21.97 | 38.28 | 1.8929 | 1.9707 | 0.3069 |
| 125 | 17.38 | 42.83 | 2.3621 | 2.2292 | 0.3472 |
| 150 | 11.83 | 47.83 | 2.7855 | 2.4103 | 0.3754 |
| 200 | −1.79 | 58.75 | 3.5126 | 2.6312 | 0.4098 |
| 250 | −18.26 | 70.37 | 4.1139 | 2.7511 | 0.4284 |
| 300 | −37.11 | 82.38 | 4.6222 | 2.8219 | 0.4395 |
| 350 | −57.99 | 94.65 | 5.0608 | 2.8667 | 0.4465 |
| 400 | −80.64 | 107.07 | 5.4457 | 2.8967 | 0.4511 |
| 450 | −104.86 | 119.60 | 5.7882 | 2.9177 | 0.4544 |
| 500 | −130.47 | 132.20 | 6.0964 | 2.9329 | 0.4568 |
| 600 | −185.39 | 157.57 | 6.6331 | 2.9530 | 0.4599 |
| 700 | −244.56 | 183.07 | 7.0893 | 2.9653 | 0.4618 |
| 800 | −307.40 | 208.66 | 7.4858 | 2.9734 | 0.4631 |
| 900 | −373.45 | 234.31 | 7.8364 | 2.9789 | 0.4639 |
| 1000 | −442.35 | 260.00 | 8.1504 | 2.9829 | 0.4645 |

#### Stiffness

The cell was strained by ±0.6% in each of the six Voigt directions, with shears as engineering strains, and its atoms were relaxed each time. x, y and z are the Cartesian axes in which the conventional cell's unit vectors are a = (1.000, 0.001, 0.000), b = (−0.002, 1.000, −0.004), c = (−0.448, −0.438, 0.779). Stresses are in GPa, and positive in tension.

| Strain | xx | yy | zz | yz | xz | xy | Energy (meV/atom) | Largest shift (Å) |
| --- | --- | --- | --- | --- | --- | --- | --- | --- |
| +xx | 0.228 | 0.072 | 0.089 | 0.000 | 0.000 | 0.000 | 0.106 | 0.012 |
| −xx | −0.240 | −0.079 | −0.095 | 0.000 | 0.000 | 0.000 | 0.112 | 0.012 |
| +yy | 0.075 | 0.258 | 0.076 | 0.009 | 0.000 | −0.002 | 0.122 | 0.029 |
| −yy | −0.077 | −0.260 | −0.079 | −0.010 | 0.001 | 0.002 | 0.123 | 0.031 |
| +zz | 0.091 | 0.074 | 0.223 | 0.001 | 0.000 | 0.001 | 0.105 | 0.010 |
| −zz | −0.093 | −0.081 | −0.240 | −0.001 | 0.000 | −0.002 | 0.112 | 0.010 |
| +yz | 0.000 | 0.011 | 0.000 | 0.024 | 0.000 | 0.000 | 0.011 | 0.029 |
| −yz | 0.000 | −0.008 | −0.001 | −0.027 | 0.000 | 0.000 | 0.015 | 0.026 |
| +xz | −0.002 | −0.002 | 0.000 | 0.000 | 0.070 | 0.003 | 0.036 | 0.007 |
| −xz | −0.002 | −0.001 | 0.000 | 0.000 | −0.070 | −0.003 | 0.032 | 0.006 |
| +xy | 0.000 | −0.001 | 0.001 | 0.000 | 0.004 | 0.030 | 0.017 | 0.013 |
| −xy | 0.000 | 0.003 | −0.002 | −0.001 | −0.003 | −0.030 | 0.017 | 0.014 |

Each column of the stiffness is the difference between two such stresses over 0.012. So C₁₁ = (0.228 − (−0.240))/0.012 = 38.9 GPa. Making the matrix symmetric and giving it the relaxed structure's symmetry changes no entry by more than 0.1 GPa.

| C (GPa) | xx | yy | zz | yz | xz | xy |
| --- | --- | --- | --- | --- | --- | --- |
| xx | 38.9 | 12.6 | 15.3 | 0.0 | 0.0 | −0.1 |
| yy | 12.6 | 43.1 | 12.9 | 1.6 | −0.1 | −0.3 |
| zz | 15.3 | 12.9 | 38.6 | 0.1 | 0.0 | 0.3 |
| yz | 0.0 | 1.6 | 0.1 | 4.3 | 0.0 | 0.0 |
| xz | 0.0 | −0.1 | 0.0 | 0.0 | 11.7 | 0.6 |
| xy | −0.1 | −0.3 | 0.3 | 0.0 | 0.6 | 5.0 |

Its least eigenvalue is 4.2 GPa, so it resists every strain. Its inverse is the compliance S, and one over the sum of S's upper left nine entries is the static bulk modulus under even pressure, 22.4 GPa.

#### Grüneisen parameters

The force constants were calculated again in each of the twelve strained cells. A mode with eigenvector e and angular frequency ω then has γᵢ = −⟨e|∂D/∂εᵢ|e⟩/(2ω²) = −∂ln ω/∂εᵢ, where D is the dynamical matrix, and its volume parameter is the mean of γ along x, y and z. The optical modes at Γ are these. Modes within 0.005 THz share their mean. No separate long-range electric term is added to the phonons, so the splitting of longitudinal from transverse optical modes is missing at Γ and rough near it.

| Mode | THz | Mostly | γ xx | γ yy | γ zz | γ volume |
| --- | --- | --- | --- | --- | --- | --- |
| 4 | 0.44 | Cl 64% | 0.07 | −16.46 | 3.89 | −4.17 |
| 5 | 0.54 | Cl 97% | 27.19 | −6.79 | 24.91 | 15.11 |
| 6 | 0.65 | Tl 94% | 4.54 | 0.99 | 4.58 | 3.37 |
| 7 | 0.68 | Tl 95% | 4.35 | 0.43 | 3.26 | 2.68 |
| 8 | 0.72 | Tl 94% | 3.45 | 1.24 | 6.49 | 3.73 |
| 9 | 0.77 | Tl 84% | 5.83 | 0.33 | 5.23 | 3.80 |
| 10 | 0.90 | Tl 91% | 3.63 | 1.39 | 7.91 | 4.31 |
| 11 | 0.90 | Tl 86% | 4.92 | 1.14 | 4.23 | 3.43 |
| 12 | 0.94 | Tl 89% | 4.70 | 0.03 | 5.55 | 3.43 |
| 13 | 1.01 | Tl 87% | 3.93 | 0.41 | 4.20 | 2.85 |
| 14 | 1.07 | Tl 68% | 3.77 | 0.81 | 4.64 | 3.07 |
| 15 | 1.08 | Tl 48% | 3.48 | −1.33 | 2.91 | 1.69 |
| 16 | 1.10 | Cl 35% | 3.45 | −1.78 | 2.66 | 1.44 |
| 17 | 1.12 | Tl 51% | 2.87 | 0.03 | 2.81 | 1.90 |
| 18 | 1.21 | Tl 43% | 3.47 | 0.36 | 2.73 | 2.19 |
| 19 | 1.25 | Rb 41% | 3.30 | 1.14 | 2.70 | 2.38 |
| 20 | 1.28 | Rb 69% | 3.31 | 1.67 | 2.96 | 2.65 |
| 21 | 1.32 | Rb 30% | 4.65 | 1.26 | 5.17 | 3.69 |
| 22 | 1.37 | Rb 48% | 5.10 | 2.08 | 4.38 | 3.85 |
| 23 | 1.41 | K 49% | 3.48 | 1.35 | 5.43 | 3.42 |
| 24 | 1.43 | Cl 37% | 4.08 | 1.68 | 5.52 | 3.76 |
| 25 | 1.47 | K 46% | 1.96 | 0.30 | 3.98 | 2.08 |
| 26 | 1.51 | K 56% | 2.40 | 0.82 | 4.90 | 2.71 |
| 27 | 1.60 | Cl 49% | 1.93 | 0.03 | 2.37 | 1.44 |
| 28 | 1.63 | K 49% | 3.05 | 0.58 | 4.64 | 2.76 |
| 29 | 1.73 | Cl 40% | 2.72 | 0.76 | 2.51 | 2.00 |
| 30 | 1.73 | Cl 46% | 2.72 | 0.76 | 2.51 | 2.00 |
| 31 | 1.77 | Cl 42% | 2.17 | 1.84 | 4.07 | 2.69 |
| 32 | 1.80 | Cl 57% | 4.07 | 1.50 | 4.91 | 3.49 |
| 33 | 1.82 | Cl 46% | 2.24 | 0.24 | 2.60 | 1.69 |
| 34 | 1.84 | Cl 47% | 3.06 | 1.24 | 2.38 | 2.23 |
| 35 | 1.90 | Cl 53% | 2.71 | 0.70 | 4.01 | 2.47 |
| 36 | 1.93 | Cl 52% | 2.92 | 1.59 | 3.53 | 2.68 |
| 37 | 1.98 | Cl 58% | 2.89 | 0.36 | 2.95 | 2.06 |
| 38 | 2.00 | Cl 49% | 3.41 | 0.83 | 2.83 | 2.36 |
| 39 | 2.06 | Cl 56% | 3.09 | 0.67 | 2.65 | 2.14 |
| 40 | 2.07 | Cl 48% | 3.79 | 0.99 | 3.93 | 2.90 |
| 41 | 2.10 | Cl 40% | 3.01 | 1.04 | 3.10 | 2.38 |
| 42 | 2.11 | Cl 56% | 3.32 | 0.89 | 3.00 | 2.40 |
| 43 | 2.17 | Rb 46% | 3.67 | 0.91 | 3.05 | 2.54 |
| 44 | 2.19 | Cl 40% | 3.67 | 0.64 | 3.10 | 2.47 |
| 45 | 2.23 | Cl 39% | 3.28 | 0.58 | 2.82 | 2.22 |
| 46 | 2.26 | K 38% | 3.27 | 0.45 | 3.77 | 2.50 |
| 47 | 2.26 | Cl 39% | 3.02 | 0.74 | 3.23 | 2.33 |
| 48 | 2.32 | Cl 46% | 2.02 | 0.85 | 3.50 | 2.12 |
| 49 | 2.34 | Cl 47% | 2.04 | 0.63 | 3.35 | 2.01 |
| 50 | 2.35 | K 39% | 2.56 | 0.71 | 3.93 | 2.40 |
| 51 | 2.36 | K 36% | 3.85 | 0.62 | 2.94 | 2.47 |
| 52 | 2.41 | K 34% | 3.68 | 0.45 | 2.95 | 2.36 |
| 53 | 2.43 | Cl 41% | 2.27 | 0.45 | 3.78 | 2.17 |
| 54 | 2.46 | Cl 79% | 2.08 | 2.42 | 2.37 | 2.29 |
| 55 | 2.48 | Rb 37% | 3.16 | 0.73 | 2.54 | 2.14 |
| 56 | 2.53 | Cl 61% | 3.04 | 1.08 | 2.25 | 2.12 |
| 57 | 2.57 | Cl 43% | 3.22 | 0.83 | 2.36 | 2.14 |
| 58 | 2.62 | Cl 75% | 2.78 | 1.88 | 2.54 | 2.40 |
| 59 | 2.65 | Cl 70% | 2.67 | 2.02 | 2.33 | 2.34 |
| 60 | 2.69 | K 59% | 3.14 | 0.71 | 2.23 | 2.02 |
| 61 | 2.80 | Cl 91% | 3.03 | 2.62 | 2.80 | 2.82 |
| 62 | 2.86 | Cl 78% | 2.51 | 1.65 | 2.53 | 2.23 |
| 63 | 2.93 | K 80% | 2.19 | −0.30 | 2.96 | 1.62 |
| 64 | 2.97 | K 57% | 2.09 | 0.25 | 2.48 | 1.61 |
| 65 | 3.01 | Cl 87% | 2.64 | 1.88 | 2.71 | 2.41 |
| 66 | 3.09 | K 79% | 1.65 | −0.38 | 3.00 | 1.42 |
| 67 | 3.16 | Cl 99% | 0.87 | 2.47 | 0.98 | 1.44 |
| 68 | 3.46 | Cl 98% | 1.32 | 2.64 | 1.37 | 1.78 |
| 69 | 3.48 | Cl 66% | 0.23 | 0.03 | 0.45 | 0.24 |
| 70 | 3.52 | Cl 65% | 0.34 | 0.14 | 0.51 | 0.33 |
| 71 | 3.56 | Cl 64% | 0.57 | 0.20 | 0.47 | 0.41 |
| 72 | 3.59 | Cl 64% | 0.60 | 0.33 | 0.45 | 0.46 |
| 73 | 3.64 | Cl 96% | 1.87 | 2.08 | 1.44 | 1.80 |
| 74 | 3.67 | Cl 66% | 0.82 | 0.24 | 0.93 | 0.66 |
| 75 | 3.68 | Cl 62% | 0.82 | 0.24 | 0.93 | 0.66 |
| 76 | 3.69 | Cl 90% | 0.92 | 0.91 | 1.10 | 0.98 |
| 77 | 3.72 | Cl 93% | 1.19 | 1.13 | 1.05 | 1.13 |
| 78 | 3.88 | Cl 96% | 1.02 | 0.60 | 1.56 | 1.06 |
| 79 | 3.89 | Cl 96% | 1.44 | 0.76 | 1.13 | 1.11 |
| 80 | 3.93 | Cl 93% | 0.94 | 0.64 | 1.63 | 1.07 |
| 81 | 3.96 | Cl 92% | 1.49 | 0.75 | 0.99 | 1.08 |
| 82 | 3.99 | Cl 66% | 0.04 | 0.87 | 0.12 | 0.34 |
| 83 | 4.01 | Cl 65% | 0.10 | 0.96 | 0.07 | 0.38 |
| 84 | 4.05 | Cl 62% | 0.03 | 0.89 | 0.01 | 0.31 |
| 85 | 4.07 | Cl 61% | 0.03 | 0.96 | 0.03 | 0.34 |
| 86 | 4.13 | Cl 62% | 0.06 | 0.74 | 0.41 | 0.40 |
| 87 | 4.14 | Cl 61% | 0.43 | 0.76 | 0.18 | 0.45 |
| 88 | 4.51 | Cl 82% | 0.45 | 0.09 | 0.43 | 0.32 |
| 89 | 4.57 | Cl 82% | 0.47 | −0.01 | 0.53 | 0.33 |
| 90 | 4.58 | Cl 81% | 0.44 | 0.19 | 0.55 | 0.39 |
| 91 | 4.62 | Cl 84% | 0.59 | −0.01 | 0.92 | 0.50 |
| 92 | 4.62 | Cl 84% | 0.76 | −0.19 | 0.61 | 0.39 |
| 93 | 4.64 | Cl 86% | 0.66 | −0.27 | 0.79 | 0.39 |
| 94 | 4.68 | Cl 87% | 0.77 | −0.37 | 0.77 | 0.39 |
| 95 | 4.71 | Cl 86% | 0.81 | −0.08 | 0.72 | 0.48 |
| 96 | 4.71 | Cl 84% | 0.81 | −0.08 | 0.72 | 0.48 |
| 97 | 4.72 | Cl 84% | 0.84 | 0.03 | 0.77 | 0.54 |
| 98 | 4.76 | Cl 82% | 0.82 | 0.32 | 0.61 | 0.58 |
| 99 | 4.77 | Cl 86% | 1.22 | −0.18 | 0.89 | 0.64 |
| 100 | 4.81 | Cl 87% | 0.89 | −0.21 | 1.15 | 0.61 |
| 101 | 4.85 | Cl 83% | 0.74 | 0.22 | 0.89 | 0.62 |
| 102 | 4.85 | Cl 83% | 0.84 | 0.29 | 0.88 | 0.67 |
| 103 | 4.88 | Cl 82% | 0.77 | 0.17 | 0.86 | 0.60 |
| 104 | 4.92 | Cl 84% | 0.90 | 0.14 | 0.99 | 0.67 |
| 105 | 4.93 | Cl 80% | 0.74 | 0.06 | 0.89 | 0.56 |
| 106 | 4.95 | Cl 59% | 0.40 | −1.23 | 0.45 | −0.13 |
| 107 | 4.99 | Cl 54% | 0.42 | −1.50 | 0.38 | −0.24 |
| 108 | 5.19 | Cl 99% | 0.64 | 0.68 | 0.51 | 0.61 |
| 109 | 5.22 | Cl 51% | 0.69 | −0.97 | 0.70 | 0.14 |
| 110 | 5.23 | Cl 98% | 0.49 | 0.76 | 0.71 | 0.65 |
| 111 | 5.26 | Cl 99% | 0.74 | 0.88 | 0.58 | 0.74 |
| 112 | 5.28 | Cl 99% | 0.63 | 0.99 | 0.75 | 0.79 |
| 113 | 5.36 | Cl 99% | 0.52 | 0.81 | 1.03 | 0.78 |
| 114 | 5.40 | Cl 99% | 0.99 | 0.72 | 0.60 | 0.77 |
| 115 | 5.95 | Cl 93% | 0.77 | 1.01 | 0.51 | 0.76 |
| 116 | 5.97 | Cl 93% | 0.67 | 1.06 | 0.64 | 0.79 |
| 117 | 5.99 | Cl 93% | 0.65 | 1.01 | 0.66 | 0.78 |
| 118 | 6.01 | Cl 92% | 0.84 | 1.06 | 0.63 | 0.84 |
| 119 | 6.03 | Cl 93% | 0.70 | 1.03 | 0.67 | 0.80 |
| 120 | 6.09 | Cl 93% | 0.80 | 0.99 | 0.69 | 0.83 |
| 121 | 6.11 | Cl 92% | 0.58 | 1.06 | 0.93 | 0.86 |
| 122 | 6.14 | Cl 92% | 0.64 | 1.09 | 0.91 | 0.88 |
| 123 | 6.16 | Cl 91% | 0.59 | 1.03 | 0.94 | 0.85 |
| 124 | 6.19 | Cl 92% | 0.60 | 1.14 | 0.98 | 0.90 |
| 125 | 6.23 | Cl 91% | 1.01 | 1.10 | 0.61 | 0.91 |
| 126 | 6.30 | Cl 91% | 1.03 | 1.07 | 0.63 | 0.91 |
| 127 | 6.61 | Cl 100% | 0.37 | 0.89 | 0.40 | 0.56 |
| 128 | 6.67 | Cl 99% | 0.48 | 0.98 | 0.46 | 0.64 |
| 129 | 6.73 | Cl 99% | 0.52 | 0.87 | 0.53 | 0.64 |
| 130 | 6.87 | Cl 100% | 0.85 | 0.96 | 0.77 | 0.86 |
| 131 | 6.88 | Cl 100% | 0.76 | 0.91 | 0.84 | 0.84 |
| 132 | 7.10 | Cl 97% | 0.88 | 1.24 | 0.93 | 1.02 |
| 133 | 7.10 | Cl 98% | 0.88 | 1.24 | 0.93 | 1.02 |
| 134 | 7.14 | Cl 98% | 0.70 | 1.07 | 1.19 | 0.99 |
| 135 | 7.16 | Cl 98% | 1.26 | 1.03 | 0.66 | 0.98 |
| 136 | 7.41 | Cl 92% | 0.38 | 0.37 | 0.69 | 0.48 |
| 137 | 7.43 | Cl 92% | 0.40 | 0.37 | 0.70 | 0.49 |
| 138 | 7.49 | Cl 90% | 0.71 | 0.42 | 0.53 | 0.55 |
| 139 | 7.50 | Cl 90% | 0.68 | 0.47 | 0.55 | 0.57 |
| 140 | 7.53 | Cl 90% | 0.71 | 0.39 | 0.53 | 0.54 |
| 141 | 7.55 | Cl 90% | 0.68 | 0.49 | 0.59 | 0.59 |
| 142 | 7.61 | V 60% | 0.47 | 1.22 | 0.82 | 0.84 |
| 143 | 7.64 | V 59% | 0.82 | 1.21 | 0.49 | 0.84 |
| 144 | 7.65 | V 58% | 0.80 | 1.21 | 0.51 | 0.84 |
| 145 | 7.65 | V 59% | 0.55 | 1.29 | 0.81 | 0.88 |
| 146 | 7.67 | V 57% | 0.55 | 1.31 | 0.82 | 0.89 |
| 147 | 7.68 | V 56% | 0.79 | 1.27 | 0.57 | 0.88 |
| 148 | 7.85 | Cl 99% | 0.59 | 0.49 | 0.61 | 0.56 |
| 149 | 7.91 | Cl 96% | 0.63 | 0.51 | 0.63 | 0.59 |
| 150 | 8.01 | V 67% | 0.63 | 0.58 | 0.62 | 0.61 |
| 151 | 8.05 | V 65% | 0.66 | 0.64 | 0.65 | 0.65 |
| 152 | 8.07 | V 65% | 0.68 | 0.69 | 0.63 | 0.67 |
| 153 | 8.34 | Cl 98% | 0.92 | 0.79 | 0.89 | 0.87 |
| 154 | 8.57 | V 53% | 0.56 | 1.17 | 0.62 | 0.78 |
| 155 | 8.58 | V 53% | 0.56 | 1.16 | 0.61 | 0.78 |
| 156 | 8.59 | V 53% | 0.68 | 1.18 | 0.49 | 0.79 |
| 157 | 8.60 | V 53% | 0.61 | 1.14 | 0.54 | 0.76 |
| 158 | 8.63 | V 53% | 0.55 | 1.15 | 0.66 | 0.78 |
| 159 | 8.66 | V 52% | 0.65 | 1.13 | 0.54 | 0.77 |
| 160 | 8.70 | V 52% | 0.53 | 1.10 | 0.73 | 0.79 |
| 161 | 8.73 | V 52% | 0.49 | 1.13 | 0.76 | 0.79 |
| 162 | 8.75 | V 52% | 0.53 | 1.18 | 0.72 | 0.81 |
| 163 | 8.78 | V 52% | 0.52 | 1.12 | 0.73 | 0.79 |
| 164 | 8.85 | V 52% | 0.93 | 0.95 | 0.34 | 0.74 |
| 165 | 8.89 | V 51% | 0.99 | 1.00 | 0.28 | 0.76 |
| 166 | 9.07 | V 53% | 0.37 | 0.86 | 0.95 | 0.73 |
| 167 | 9.12 | V 53% | 0.38 | 0.81 | 0.92 | 0.70 |
| 168 | 9.22 | V 54% | 0.69 | 0.83 | 0.58 | 0.70 |
| 169 | 9.26 | V 54% | 0.62 | 0.87 | 0.61 | 0.70 |
| 170 | 9.28 | V 54% | 0.62 | 0.80 | 0.55 | 0.66 |
| 171 | 9.29 | V 54% | 0.63 | 0.91 | 0.52 | 0.69 |
| 172 | 9.30 | V 53% | 0.66 | 0.81 | 0.58 | 0.68 |
| 173 | 9.31 | V 54% | 0.62 | 0.77 | 0.61 | 0.66 |
| 174 | 9.32 | V 53% | 0.64 | 0.71 | 0.62 | 0.66 |
| 175 | 9.37 | V 52% | 0.70 | 0.72 | 0.61 | 0.68 |
| 176 | 9.66 | V 51% | 0.46 | 1.09 | 0.67 | 0.74 |
| 177 | 9.68 | V 51% | 0.72 | 1.11 | 0.40 | 0.74 |
| 178 | 9.69 | V 51% | 0.52 | 1.04 | 0.70 | 0.75 |
| 179 | 9.70 | V 50% | 0.61 | 0.95 | 0.66 | 0.74 |
| 180 | 9.71 | V 51% | 0.65 | 1.05 | 0.50 | 0.73 |

Over the whole mesh, with the branches numbered by frequency at each wave vector:

| Branch | Range (THz) | Mean γ | Its standard deviation | Heat capacity at 300 K (k) | Mostly |
| --- | --- | --- | --- | --- | --- |
| 1 | 0.16 to 0.64 | 1.89 | 0.94 | 0.999 | Tl 57% |
| 2 | 0.17 to 0.67 | 2.18 | 0.87 | 0.999 | Tl 60% |
| 3 | 0.27 to 0.68 | 2.64 | 1.01 | 0.999 | Tl 76% |
| 4 | 0.53 to 0.72 | 2.88 | 0.94 | 0.999 | Tl 85% |
| 5 | 0.60 to 0.77 | 3.28 | 1.49 | 0.999 | Tl 79% |
| 6 | 0.65 to 0.83 | 3.27 | 0.44 | 0.999 | Tl 77% |
| 7 | 0.68 to 0.90 | 3.28 | 0.92 | 0.999 | Tl 69% |
| 8 | 0.72 to 0.93 | 3.26 | 0.82 | 0.998 | Tl 67% |
| 9 | 0.77 to 0.97 | 3.06 | 0.82 | 0.998 | Tl 65% |
| 10 | 0.87 to 1.00 | 3.00 | 0.62 | 0.998 | Tl 66% |
| 11 | 0.90 to 1.04 | 2.83 | 0.65 | 0.998 | Tl 60% |
| 12 | 0.94 to 1.07 | 2.77 | 0.65 | 0.998 | Tl 55% |
| 13 | 0.99 to 1.09 | 2.76 | 0.38 | 0.998 | Tl 54% |
| 14 | 1.02 to 1.13 | 2.62 | 0.60 | 0.998 | Tl 49% |
| 15 | 1.05 to 1.19 | 2.71 | 0.56 | 0.997 | Tl 38% |
| 16 | 1.07 to 1.25 | 2.72 | 0.67 | 0.997 | Cl 34% |
| 17 | 1.11 to 1.27 | 2.70 | 0.60 | 0.997 | Cl 32% |
| 18 | 1.18 to 1.30 | 2.59 | 0.40 | 0.997 | Rb 30% |
| 19 | 1.22 to 1.34 | 2.76 | 0.43 | 0.997 | Rb 35% |
| 20 | 1.24 to 1.37 | 2.80 | 0.35 | 0.996 | Rb 37% |
| 21 | 1.27 to 1.41 | 2.94 | 0.36 | 0.996 | Rb 32% |
| 22 | 1.30 to 1.44 | 3.07 | 0.47 | 0.996 | Cl 31% |
| 23 | 1.36 to 1.47 | 2.98 | 0.44 | 0.996 | Cl 32% |
| 24 | 1.39 to 1.51 | 2.83 | 0.38 | 0.996 | Cl 32% |
| 25 | 1.43 to 1.54 | 2.73 | 0.41 | 0.995 | Cl 35% |
| 26 | 1.47 to 1.58 | 2.67 | 0.35 | 0.995 | Cl 34% |
| 27 | 1.50 to 1.61 | 2.73 | 0.37 | 0.995 | Cl 37% |
| 28 | 1.53 to 1.65 | 2.79 | 0.32 | 0.995 | Cl 40% |
| 29 | 1.57 to 1.70 | 2.67 | 0.40 | 0.994 | Cl 44% |
| 30 | 1.62 to 1.74 | 2.62 | 0.39 | 0.994 | Cl 41% |
| 31 | 1.66 to 1.76 | 2.70 | 0.48 | 0.994 | Cl 48% |
| 32 | 1.69 to 1.80 | 2.70 | 0.40 | 0.994 | Cl 51% |
| 33 | 1.74 to 1.85 | 2.63 | 0.41 | 0.993 | Cl 49% |
| 34 | 1.77 to 1.89 | 2.61 | 0.46 | 0.993 | Cl 50% |
| 35 | 1.83 to 1.93 | 2.46 | 0.30 | 0.992 | Cl 49% |
| 36 | 1.86 to 1.97 | 2.38 | 0.27 | 0.992 | Cl 48% |
| 37 | 1.90 to 2.01 | 2.43 | 0.22 | 0.992 | Cl 45% |
| 38 | 1.95 to 2.03 | 2.41 | 0.22 | 0.992 | Cl 44% |
| 39 | 1.96 to 2.07 | 2.39 | 0.19 | 0.991 | Cl 45% |
| 40 | 2.00 to 2.11 | 2.43 | 0.16 | 0.991 | Cl 43% |
| 41 | 2.07 to 2.14 | 2.45 | 0.18 | 0.991 | Cl 40% |
| 42 | 2.10 to 2.17 | 2.39 | 0.16 | 0.990 | Cl 39% |
| 43 | 2.13 to 2.20 | 2.36 | 0.18 | 0.990 | Cl 39% |
| 44 | 2.15 to 2.25 | 2.35 | 0.23 | 0.990 | Cl 41% |
| 45 | 2.19 to 2.27 | 2.37 | 0.23 | 0.990 | Cl 40% |
| 46 | 2.22 to 2.30 | 2.30 | 0.24 | 0.989 | Cl 40% |
| 47 | 2.25 to 2.32 | 2.27 | 0.22 | 0.989 | Cl 38% |
| 48 | 2.27 to 2.36 | 2.24 | 0.23 | 0.989 | Cl 38% |
| 49 | 2.31 to 2.38 | 2.29 | 0.22 | 0.988 | Cl 36% |
| 50 | 2.34 to 2.41 | 2.24 | 0.22 | 0.988 | Cl 38% |
| 51 | 2.36 to 2.44 | 2.17 | 0.21 | 0.988 | Cl 41% |
| 52 | 2.39 to 2.48 | 2.09 | 0.24 | 0.987 | Cl 44% |
| 53 | 2.42 to 2.53 | 2.03 | 0.22 | 0.987 | Cl 42% |
| 54 | 2.46 to 2.57 | 2.08 | 0.15 | 0.987 | Cl 40% |
| 55 | 2.47 to 2.62 | 2.00 | 0.16 | 0.986 | Cl 40% |
| 56 | 2.53 to 2.65 | 1.98 | 0.17 | 0.986 | Cl 43% |
| 57 | 2.56 to 2.69 | 1.97 | 0.26 | 0.985 | Cl 52% |
| 58 | 2.60 to 2.75 | 1.84 | 0.42 | 0.985 | Cl 58% |
| 59 | 2.64 to 2.80 | 1.70 | 0.42 | 0.984 | Cl 61% |
| 60 | 2.70 to 2.86 | 1.67 | 0.49 | 0.984 | Cl 62% |
| 61 | 2.73 to 2.93 | 1.68 | 0.58 | 0.983 | Cl 63% |
| 62 | 2.78 to 2.96 | 1.61 | 0.35 | 0.982 | Cl 64% |
| 63 | 2.83 to 3.00 | 1.52 | 0.20 | 0.982 | Cl 59% |
| 64 | 2.90 to 3.02 | 1.36 | 0.22 | 0.981 | Cl 49% |
| 65 | 2.95 to 3.08 | 1.60 | 0.47 | 0.981 | Cl 66% |
| 66 | 3.03 to 3.17 | 1.54 | 0.25 | 0.980 | Cl 53% |
| 67 | 3.08 to 3.28 | 1.44 | 0.17 | 0.979 | Cl 72% |
| 68 | 3.10 to 3.32 | 1.11 | 0.50 | 0.978 | Cl 75% |
| 69 | 3.12 to 3.40 | 1.24 | 0.50 | 0.978 | Cl 71% |
| 70 | 3.17 to 3.45 | 1.45 | 0.19 | 0.977 | Cl 71% |
| 71 | 3.19 to 3.56 | 1.22 | 0.28 | 0.976 | Cl 73% |
| 72 | 3.22 to 3.63 | 1.30 | 0.32 | 0.976 | Cl 82% |
| 73 | 3.25 to 3.65 | 1.25 | 0.26 | 0.975 | Cl 87% |
| 74 | 3.30 to 3.68 | 1.34 | 0.23 | 0.974 | Cl 88% |
| 75 | 3.33 to 3.72 | 1.04 | 0.59 | 0.974 | Cl 79% |
| 76 | 3.35 to 3.77 | 1.30 | 0.43 | 0.973 | Cl 85% |
| 77 | 3.39 to 3.81 | 1.12 | 0.42 | 0.973 | Cl 80% |
| 78 | 3.47 to 3.86 | 1.31 | 0.46 | 0.972 | Cl 86% |
| 79 | 3.84 to 4.35 | 0.18 | 0.27 | 0.965 | Cl 65% |
| 80 | 3.86 to 4.38 | 0.42 | 0.29 | 0.965 | Cl 72% |
| 81 | 3.89 to 4.40 | 0.48 | 0.26 | 0.964 | Cl 72% |
| 82 | 4.02 to 4.41 | 0.36 | 0.16 | 0.963 | Cl 70% |
| 83 | 4.06 to 4.44 | 0.44 | 0.11 | 0.962 | Cl 72% |
| 84 | 4.10 to 4.47 | 0.46 | 0.08 | 0.962 | Cl 72% |
| 85 | 4.12 to 4.50 | 0.49 | 0.10 | 0.961 | Cl 73% |
| 86 | 4.16 to 4.51 | 0.55 | 0.14 | 0.961 | Cl 75% |
| 87 | 4.19 to 4.52 | 0.57 | 0.16 | 0.960 | Cl 77% |
| 88 | 4.47 to 4.53 | 0.30 | 0.07 | 0.958 | Cl 82% |
| 89 | 4.50 to 4.56 | 0.32 | 0.05 | 0.957 | Cl 81% |
| 90 | 4.53 to 4.58 | 0.34 | 0.07 | 0.957 | Cl 81% |
| 91 | 4.55 to 4.61 | 0.37 | 0.08 | 0.957 | Cl 81% |
| 92 | 4.57 to 4.62 | 0.37 | 0.09 | 0.956 | Cl 81% |
| 93 | 4.59 to 4.65 | 0.40 | 0.05 | 0.956 | Cl 81% |
| 94 | 4.60 to 4.68 | 0.44 | 0.06 | 0.955 | Cl 82% |
| 95 | 4.62 to 4.71 | 0.46 | 0.08 | 0.955 | Cl 81% |
| 96 | 4.64 to 4.74 | 0.48 | 0.09 | 0.954 | Cl 82% |
| 97 | 4.65 to 4.76 | 0.45 | 0.11 | 0.954 | Cl 81% |
| 98 | 4.67 to 4.80 | 0.44 | 0.11 | 0.954 | Cl 80% |
| 99 | 4.68 to 4.81 | 0.47 | 0.09 | 0.953 | Cl 81% |
| 100 | 4.70 to 4.84 | 0.54 | 0.09 | 0.953 | Cl 81% |
| 101 | 4.72 to 4.86 | 0.55 | 0.09 | 0.952 | Cl 81% |
| 102 | 4.74 to 4.88 | 0.55 | 0.10 | 0.952 | Cl 81% |
| 103 | 4.77 to 4.89 | 0.53 | 0.11 | 0.952 | Cl 81% |
| 104 | 4.81 to 4.92 | 0.58 | 0.10 | 0.951 | Cl 81% |
| 105 | 4.82 to 4.96 | 0.57 | 0.15 | 0.950 | Cl 81% |
| 106 | 4.84 to 5.04 | 0.35 | 0.28 | 0.950 | Cl 72% |
| 107 | 4.88 to 5.04 | 0.37 | 0.29 | 0.949 | Cl 72% |
| 108 | 4.90 to 5.19 | 0.30 | 0.29 | 0.948 | Cl 66% |
| 109 | 5.19 to 5.39 | 0.65 | 0.04 | 0.943 | Cl 99% |
| 110 | 5.22 to 5.43 | 0.68 | 0.02 | 0.942 | Cl 98% |
| 111 | 5.26 to 5.48 | 0.77 | 0.01 | 0.941 | Cl 98% |
| 112 | 5.29 to 5.52 | 0.78 | 0.01 | 0.940 | Cl 98% |
| 113 | 5.37 to 5.55 | 0.78 | 0.04 | 0.939 | Cl 98% |
| 114 | 5.40 to 5.57 | 0.79 | 0.02 | 0.938 | Cl 98% |
| 115 | 5.56 to 5.88 | 0.76 | 0.02 | 0.933 | Cl 95% |
| 116 | 5.59 to 5.92 | 0.78 | 0.03 | 0.932 | Cl 95% |
| 117 | 5.62 to 6.00 | 0.81 | 0.02 | 0.931 | Cl 95% |
| 118 | 5.65 to 6.05 | 0.82 | 0.02 | 0.930 | Cl 94% |
| 119 | 5.73 to 6.08 | 0.85 | 0.03 | 0.929 | Cl 94% |
| 120 | 5.75 to 6.11 | 0.86 | 0.02 | 0.928 | Cl 93% |
| 121 | 6.10 to 6.46 | 0.81 | 0.02 | 0.920 | Cl 92% |
| 122 | 6.11 to 6.49 | 0.83 | 0.03 | 0.920 | Cl 91% |
| 123 | 6.14 to 6.58 | 0.86 | 0.02 | 0.918 | Cl 91% |
| 124 | 6.19 to 6.61 | 0.87 | 0.02 | 0.917 | Cl 90% |
| 125 | 6.27 to 6.63 | 0.90 | 0.04 | 0.916 | Cl 91% |
| 126 | 6.30 to 6.65 | 0.91 | 0.05 | 0.915 | Cl 90% |
| 127 | 6.62 to 6.71 | 0.67 | 0.16 | 0.911 | Cl 96% |
| 128 | 6.66 to 6.76 | 0.74 | 0.13 | 0.910 | Cl 95% |
| 129 | 6.68 to 6.78 | 0.77 | 0.12 | 0.909 | Cl 95% |
| 130 | 6.72 to 6.87 | 0.81 | 0.06 | 0.907 | Cl 96% |
| 131 | 6.77 to 6.91 | 0.79 | 0.07 | 0.906 | Cl 95% |
| 132 | 6.82 to 7.04 | 0.80 | 0.10 | 0.905 | Cl 95% |
| 133 | 6.86 to 7.16 | 0.89 | 0.08 | 0.903 | Cl 92% |
| 134 | 6.91 to 7.25 | 0.91 | 0.15 | 0.900 | Cl 91% |
| 135 | 6.97 to 7.33 | 0.82 | 0.19 | 0.899 | Cl 91% |
| 136 | 6.98 to 7.37 | 0.52 | 0.12 | 0.897 | Cl 92% |
| 137 | 7.06 to 7.42 | 0.52 | 0.03 | 0.896 | Cl 92% |
| 138 | 7.11 to 7.49 | 0.55 | 0.03 | 0.894 | Cl 91% |
| 139 | 7.48 to 7.77 | 0.52 | 0.02 | 0.885 | Cl 91% |
| 140 | 7.54 to 7.79 | 0.57 | 0.03 | 0.884 | Cl 90% |
| 141 | 7.59 to 7.83 | 0.72 | 0.12 | 0.882 | Cl 68% |
| 142 | 7.63 to 7.86 | 0.75 | 0.10 | 0.882 | Cl 63% |
| 143 | 7.65 to 7.90 | 0.78 | 0.08 | 0.881 | Cl 58% |
| 144 | 7.66 to 7.92 | 0.82 | 0.05 | 0.880 | Cl 54% |
| 145 | 7.67 to 7.93 | 0.83 | 0.04 | 0.880 | Cl 54% |
| 146 | 7.69 to 7.96 | 0.82 | 0.06 | 0.879 | Cl 58% |
| 147 | 7.70 to 7.98 | 0.81 | 0.05 | 0.879 | Cl 63% |
| 148 | 7.83 to 8.04 | 0.74 | 0.09 | 0.876 | Cl 76% |
| 149 | 7.88 to 8.07 | 0.76 | 0.10 | 0.875 | Cl 74% |
| 150 | 7.95 to 8.10 | 0.75 | 0.09 | 0.873 | Cl 63% |
| 151 | 8.05 to 8.22 | 0.72 | 0.09 | 0.871 | V 56% |
| 152 | 8.08 to 8.26 | 0.73 | 0.08 | 0.870 | V 56% |
| 153 | 8.11 to 8.35 | 0.79 | 0.06 | 0.868 | Cl 55% |
| 154 | 8.16 to 8.50 | 0.82 | 0.03 | 0.864 | V 52% |
| 155 | 8.22 to 8.53 | 0.82 | 0.04 | 0.863 | V 51% |
| 156 | 8.23 to 8.55 | 0.82 | 0.04 | 0.862 | V 50% |
| 157 | 8.34 to 8.63 | 0.76 | 0.08 | 0.860 | V 53% |
| 158 | 8.36 to 8.66 | 0.76 | 0.08 | 0.859 | V 53% |
| 159 | 8.44 to 8.70 | 0.76 | 0.08 | 0.857 | V 52% |
| 160 | 8.54 to 8.80 | 0.69 | 0.06 | 0.853 | V 56% |
| 161 | 8.56 to 8.82 | 0.70 | 0.06 | 0.852 | V 55% |
| 162 | 8.70 to 9.03 | 0.72 | 0.05 | 0.849 | V 55% |
| 163 | 8.78 to 9.06 | 0.74 | 0.02 | 0.846 | V 54% |
| 164 | 8.81 to 9.14 | 0.74 | 0.02 | 0.845 | V 53% |
| 165 | 8.86 to 9.17 | 0.74 | 0.02 | 0.844 | V 53% |
| 166 | 8.98 to 9.20 | 0.69 | 0.04 | 0.840 | V 54% |
| 167 | 9.03 to 9.23 | 0.70 | 0.04 | 0.838 | V 53% |
| 168 | 9.07 to 9.26 | 0.70 | 0.03 | 0.837 | V 53% |
| 169 | 9.09 to 9.28 | 0.68 | 0.05 | 0.837 | V 53% |
| 170 | 9.22 to 9.30 | 0.67 | 0.04 | 0.835 | V 53% |
| 171 | 9.26 to 9.35 | 0.68 | 0.04 | 0.834 | V 53% |
| 172 | 9.27 to 9.41 | 0.69 | 0.04 | 0.833 | V 52% |
| 173 | 9.29 to 9.43 | 0.69 | 0.04 | 0.832 | V 52% |
| 174 | 9.33 to 9.49 | 0.70 | 0.03 | 0.831 | V 51% |
| 175 | 9.37 to 9.53 | 0.70 | 0.04 | 0.829 | V 51% |
| 176 | 9.42 to 9.59 | 0.72 | 0.03 | 0.828 | V 51% |
| 177 | 9.46 to 9.62 | 0.71 | 0.03 | 0.827 | V 51% |
| 178 | 9.57 to 9.88 | 0.74 | 0.01 | 0.822 | Cl 50% |
| 179 | 9.60 to 9.95 | 0.74 | 0.01 | 0.818 | V 50% |
| 180 | 9.64 to 10.06 | 0.75 | 0.01 | 0.816 | Cl 50% |

#### Expansion to first order

Warming at a fixed cell builds up a thermal pressure, positive in compression, whose slope with temperature is Σ c·γᵢ/V over the modes, where c is a mode's heat capacity. Letting the cell yield turns that into α = S·Σ c·γ/V. At 300 K, Cv = 2.8219 k per atom and V = 24.674 Å³ per atom, so Cv/V = 1.5790 MPa/K.

| Direction | γ, weighted by heat capacity | Thermal pressure's slope (MPa/K) | α (10⁻⁶/K) |
| --- | --- | --- | --- |
| xx | 1.657 | 2.616 | 47.18 |
| yy | 0.727 | 1.148 | −6.43 |
| zz | 1.783 | 2.815 | 56.24 |
| yz | 0.160 | 0.253 | 60.35 |
| xz | −0.046 | −0.073 | −5.75 |
| xy | −0.022 | −0.035 | −9.79 |

The first three add up to a volume coefficient of 97.0×10⁻⁶/K, and the shears are engineering strains. The tensor's principal values are −18.8, 46.4, 69.3×10⁻⁶/K. Zero-point motion alone swells the static cell by 0.79% in volume. The heat capacity at constant pressure adds T·V·α·C·α, which is 0.1557 k per atom at 300 K.

| T (K) | γ = αBV/Cv | α along a (10⁻⁶/K) | along b | along c | α volume | Volume over the static one (%) | Cp (J/(K mol of atoms)) |
| --- | --- | --- | --- | --- | --- | --- | --- |
| 30 | 2.436 | 21.97 | −10.84 | 5.53 | 38.99 | 0.839 | 5.361 |
| 40 | 2.241 | 27.61 | −12.32 | 8.00 | 49.86 | 0.884 | 7.472 |
| 50 | 2.068 | 31.59 | −12.96 | 10.07 | 57.85 | 0.938 | 9.412 |
| 75 | 1.774 | 37.67 | −12.65 | 13.90 | 71.16 | 1.101 | 13.563 |
| 100 | 1.616 | 41.03 | −11.41 | 16.44 | 79.49 | 1.290 | 16.708 |
| 125 | 1.527 | 43.08 | −10.18 | 18.15 | 85.00 | 1.496 | 18.979 |
| 150 | 1.475 | 44.41 | −9.19 | 19.31 | 88.74 | 1.713 | 20.609 |
| 200 | 1.419 | 45.93 | −7.88 | 20.70 | 93.20 | 2.169 | 22.691 |
| 250 | 1.392 | 46.72 | −7.12 | 21.45 | 95.58 | 2.642 | 23.930 |
| 300 | 1.377 | 47.17 | −6.66 | 21.89 | 96.98 | 3.124 | 24.757 |
| 350 | 1.367 | 47.46 | −6.37 | 22.16 | 97.86 | 3.611 | 25.366 |
| 400 | 1.361 | 47.64 | −6.17 | 22.35 | 98.45 | 4.102 | 25.849 |
| 450 | 1.357 | 47.78 | −6.03 | 22.47 | 98.86 | 4.595 | 26.256 |

Under 30 K the mesh is too coarse for the few modes that count. By 500 K the strain from warming has passed 1.7% in the mean or 3% in one direction, and a theory of first order gives no value.

#### The quasi-harmonic approximation over volume

At each of these volumes the cell's shape and the atoms were relaxed in the static potential, and the phonons were calculated again. Energies are in meV per atom, the static one being measured from the static minimum.

| Change (%) | Volume (Å³/atom) | Static energy | Static pressure (GPa) | Lowest mode (THz) | Mean (THz) | Phonons' free energy at 0 K | 300 K | 600 K | 900 K | In the fit |
| --- | --- | --- | --- | --- | --- | --- | --- | --- | --- | --- |
| −3.5 | 23.811 | 2.20 | 0.894 | 0.17 | 4.883 | 30.29 | −33.32 | −178.02 | −362.46 | no |
| −2.0 | 24.181 | 0.73 | 0.483 | 0.16 | 4.808 | 29.83 | −34.98 | −181.25 | −367.27 | yes |
| −1.0 | 24.428 | 0.18 | 0.233 | 0.16 | 4.763 | 29.54 | −36.01 | −183.24 | −370.25 | yes |
| 0.0 | 24.674 | 0.00 | 0.000 | 0.16 | 4.718 | 29.27 | −37.09 | −185.36 | −373.40 | yes |
| 1.0 | 24.921 | 0.17 | −0.216 | 0.16 | 4.674 | 28.99 | −38.20 | −187.52 | −376.62 | yes |
| 2.0 | 25.168 | 0.65 | −0.411 | 0.16 | 4.632 | 28.74 | −39.35 | −189.76 | −379.98 | yes |
| 3.5 | 25.538 | 1.89 | −0.658 | 0.15 | 4.582 | 28.43 | −40.59 | −192.17 | −383.57 | yes |
| 5.0 | 25.908 | 3.67 | −0.868 | 0.14 | 4.538 | 28.15 | −41.76 | −194.46 | −386.99 | yes |
| 7.0 | 26.402 | 6.65 | −1.013 | 0.08 | 4.523 | 28.06 | −41.55 | −193.98 | −386.24 | no |
| 9.5 | 27.018 | 10.19 | −1.025 | 0.14 | 4.532 | 28.11 | −40.68 | −192.22 | −383.61 | no |

Modes that are imaginary or under 0.1 THz are left out of the sums, and take their entropy with them. So the fit uses the longest run of volumes round the static one in which a real lowest mode keeps a third of its frequency, the share that is left out changes by under 0.05%, the cell relaxed, and the results lie on smooth curves.

The static energy is fitted by a third-order Birch–Murnaghan curve, which gives the calculated pressures within 0.01 GPa, and the phonons' free energy by a parabola, which misses it at 300 K by at most 0.133 meV per atom. Their sum F is least at the equilibrium volume. There B = V·∂²F/∂V², α = (∂s/∂V)/B with s the entropy, and Cp = Cv + T·V·B·α².

| T (K) | Volume (Å³/atom) | B (GPa) | α volume (10⁻⁶/K) | The same to first order | Cp (J/(K mol of atoms)) |
| --- | --- | --- | --- | --- | --- |
| 0 | 24.8618 | 22.2 | 0.0 | 0.0 | 0.000 |
| 50 | 24.8998 | 21.9 | 57.5 | 57.8 | 9.476 |
| 75 | 24.9396 | 21.8 | 69.5 | 71.2 | 13.586 |
| 100 | 24.9853 | 21.6 | 76.9 | 79.5 | 16.687 |
| 125 | 25.0350 | 21.5 | 81.4 | 85.0 | 18.908 |
| 150 | 25.0868 | 21.4 | 84.2 | 88.7 | 20.483 |
| 200 | 25.1948 | 21.2 | 86.6 | 93.2 | 22.443 |
| 250 | 25.3044 | 21.1 | 86.8 | 95.6 | 23.549 |
| 300 | 25.4141 | 21.0 | 85.8 | 97.0 | 24.231 |
| 350 | 25.5221 | 20.9 | 84.2 | 97.9 | 24.684 |
| 400 | 25.6287 | 20.9 | 82.1 | 98.5 | 24.999 |
| 450 | 25.7328 | 20.9 | 79.8 | 98.9 | 25.226 |
| 500 | 25.8338 | 21.0 | 77.3 | none | 25.394 |

By 600 K the least free energy has left the volumes in the fit, and no value is given.

#### Error bars

The first-order calculation was repeated with a supercell of 240 atoms, a mesh of 4×4×4 and strains of ±1.0%. Its lowest mode is 0.24 THz. At 300 K the two runs give the following.

| Run | α along a (10⁻⁶/K) | along b | along c | α volume | γ = αBV/Cv | Static B (GPa) | Cp (J/(K mol of atoms)) | Entropy (J/(K mol of atoms)) |
| --- | --- | --- | --- | --- | --- | --- | --- | --- |
| Main | 47.17 | −6.66 | 21.89 | 96.98 | 1.38 | 22.41 | 24.76 | 38.43 |
| Repeated | 51.40 | −10.09 | 17.21 | 100.82 | 1.43 | 22.39 | 24.93 | 38.45 |

The fit over volume was repeated without an outer volume.

| Fit | B (GPa) | α volume (10⁻⁶/K) |
| --- | --- | --- |
| All volumes | 20.99 | 85.84 |
| Without the smallest | 22.60 | 78.88 |
| Without the largest | 19.81 | 95.53 |

| Value | Source | Arithmetic | Change |
| --- | --- | --- | --- |
| Volume expansion, first order (10⁻⁶/K) | supercell, mesh and strain | 100.82 − 96.98 | 3.84 |
| Volume expansion, first order (10⁻⁶/K) | the two theories | 85.84 − 96.98 | −11.14 |
| Volume expansion, quasi-harmonic over volume (10⁻⁶/K) | the two theories | 96.98 − 85.84 | 11.14 |
| Volume expansion, quasi-harmonic over volume (10⁻⁶/K) | the fit's range | 95.53 − 85.84 | 9.69 |
| Grüneisen parameter, αBV/Cv | supercell, mesh and strain | 1.43 − 1.38 | 0.05 |
| Grüneisen parameter, αBV/Cv | the two theories | −11.14 × 0.0142, which is BV/Cv in 10⁶ K | −0.16 |
| Cp (J/(K mol of atoms)) | supercell, mesh and strain | 24.93 − 24.76 | 0.17 |
| Cp (J/(K mol of atoms)) | the expansion's bar | 2 × 11.78/134.55 × 1.29, which is Cp − Cv; 134.55 is the sum of the principal expansions without their signs | 0.23 |
| Vibrational entropy (J/(K mol of atoms)) | supercell, mesh and strain | 38.45 − 38.43 | 0.02 |
| Static bulk modulus (GPa) | supercell, mesh and strain | 22.39 − 22.41 | −0.02 |
| Bulk modulus, quasi-harmonic over volume (GPa) | the fit's range | 22.60 − 20.99 | 1.61 |

A value's bar is the root of the sum of the squares of its changes, and at least one in the last place that is printed.

### Ordering F3-88

The ordering (P1, 60 atoms) was taken from DFT and relaxed again in the learned potential, since phonons need a structure at rest in the forces that are used. Its volume went from 24.969 to 24.668 Å³ per atom, a change of −1.2%, and the furthest that an atom moved within the cell was 0.095 Å. The conventional cell is then a = 11.886, b = 12.109 and c = 13.179 Å, with α = 115.7°, β = 116.8° and γ = 90.0°.

The force constants come from moving each of the 60 atoms of the primitive cell by ±0.02 Å along three axes, in a supercell of 300 atoms whose shortest repeat is 20.6 Å. On a mesh of 6×6×6 wave vectors, which avoids Γ, the frequencies reach 10.06 THz and average 4.72 THz. The lowest is 0.12 THz, so none is imaginary.

The mesh's modes are spread as follows, per atom of the crystal. Each mode is divided among the elements by their shares of its kinetic energy.

| Frequency (THz) | All | Cl | K | Tl | V | Rb |
| --- | --- | --- | --- | --- | --- | --- |
| 0.00 to 0.34 | 0.0048 | 0.0019 | 0.0002 | 0.0013 | 0.0009 | 0.0004 |
| 0.34 to 0.67 | 0.0509 | 0.0089 | 0.0009 | 0.0350 | 0.0040 | 0.0021 |
| 0.67 to 1.01 | 0.1228 | 0.0205 | 0.0035 | 0.0826 | 0.0078 | 0.0085 |
| 1.01 to 1.34 | 0.1622 | 0.0393 | 0.0119 | 0.0567 | 0.0120 | 0.0423 |
| 1.34 to 1.68 | 0.1546 | 0.0555 | 0.0356 | 0.0163 | 0.0156 | 0.0317 |
| 1.68 to 2.01 | 0.1477 | 0.0619 | 0.0229 | 0.0039 | 0.0161 | 0.0430 |
| 2.01 to 2.35 | 0.1816 | 0.0782 | 0.0295 | 0.0020 | 0.0208 | 0.0512 |
| 2.35 to 2.68 | 0.1207 | 0.0585 | 0.0312 | 0.0011 | 0.0153 | 0.0145 |
| 2.68 to 3.02 | 0.1235 | 0.0705 | 0.0351 | 0.0005 | 0.0141 | 0.0033 |
| 3.02 to 3.35 | 0.1162 | 0.0798 | 0.0235 | 0.0002 | 0.0116 | 0.0011 |
| 3.35 to 3.69 | 0.0931 | 0.0785 | 0.0021 | 0.0001 | 0.0119 | 0.0005 |
| 3.69 to 4.02 | 0.0390 | 0.0296 | 0.0004 | 0.0000 | 0.0088 | 0.0002 |
| 4.02 to 4.36 | 0.0804 | 0.0561 | 0.0004 | 0.0000 | 0.0238 | 0.0001 |
| 4.36 to 4.69 | 0.2023 | 0.1605 | 0.0007 | 0.0001 | 0.0407 | 0.0003 |
| 4.69 to 5.03 | 0.1923 | 0.1526 | 0.0006 | 0.0001 | 0.0386 | 0.0003 |
| 5.03 to 5.36 | 0.0438 | 0.0399 | 0.0001 | 0.0000 | 0.0038 | 0.0000 |
| 5.36 to 5.70 | 0.0909 | 0.0885 | 0.0003 | 0.0000 | 0.0020 | 0.0001 |
| 5.70 to 6.04 | 0.0606 | 0.0570 | 0.0002 | 0.0000 | 0.0034 | 0.0000 |
| 6.04 to 6.37 | 0.0620 | 0.0567 | 0.0001 | 0.0000 | 0.0052 | 0.0000 |
| 6.37 to 6.71 | 0.0810 | 0.0747 | 0.0000 | 0.0000 | 0.0062 | 0.0000 |
| 6.71 to 7.04 | 0.1022 | 0.0964 | 0.0001 | 0.0000 | 0.0057 | 0.0000 |
| 7.04 to 7.38 | 0.0579 | 0.0530 | 0.0001 | 0.0000 | 0.0047 | 0.0000 |
| 7.38 to 7.71 | 0.0713 | 0.0491 | 0.0001 | 0.0000 | 0.0221 | 0.0000 |
| 7.71 to 8.05 | 0.1302 | 0.0909 | 0.0001 | 0.0000 | 0.0392 | 0.0000 |
| 8.05 to 8.38 | 0.0943 | 0.0458 | 0.0000 | 0.0000 | 0.0485 | 0.0000 |
| 8.38 to 8.72 | 0.0761 | 0.0357 | 0.0000 | 0.0000 | 0.0403 | 0.0000 |
| 8.72 to 9.05 | 0.0813 | 0.0373 | 0.0000 | 0.0000 | 0.0439 | 0.0000 |
| 9.05 to 9.39 | 0.1438 | 0.0673 | 0.0001 | 0.0000 | 0.0763 | 0.0000 |
| 9.39 to 9.72 | 0.0827 | 0.0406 | 0.0001 | 0.0000 | 0.0420 | 0.0000 |
| 9.72 to 10.06 | 0.0296 | 0.0147 | 0.0000 | 0.0000 | 0.0148 | 0.0000 |

#### Heat capacity and entropy

With x = hν/kT, a mode adds k·x²eˣ/(eˣ − 1)² to the heat capacity, k[x/(eˣ − 1) − ln(1 − e⁻ˣ)] to the entropy, and hν/2 + kT ln(1 − e⁻ˣ) to the free energy. These are averaged over the mesh, and given per atom. The mean square frequency is 29.88 THz², which corresponds to a Debye temperature of (h/k)·√(5⟨ν²⟩/3) = 339 K.

| T (K) | Free energy (meV) | Energy (meV) | Entropy (k) | Cv (k) | Cv (J/(g K)) |
| --- | --- | --- | --- | --- | --- |
| 0 | 29.25 | 29.25 | 0.0000 | 0.0000 | 0.0000 |
| 30 | 28.92 | 29.91 | 0.3840 | 0.6418 | 0.1000 |
| 40 | 28.49 | 30.57 | 0.6035 | 0.8922 | 0.1389 |
| 50 | 27.87 | 31.44 | 0.8275 | 1.1211 | 0.1746 |
| 75 | 25.49 | 34.40 | 1.3782 | 1.6074 | 0.2503 |
| 100 | 21.96 | 38.28 | 1.8933 | 1.9713 | 0.3070 |
| 125 | 17.37 | 42.82 | 2.3626 | 2.2296 | 0.3472 |
| 150 | 11.82 | 47.83 | 2.7861 | 2.4107 | 0.3754 |
| 200 | −1.81 | 58.74 | 3.5133 | 2.6314 | 0.4098 |
| 250 | −18.28 | 70.36 | 4.1146 | 2.7513 | 0.4285 |
| 300 | −37.13 | 82.38 | 4.6230 | 2.8220 | 0.4395 |
| 350 | −58.02 | 94.64 | 5.0616 | 2.8668 | 0.4465 |
| 400 | −80.67 | 107.06 | 5.4465 | 2.8968 | 0.4511 |
| 450 | −104.89 | 119.59 | 5.7889 | 2.9177 | 0.4544 |
| 500 | −130.51 | 132.20 | 6.0972 | 2.9330 | 0.4568 |
| 600 | −185.43 | 157.57 | 6.6339 | 2.9531 | 0.4599 |
| 700 | −244.61 | 183.07 | 7.0901 | 2.9654 | 0.4618 |
| 800 | −307.45 | 208.66 | 7.4866 | 2.9734 | 0.4631 |
| 900 | −373.51 | 234.31 | 7.8372 | 2.9789 | 0.4639 |
| 1000 | −442.42 | 260.00 | 8.1512 | 2.9829 | 0.4645 |

#### Stiffness

The cell was strained by ±0.6% in each of the six Voigt directions, with shears as engineering strains, and its atoms were relaxed each time. x, y and z are the Cartesian axes in which the conventional cell's unit vectors are a = (1.000, 0.000, 0.000), b = (0.000, 1.000, −0.003), c = (−0.451, −0.431, 0.781). Stresses are in GPa, and positive in tension.

| Strain | xx | yy | zz | yz | xz | xy | Energy (meV/atom) | Largest shift (Å) |
| --- | --- | --- | --- | --- | --- | --- | --- | --- |
| +xx | 0.226 | 0.075 | 0.089 | −0.010 | 0.000 | 0.000 | 0.105 | 0.016 |
| −xx | −0.240 | −0.083 | −0.096 | 0.010 | 0.001 | 0.000 | 0.113 | 0.014 |
| +yy | 0.077 | 0.258 | 0.072 | 0.016 | 0.000 | 0.000 | 0.122 | 0.034 |
| −yy | −0.081 | −0.261 | −0.075 | −0.017 | 0.000 | 0.000 | 0.123 | 0.045 |
| +zz | 0.091 | 0.069 | 0.224 | 0.009 | 0.000 | 0.000 | 0.107 | 0.016 |
| −zz | −0.095 | −0.078 | −0.241 | −0.009 | 0.000 | 0.000 | 0.113 | 0.014 |
| +yz | −0.012 | 0.019 | 0.010 | 0.009 | 0.000 | 0.000 | 0.007 | 0.062 |
| −yz | 0.008 | −0.015 | −0.008 | −0.018 | 0.000 | 0.000 | 0.007 | 0.042 |
| +xz | −0.003 | −0.001 | 0.000 | 0.000 | 0.069 | 0.001 | 0.035 | 0.009 |
| −xz | −0.002 | −0.002 | 0.000 | 0.001 | −0.069 | −0.001 | 0.032 | 0.009 |
| +xy | −0.001 | 0.000 | −0.001 | −0.001 | 0.001 | 0.028 | 0.016 | 0.013 |
| −xy | −0.001 | 0.001 | −0.001 | 0.000 | −0.001 | −0.029 | 0.016 | 0.013 |

Each column of the stiffness is the difference between two such stresses over 0.012. So C₁₁ = (0.226 − (−0.240))/0.012 = 38.8 GPa. Making the matrix symmetric and giving it the relaxed structure's symmetry changes no entry by more than 0.1 GPa.

| C (GPa) | xx | yy | zz | yz | xz | xy |
| --- | --- | --- | --- | --- | --- | --- |
| xx | 38.8 | 13.2 | 15.5 | −1.7 | 0.0 | 0.0 |
| yy | 13.2 | 43.2 | 12.2 | 2.8 | 0.0 | 0.0 |
| zz | 15.5 | 12.2 | 38.7 | 1.5 | 0.0 | 0.0 |
| yz | −1.7 | 2.8 | 1.5 | 2.2 | −0.1 | 0.0 |
| xz | 0.0 | 0.0 | 0.0 | −0.1 | 11.5 | 0.2 |
| xy | 0.0 | 0.0 | 0.0 | 0.0 | 0.2 | 4.7 |

Its least eigenvalue is 1.7 GPa, so it resists every strain. Its inverse is the compliance S, and one over the sum of S's upper left nine entries is the static bulk modulus under even pressure, 22.1 GPa.

#### Grüneisen parameters

The force constants were calculated again in each of the twelve strained cells. A mode with eigenvector e and angular frequency ω then has γᵢ = −⟨e|∂D/∂εᵢ|e⟩/(2ω²) = −∂ln ω/∂εᵢ, where D is the dynamical matrix, and its volume parameter is the mean of γ along x, y and z. The optical modes at Γ are these. Modes within 0.005 THz share their mean. No separate long-range electric term is added to the phonons, so the splitting of longitudinal from transverse optical modes is missing at Γ and rough near it.

| Mode | THz | Mostly | γ xx | γ yy | γ zz | γ volume |
| --- | --- | --- | --- | --- | --- | --- |
| 4 | 0.32 | Cl 62% | 13.15 | −24.75 | −9.86 | −7.15 |
| 5 | 0.60 | Cl 96% | 15.40 | −5.93 | 21.72 | 10.40 |
| 6 | 0.67 | Tl 94% | 3.78 | 1.22 | 3.02 | 2.67 |
| 7 | 0.67 | Tl 94% | 4.12 | 1.42 | 3.88 | 3.14 |
| 8 | 0.73 | Tl 95% | 2.94 | 1.54 | 3.61 | 2.70 |
| 9 | 0.79 | Tl 75% | 3.68 | 1.71 | 3.70 | 3.03 |
| 10 | 0.89 | Tl 85% | 2.19 | 0.55 | 5.68 | 2.81 |
| 11 | 0.95 | Tl 86% | 4.71 | 0.28 | 3.29 | 2.76 |
| 12 | 0.97 | Tl 77% | 2.54 | 0.54 | 3.84 | 2.31 |
| 13 | 1.04 | Tl 73% | 3.80 | −0.80 | 2.68 | 1.89 |
| 14 | 1.07 | Rb 37% | 2.87 | 1.38 | 3.43 | 2.56 |
| 15 | 1.08 | Tl 64% | 3.05 | 1.40 | 2.72 | 2.39 |
| 16 | 1.13 | Tl 59% | 2.86 | −0.60 | 2.47 | 1.58 |
| 17 | 1.14 | Tl 46% | 4.99 | 1.53 | 2.77 | 3.10 |
| 18 | 1.16 | Tl 50% | 2.89 | −0.25 | 3.41 | 2.02 |
| 19 | 1.28 | Rb 62% | 3.71 | 2.77 | 3.91 | 3.46 |
| 20 | 1.30 | Rb 39% | 3.80 | 1.83 | 3.47 | 3.03 |
| 21 | 1.31 | Rb 63% | 3.21 | 2.08 | 3.46 | 2.92 |
| 22 | 1.37 | Tl 34% | 3.34 | 1.49 | 3.50 | 2.77 |
| 23 | 1.43 | K 43% | 4.79 | 2.07 | 3.10 | 3.32 |
| 24 | 1.47 | Cl 38% | 4.75 | 1.28 | 3.28 | 3.10 |
| 25 | 1.51 | Tl 35% | 3.22 | −0.04 | 3.01 | 2.06 |
| 26 | 1.52 | K 41% | 3.23 | 1.01 | 3.48 | 2.58 |
| 27 | 1.56 | K 36% | 2.98 | 0.73 | 2.85 | 2.19 |
| 28 | 1.63 | Rb 37% | 3.33 | 0.17 | 2.43 | 1.98 |
| 29 | 1.66 | Rb 32% | 3.13 | 0.53 | 2.14 | 1.93 |
| 30 | 1.70 | Cl 41% | 3.07 | 1.74 | 2.98 | 2.60 |
| 31 | 1.76 | Cl 44% | 2.22 | 1.77 | 3.33 | 2.44 |
| 32 | 1.82 | Cl 56% | 3.51 | 0.89 | 2.93 | 2.44 |
| 33 | 1.87 | Cl 48% | 2.90 | 1.00 | 2.64 | 2.18 |
| 34 | 1.91 | Cl 55% | 3.51 | 1.15 | 2.85 | 2.50 |
| 35 | 1.91 | Cl 37% | 2.69 | 0.65 | 3.18 | 2.18 |
| 36 | 1.92 | Cl 47% | 3.10 | 1.26 | 2.99 | 2.45 |
| 37 | 1.97 | Cl 46% | 2.34 | 0.83 | 2.94 | 2.03 |
| 38 | 2.00 | Cl 37% | 2.72 | 0.91 | 3.05 | 2.23 |
| 39 | 2.01 | Rb 41% | 2.65 | 0.37 | 2.75 | 1.92 |
| 40 | 2.04 | Cl 47% | 4.41 | 1.05 | 3.02 | 2.83 |
| 41 | 2.09 | Cl 54% | 3.87 | 1.52 | 4.50 | 3.30 |
| 42 | 2.11 | Cl 45% | 3.58 | 0.38 | 2.43 | 2.13 |
| 43 | 2.15 | Cl 49% | 3.40 | 0.72 | 2.63 | 2.25 |
| 44 | 2.16 | Cl 41% | 3.28 | 0.56 | 2.77 | 2.20 |
| 45 | 2.16 | Cl 41% | 3.28 | 0.56 | 2.77 | 2.20 |
| 46 | 2.19 | Cl 44% | 3.31 | 0.62 | 3.51 | 2.48 |
| 47 | 2.24 | Cl 54% | 1.89 | 0.62 | 3.34 | 1.95 |
| 48 | 2.26 | Cl 57% | 1.75 | 0.66 | 3.99 | 2.13 |
| 49 | 2.27 | Cl 54% | 1.81 | 0.68 | 3.71 | 2.06 |
| 50 | 2.30 | Rb 39% | 1.98 | 0.67 | 4.82 | 2.49 |
| 51 | 2.32 | Rb 37% | 5.08 | 0.56 | 2.55 | 2.73 |
| 52 | 2.36 | K 57% | 3.32 | 0.52 | 3.92 | 2.58 |
| 53 | 2.41 | K 49% | 2.64 | 0.39 | 3.85 | 2.29 |
| 54 | 2.50 | Cl 59% | 3.25 | 1.00 | 2.24 | 2.16 |
| 55 | 2.53 | Cl 60% | 2.90 | 1.51 | 2.47 | 2.30 |
| 56 | 2.57 | Cl 87% | 2.18 | 2.47 | 2.40 | 2.35 |
| 57 | 2.57 | Cl 84% | 2.18 | 2.47 | 2.40 | 2.35 |
| 58 | 2.67 | K 54% | 2.38 | 0.98 | 2.38 | 1.92 |
| 59 | 2.73 | Cl 61% | 2.54 | 1.11 | 2.41 | 2.02 |
| 60 | 2.75 | Cl 68% | 3.01 | 1.18 | 2.37 | 2.19 |
| 61 | 2.79 | K 51% | 2.97 | 0.85 | 2.70 | 2.17 |
| 62 | 2.86 | K 60% | 2.52 | 0.73 | 2.48 | 1.91 |
| 63 | 2.91 | Cl 78% | 2.51 | 2.04 | 2.55 | 2.36 |
| 64 | 2.92 | Cl 75% | 2.43 | 1.97 | 2.87 | 2.42 |
| 65 | 3.02 | K 70% | 2.56 | −0.49 | 2.32 | 1.47 |
| 66 | 3.13 | K 65% | 2.19 | −0.09 | 1.85 | 1.31 |
| 67 | 3.16 | Cl 87% | 0.51 | 2.00 | 1.32 | 1.28 |
| 68 | 3.43 | Cl 98% | 1.12 | 2.32 | 1.08 | 1.51 |
| 69 | 3.49 | Cl 65% | 0.47 | −0.04 | 0.25 | 0.23 |
| 70 | 3.49 | Cl 66% | 0.47 | −0.04 | 0.25 | 0.23 |
| 71 | 3.57 | Cl 64% | 0.45 | 0.47 | 0.62 | 0.51 |
| 72 | 3.58 | Cl 63% | 0.45 | 0.47 | 0.62 | 0.51 |
| 73 | 3.64 | Cl 96% | 1.39 | 2.23 | 1.59 | 1.74 |
| 74 | 3.67 | Cl 64% | 0.84 | 0.22 | 0.78 | 0.61 |
| 75 | 3.67 | Cl 62% | 0.88 | 0.15 | 0.83 | 0.62 |
| 76 | 3.72 | Cl 95% | 1.07 | 1.07 | 1.28 | 1.14 |
| 77 | 3.73 | Cl 91% | 1.07 | 1.07 | 1.28 | 1.14 |
| 78 | 3.85 | Cl 95% | 1.00 | 0.52 | 1.57 | 1.03 |
| 79 | 3.88 | Cl 96% | 1.98 | 0.43 | 0.70 | 1.04 |
| 80 | 3.94 | Cl 95% | 0.86 | 0.69 | 1.66 | 1.07 |
| 81 | 3.98 | Cl 87% | 1.21 | 0.97 | 0.96 | 1.05 |
| 82 | 4.00 | Cl 70% | 0.25 | 0.86 | 0.02 | 0.38 |
| 83 | 4.00 | Cl 64% | 0.25 | 0.86 | 0.02 | 0.38 |
| 84 | 4.05 | Cl 61% | 0.08 | 1.16 | −0.04 | 0.40 |
| 85 | 4.07 | Cl 61% | −0.17 | 1.09 | 0.30 | 0.41 |
| 86 | 4.12 | Cl 63% | 0.21 | 0.80 | 0.40 | 0.47 |
| 87 | 4.14 | Cl 61% | 0.37 | 0.73 | 0.06 | 0.39 |
| 88 | 4.54 | Cl 82% | 0.51 | −0.02 | 0.39 | 0.29 |
| 89 | 4.54 | Cl 81% | 0.38 | −0.03 | 0.48 | 0.28 |
| 90 | 4.60 | Cl 84% | 0.45 | −0.03 | 0.89 | 0.44 |
| 91 | 4.62 | Cl 82% | 0.60 | 0.11 | 0.71 | 0.47 |
| 92 | 4.64 | Cl 86% | 0.77 | −0.25 | 0.81 | 0.44 |
| 93 | 4.66 | Cl 84% | 0.75 | −0.08 | 0.75 | 0.48 |
| 94 | 4.67 | Cl 86% | 0.83 | −0.21 | 0.74 | 0.45 |
| 95 | 4.68 | Cl 85% | 0.76 | −0.10 | 0.75 | 0.47 |
| 96 | 4.69 | Cl 85% | 0.85 | −0.12 | 0.68 | 0.47 |
| 97 | 4.71 | Cl 85% | 0.84 | −0.13 | 0.71 | 0.48 |
| 98 | 4.76 | Cl 84% | 1.07 | 0.05 | 0.67 | 0.60 |
| 99 | 4.78 | Cl 82% | 0.77 | 0.26 | 0.69 | 0.57 |
| 100 | 4.79 | Cl 87% | 0.81 | −0.19 | 1.25 | 0.62 |
| 101 | 4.80 | Cl 84% | 0.91 | 0.10 | 0.79 | 0.60 |
| 102 | 4.88 | Cl 81% | 0.83 | 0.06 | 0.81 | 0.57 |
| 103 | 4.88 | Cl 84% | 0.90 | 0.21 | 0.84 | 0.65 |
| 104 | 4.91 | Cl 81% | 0.74 | 0.16 | 0.94 | 0.62 |
| 105 | 4.91 | Cl 83% | 0.74 | 0.16 | 0.94 | 0.62 |
| 106 | 4.95 | Cl 59% | 0.45 | −1.21 | 0.40 | −0.12 |
| 107 | 4.99 | Cl 54% | 0.39 | −1.47 | 0.42 | −0.22 |
| 108 | 5.18 | Cl 100% | 0.49 | 0.62 | 0.66 | 0.59 |
| 109 | 5.21 | Cl 99% | 0.85 | −0.20 | 0.44 | 0.36 |
| 110 | 5.21 | Cl 50% | 0.85 | −0.20 | 0.44 | 0.36 |
| 111 | 5.28 | Cl 99% | 0.34 | 1.22 | 1.01 | 0.85 |
| 112 | 5.29 | Cl 99% | 0.74 | 1.08 | 0.60 | 0.81 |
| 113 | 5.36 | Cl 99% | 1.01 | 0.85 | 0.54 | 0.80 |
| 114 | 5.40 | Cl 99% | 0.62 | 0.65 | 0.92 | 0.73 |
| 115 | 5.96 | Cl 93% | 0.78 | 1.04 | 0.53 | 0.78 |
| 116 | 5.96 | Cl 93% | 0.78 | 1.04 | 0.53 | 0.78 |
| 117 | 6.00 | Cl 93% | 0.68 | 0.98 | 0.64 | 0.77 |
| 118 | 6.00 | Cl 93% | 0.68 | 0.98 | 0.64 | 0.77 |
| 119 | 6.04 | Cl 93% | 0.83 | 1.10 | 0.64 | 0.85 |
| 120 | 6.04 | Cl 93% | 0.83 | 1.10 | 0.64 | 0.85 |
| 121 | 6.13 | Cl 91% | 0.55 | 1.11 | 0.96 | 0.87 |
| 122 | 6.13 | Cl 91% | 0.55 | 1.11 | 0.96 | 0.87 |
| 123 | 6.18 | Cl 92% | 0.63 | 1.06 | 0.92 | 0.87 |
| 124 | 6.18 | Cl 92% | 0.63 | 1.06 | 0.92 | 0.87 |
| 125 | 6.26 | Cl 91% | 1.02 | 1.15 | 0.63 | 0.93 |
| 126 | 6.27 | Cl 91% | 1.02 | 1.15 | 0.63 | 0.93 |
| 127 | 6.59 | Cl 100% | 0.46 | 0.86 | 0.32 | 0.55 |
| 128 | 6.67 | Cl 99% | 0.40 | 1.07 | 0.52 | 0.66 |
| 129 | 6.73 | Cl 99% | 0.53 | 0.88 | 0.49 | 0.63 |
| 130 | 6.87 | Cl 100% | 0.81 | 0.95 | 0.81 | 0.86 |
| 131 | 6.87 | Cl 100% | 0.81 | 0.95 | 0.81 | 0.86 |
| 132 | 7.10 | Cl 97% | 1.16 | 1.29 | 0.64 | 1.03 |
| 133 | 7.10 | Cl 98% | 0.64 | 1.24 | 1.17 | 1.02 |
| 134 | 7.14 | Cl 98% | 1.24 | 1.03 | 0.65 | 0.98 |
| 135 | 7.15 | Cl 98% | 0.63 | 1.05 | 1.26 | 0.98 |
| 136 | 7.42 | Cl 92% | 0.41 | 0.33 | 0.65 | 0.46 |
| 137 | 7.42 | Cl 92% | 0.41 | 0.33 | 0.65 | 0.46 |
| 138 | 7.50 | Cl 91% | 0.69 | 0.41 | 0.55 | 0.55 |
| 139 | 7.50 | Cl 91% | 0.69 | 0.41 | 0.55 | 0.55 |
| 140 | 7.53 | Cl 90% | 0.68 | 0.51 | 0.57 | 0.58 |
| 141 | 7.53 | Cl 91% | 0.68 | 0.51 | 0.57 | 0.58 |
| 142 | 7.59 | V 60% | 0.88 | 1.17 | 0.40 | 0.82 |
| 143 | 7.64 | V 59% | 0.48 | 1.34 | 0.88 | 0.90 |
| 144 | 7.65 | V 60% | 0.53 | 1.14 | 0.77 | 0.81 |
| 145 | 7.66 | V 58% | 0.83 | 1.35 | 0.53 | 0.90 |
| 146 | 7.68 | V 58% | 0.68 | 1.27 | 0.68 | 0.88 |
| 147 | 7.68 | V 57% | 0.68 | 1.27 | 0.68 | 0.88 |
| 148 | 7.85 | Cl 100% | 0.63 | 0.48 | 0.58 | 0.56 |
| 149 | 7.90 | Cl 96% | 0.62 | 0.51 | 0.65 | 0.59 |
| 150 | 8.01 | V 66% | 0.66 | 0.53 | 0.58 | 0.59 |
| 151 | 8.05 | V 65% | 0.64 | 0.68 | 0.65 | 0.66 |
| 152 | 8.07 | V 65% | 0.64 | 0.67 | 0.65 | 0.65 |
| 153 | 8.34 | Cl 99% | 0.89 | 0.79 | 0.93 | 0.87 |
| 154 | 8.57 | V 53% | 0.65 | 1.13 | 0.53 | 0.77 |
| 155 | 8.58 | V 53% | 0.65 | 1.13 | 0.53 | 0.77 |
| 156 | 8.60 | V 53% | 0.54 | 1.14 | 0.64 | 0.77 |
| 157 | 8.60 | V 53% | 0.54 | 1.14 | 0.64 | 0.77 |
| 158 | 8.65 | V 52% | 0.70 | 1.21 | 0.51 | 0.80 |
| 159 | 8.65 | V 52% | 0.70 | 1.21 | 0.51 | 0.80 |
| 160 | 8.72 | V 52% | 0.56 | 1.01 | 0.70 | 0.76 |
| 161 | 8.72 | V 52% | 0.56 | 1.01 | 0.70 | 0.76 |
| 162 | 8.78 | V 53% | 0.44 | 1.17 | 0.78 | 0.80 |
| 163 | 8.78 | V 53% | 0.44 | 1.17 | 0.78 | 0.80 |
| 164 | 8.85 | V 51% | 0.95 | 1.02 | 0.31 | 0.76 |
| 165 | 8.85 | V 52% | 0.95 | 1.02 | 0.31 | 0.76 |
| 166 | 9.11 | V 53% | 0.34 | 0.85 | 0.98 | 0.73 |
| 167 | 9.11 | V 53% | 0.34 | 0.85 | 0.98 | 0.73 |
| 168 | 9.22 | V 54% | 0.79 | 0.74 | 0.53 | 0.69 |
| 169 | 9.22 | V 53% | 0.79 | 0.74 | 0.53 | 0.69 |
| 170 | 9.27 | V 55% | 0.62 | 1.09 | 0.45 | 0.72 |
| 171 | 9.28 | V 54% | 0.63 | 0.60 | 0.61 | 0.61 |
| 172 | 9.29 | V 55% | 0.46 | 1.09 | 0.58 | 0.71 |
| 173 | 9.29 | V 54% | 0.62 | 0.72 | 0.61 | 0.65 |
| 174 | 9.34 | V 53% | 0.66 | 0.75 | 0.66 | 0.69 |
| 175 | 9.35 | V 53% | 0.66 | 0.70 | 0.66 | 0.67 |
| 176 | 9.66 | V 51% | 0.71 | 1.10 | 0.40 | 0.74 |
| 177 | 9.67 | V 51% | 0.37 | 1.15 | 0.71 | 0.74 |
| 178 | 9.69 | Cl 51% | 0.77 | 0.78 | 0.73 | 0.76 |
| 179 | 9.71 | V 51% | 0.69 | 1.10 | 0.43 | 0.74 |
| 180 | 9.72 | V 51% | 0.38 | 1.11 | 0.70 | 0.73 |

Over the whole mesh, with the branches numbered by frequency at each wave vector:

| Branch | Range (THz) | Mean γ | Its standard deviation | Heat capacity at 300 K (k) | Mostly |
| --- | --- | --- | --- | --- | --- |
| 1 | 0.12 to 0.64 | 1.57 | 1.43 | 1.000 | Tl 52% |
| 2 | 0.17 to 0.67 | 1.93 | 0.75 | 0.999 | Tl 63% |
| 3 | 0.27 to 0.68 | 2.44 | 0.94 | 0.999 | Tl 77% |
| 4 | 0.45 to 0.72 | 2.66 | 0.91 | 0.999 | Tl 83% |
| 5 | 0.65 to 0.77 | 2.73 | 0.62 | 0.999 | Tl 82% |
| 6 | 0.67 to 0.85 | 2.37 | 0.43 | 0.999 | Tl 72% |
| 7 | 0.68 to 0.91 | 2.38 | 0.79 | 0.999 | Tl 65% |
| 8 | 0.73 to 0.96 | 2.35 | 0.78 | 0.998 | Tl 60% |
| 9 | 0.80 to 1.01 | 2.36 | 0.74 | 0.998 | Tl 59% |
| 10 | 0.88 to 1.03 | 2.52 | 0.73 | 0.998 | Tl 59% |
| 11 | 0.94 to 1.07 | 2.55 | 0.53 | 0.998 | Tl 58% |
| 12 | 0.96 to 1.10 | 2.55 | 0.51 | 0.998 | Tl 53% |
| 13 | 1.01 to 1.13 | 2.48 | 0.48 | 0.998 | Tl 49% |
| 14 | 1.04 to 1.16 | 2.50 | 0.42 | 0.997 | Tl 46% |
| 15 | 1.07 to 1.20 | 2.59 | 0.53 | 0.997 | Tl 38% |
| 16 | 1.10 to 1.26 | 2.58 | 0.49 | 0.997 | Tl 32% |
| 17 | 1.13 to 1.27 | 2.64 | 0.35 | 0.997 | Tl 32% |
| 18 | 1.16 to 1.31 | 2.65 | 0.47 | 0.997 | Cl 28% |
| 19 | 1.22 to 1.34 | 2.80 | 0.44 | 0.997 | Rb 34% |
| 20 | 1.24 to 1.37 | 2.73 | 0.31 | 0.996 | Rb 36% |
| 21 | 1.29 to 1.40 | 2.66 | 0.33 | 0.996 | Rb 36% |
| 22 | 1.33 to 1.44 | 2.79 | 0.34 | 0.996 | Cl 30% |
| 23 | 1.36 to 1.48 | 2.81 | 0.31 | 0.996 | Cl 34% |
| 24 | 1.39 to 1.51 | 2.77 | 0.30 | 0.996 | Cl 35% |
| 25 | 1.41 to 1.55 | 2.73 | 0.30 | 0.995 | Cl 36% |
| 26 | 1.45 to 1.59 | 2.73 | 0.35 | 0.995 | Cl 40% |
| 27 | 1.48 to 1.61 | 2.68 | 0.40 | 0.995 | Cl 37% |
| 28 | 1.53 to 1.65 | 2.70 | 0.32 | 0.995 | Cl 37% |
| 29 | 1.57 to 1.71 | 2.59 | 0.26 | 0.994 | Cl 41% |
| 30 | 1.61 to 1.73 | 2.48 | 0.31 | 0.994 | Cl 41% |
| 31 | 1.65 to 1.76 | 2.46 | 0.29 | 0.994 | Cl 41% |
| 32 | 1.68 to 1.80 | 2.65 | 0.29 | 0.994 | Cl 46% |
| 33 | 1.74 to 1.83 | 2.50 | 0.31 | 0.993 | Cl 44% |
| 34 | 1.79 to 1.89 | 2.47 | 0.27 | 0.993 | Cl 43% |
| 35 | 1.83 to 1.93 | 2.32 | 0.33 | 0.993 | Cl 44% |
| 36 | 1.85 to 1.95 | 2.29 | 0.25 | 0.992 | Cl 40% |
| 37 | 1.89 to 1.98 | 2.35 | 0.24 | 0.992 | Rb 38% |
| 38 | 1.92 to 2.01 | 2.31 | 0.24 | 0.992 | Rb 40% |
| 39 | 1.96 to 2.05 | 2.35 | 0.22 | 0.991 | Cl 38% |
| 40 | 2.00 to 2.07 | 2.32 | 0.23 | 0.991 | Rb 38% |
| 41 | 2.04 to 2.10 | 2.37 | 0.23 | 0.991 | Cl 39% |
| 42 | 2.06 to 2.12 | 2.45 | 0.24 | 0.991 | Cl 41% |
| 43 | 2.10 to 2.16 | 2.44 | 0.23 | 0.990 | Cl 42% |
| 44 | 2.12 to 2.20 | 2.36 | 0.23 | 0.990 | Cl 42% |
| 45 | 2.15 to 2.24 | 2.30 | 0.20 | 0.990 | Cl 44% |
| 46 | 2.18 to 2.25 | 2.29 | 0.23 | 0.990 | Cl 46% |
| 47 | 2.22 to 2.29 | 2.25 | 0.25 | 0.989 | Cl 47% |
| 48 | 2.24 to 2.32 | 2.30 | 0.24 | 0.989 | Cl 49% |
| 49 | 2.28 to 2.36 | 2.34 | 0.24 | 0.989 | Cl 47% |
| 50 | 2.30 to 2.41 | 2.34 | 0.25 | 0.988 | Cl 44% |
| 51 | 2.34 to 2.46 | 2.18 | 0.27 | 0.988 | Cl 48% |
| 52 | 2.37 to 2.49 | 2.16 | 0.26 | 0.988 | Cl 48% |
| 53 | 2.41 to 2.55 | 2.08 | 0.21 | 0.987 | Cl 47% |
| 54 | 2.44 to 2.60 | 2.06 | 0.21 | 0.987 | Cl 47% |
| 55 | 2.47 to 2.62 | 1.99 | 0.30 | 0.986 | Cl 47% |
| 56 | 2.53 to 2.68 | 1.94 | 0.15 | 0.985 | Cl 44% |
| 57 | 2.57 to 2.73 | 1.87 | 0.35 | 0.985 | Cl 62% |
| 58 | 2.65 to 2.76 | 1.74 | 0.41 | 0.984 | Cl 59% |
| 59 | 2.70 to 2.82 | 1.71 | 0.38 | 0.984 | Cl 51% |
| 60 | 2.74 to 2.88 | 1.66 | 0.35 | 0.983 | Cl 55% |
| 61 | 2.77 to 2.93 | 1.66 | 0.40 | 0.983 | Cl 61% |
| 62 | 2.78 to 2.96 | 1.69 | 0.38 | 0.983 | Cl 64% |
| 63 | 2.86 to 3.01 | 1.64 | 0.27 | 0.982 | Cl 58% |
| 64 | 2.89 to 3.04 | 1.43 | 0.38 | 0.981 | Cl 60% |
| 65 | 2.98 to 3.06 | 1.42 | 0.25 | 0.981 | Cl 51% |
| 66 | 3.04 to 3.18 | 1.46 | 0.28 | 0.980 | Cl 61% |
| 67 | 3.07 to 3.28 | 1.27 | 0.09 | 0.979 | Cl 68% |
| 68 | 3.09 to 3.30 | 1.03 | 0.44 | 0.979 | Cl 75% |
| 69 | 3.13 to 3.40 | 1.33 | 0.48 | 0.978 | Cl 73% |
| 70 | 3.18 to 3.42 | 1.28 | 0.23 | 0.977 | Cl 72% |
| 71 | 3.20 to 3.55 | 1.17 | 0.30 | 0.976 | Cl 72% |
| 72 | 3.22 to 3.63 | 1.27 | 0.31 | 0.976 | Cl 81% |
| 73 | 3.24 to 3.67 | 1.14 | 0.17 | 0.975 | Cl 80% |
| 74 | 3.30 to 3.68 | 1.12 | 0.27 | 0.974 | Cl 84% |
| 75 | 3.33 to 3.71 | 1.14 | 0.48 | 0.974 | Cl 82% |
| 76 | 3.36 to 3.76 | 1.35 | 0.35 | 0.973 | Cl 87% |
| 77 | 3.38 to 3.79 | 1.07 | 0.49 | 0.973 | Cl 78% |
| 78 | 3.47 to 3.86 | 1.32 | 0.47 | 0.972 | Cl 86% |
| 79 | 3.83 to 4.35 | 0.14 | 0.30 | 0.965 | Cl 64% |
| 80 | 3.87 to 4.38 | 0.42 | 0.28 | 0.964 | Cl 72% |
| 81 | 3.89 to 4.40 | 0.42 | 0.26 | 0.964 | Cl 70% |
| 82 | 4.04 to 4.40 | 0.42 | 0.14 | 0.963 | Cl 71% |
| 83 | 4.07 to 4.44 | 0.48 | 0.08 | 0.962 | Cl 72% |
| 84 | 4.10 to 4.47 | 0.46 | 0.12 | 0.962 | Cl 72% |
| 85 | 4.12 to 4.49 | 0.49 | 0.13 | 0.961 | Cl 73% |
| 86 | 4.16 to 4.51 | 0.55 | 0.15 | 0.961 | Cl 77% |
| 87 | 4.19 to 4.52 | 0.57 | 0.17 | 0.960 | Cl 77% |
| 88 | 4.46 to 4.54 | 0.30 | 0.08 | 0.958 | Cl 82% |
| 89 | 4.51 to 4.55 | 0.33 | 0.07 | 0.957 | Cl 81% |
| 90 | 4.54 to 4.59 | 0.36 | 0.06 | 0.957 | Cl 81% |
| 91 | 4.55 to 4.62 | 0.37 | 0.07 | 0.957 | Cl 81% |
| 92 | 4.57 to 4.63 | 0.39 | 0.07 | 0.956 | Cl 81% |
| 93 | 4.59 to 4.65 | 0.38 | 0.06 | 0.956 | Cl 81% |
| 94 | 4.60 to 4.68 | 0.43 | 0.08 | 0.955 | Cl 82% |
| 95 | 4.62 to 4.72 | 0.47 | 0.07 | 0.955 | Cl 81% |
| 96 | 4.63 to 4.73 | 0.47 | 0.08 | 0.954 | Cl 82% |
| 97 | 4.65 to 4.74 | 0.44 | 0.12 | 0.954 | Cl 81% |
| 98 | 4.66 to 4.78 | 0.47 | 0.10 | 0.954 | Cl 81% |
| 99 | 4.69 to 4.83 | 0.50 | 0.09 | 0.953 | Cl 81% |
| 100 | 4.70 to 4.84 | 0.52 | 0.10 | 0.953 | Cl 81% |
| 101 | 4.72 to 4.85 | 0.54 | 0.09 | 0.952 | Cl 81% |
| 102 | 4.74 to 4.87 | 0.57 | 0.07 | 0.952 | Cl 81% |
| 103 | 4.75 to 4.89 | 0.54 | 0.10 | 0.952 | Cl 81% |
| 104 | 4.78 to 4.91 | 0.55 | 0.10 | 0.951 | Cl 81% |
| 105 | 4.82 to 4.93 | 0.56 | 0.12 | 0.951 | Cl 81% |
| 106 | 4.83 to 5.04 | 0.34 | 0.27 | 0.950 | Cl 72% |
| 107 | 4.87 to 5.05 | 0.36 | 0.28 | 0.949 | Cl 71% |
| 108 | 4.89 to 5.19 | 0.30 | 0.28 | 0.948 | Cl 66% |
| 109 | 5.18 to 5.39 | 0.63 | 0.03 | 0.943 | Cl 98% |
| 110 | 5.21 to 5.41 | 0.63 | 0.02 | 0.942 | Cl 99% |
| 111 | 5.28 to 5.49 | 0.83 | 0.01 | 0.940 | Cl 98% |
| 112 | 5.30 to 5.53 | 0.80 | 0.02 | 0.940 | Cl 98% |
| 113 | 5.36 to 5.54 | 0.79 | 0.05 | 0.939 | Cl 98% |
| 114 | 5.41 to 5.56 | 0.75 | 0.02 | 0.938 | Cl 98% |
| 115 | 5.55 to 5.88 | 0.77 | 0.04 | 0.933 | Cl 95% |
| 116 | 5.59 to 5.92 | 0.76 | 0.03 | 0.933 | Cl 95% |
| 117 | 5.62 to 6.00 | 0.84 | 0.01 | 0.931 | Cl 95% |
| 118 | 5.65 to 6.05 | 0.84 | 0.02 | 0.930 | Cl 94% |
| 119 | 5.72 to 6.08 | 0.85 | 0.04 | 0.929 | Cl 94% |
| 120 | 5.75 to 6.10 | 0.84 | 0.03 | 0.928 | Cl 94% |
| 121 | 6.09 to 6.45 | 0.82 | 0.03 | 0.920 | Cl 92% |
| 122 | 6.11 to 6.48 | 0.83 | 0.04 | 0.920 | Cl 91% |
| 123 | 6.14 to 6.60 | 0.88 | 0.02 | 0.918 | Cl 91% |
| 124 | 6.19 to 6.62 | 0.88 | 0.02 | 0.917 | Cl 91% |
| 125 | 6.28 to 6.63 | 0.90 | 0.05 | 0.916 | Cl 91% |
| 126 | 6.30 to 6.65 | 0.91 | 0.05 | 0.915 | Cl 90% |
| 127 | 6.61 to 6.69 | 0.66 | 0.18 | 0.911 | Cl 95% |
| 128 | 6.65 to 6.75 | 0.76 | 0.11 | 0.910 | Cl 95% |
| 129 | 6.68 to 6.77 | 0.78 | 0.12 | 0.909 | Cl 95% |
| 130 | 6.72 to 6.86 | 0.81 | 0.07 | 0.907 | Cl 96% |
| 131 | 6.78 to 6.93 | 0.77 | 0.09 | 0.906 | Cl 96% |
| 132 | 6.81 to 7.04 | 0.82 | 0.11 | 0.905 | Cl 95% |
| 133 | 6.85 to 7.17 | 0.91 | 0.08 | 0.903 | Cl 92% |
| 134 | 6.91 to 7.25 | 0.91 | 0.15 | 0.900 | Cl 91% |
| 135 | 6.96 to 7.34 | 0.81 | 0.21 | 0.899 | Cl 91% |
| 136 | 6.97 to 7.37 | 0.53 | 0.17 | 0.897 | Cl 92% |
| 137 | 7.05 to 7.42 | 0.51 | 0.02 | 0.896 | Cl 92% |
| 138 | 7.10 to 7.48 | 0.55 | 0.04 | 0.894 | Cl 91% |
| 139 | 7.48 to 7.75 | 0.51 | 0.03 | 0.885 | Cl 92% |
| 140 | 7.52 to 7.80 | 0.57 | 0.03 | 0.884 | Cl 91% |
| 141 | 7.59 to 7.83 | 0.71 | 0.12 | 0.882 | Cl 66% |
| 142 | 7.61 to 7.85 | 0.74 | 0.10 | 0.882 | Cl 66% |
| 143 | 7.65 to 7.89 | 0.79 | 0.08 | 0.881 | Cl 60% |
| 144 | 7.67 to 7.91 | 0.82 | 0.05 | 0.880 | Cl 53% |
| 145 | 7.68 to 7.93 | 0.82 | 0.06 | 0.880 | Cl 56% |
| 146 | 7.69 to 7.96 | 0.81 | 0.07 | 0.879 | Cl 57% |
| 147 | 7.70 to 7.97 | 0.82 | 0.05 | 0.879 | Cl 60% |
| 148 | 7.83 to 8.04 | 0.74 | 0.09 | 0.876 | Cl 75% |
| 149 | 7.87 to 8.07 | 0.76 | 0.10 | 0.875 | Cl 75% |
| 150 | 7.95 to 8.10 | 0.75 | 0.09 | 0.873 | Cl 62% |
| 151 | 8.04 to 8.22 | 0.71 | 0.09 | 0.871 | V 55% |
| 152 | 8.08 to 8.26 | 0.72 | 0.08 | 0.870 | V 57% |
| 153 | 8.11 to 8.35 | 0.79 | 0.06 | 0.868 | Cl 54% |
| 154 | 8.15 to 8.51 | 0.81 | 0.04 | 0.864 | V 52% |
| 155 | 8.21 to 8.52 | 0.82 | 0.04 | 0.863 | V 51% |
| 156 | 8.23 to 8.55 | 0.82 | 0.04 | 0.862 | V 50% |
| 157 | 8.32 to 8.63 | 0.76 | 0.08 | 0.860 | V 53% |
| 158 | 8.36 to 8.66 | 0.77 | 0.08 | 0.859 | V 53% |
| 159 | 8.43 to 8.70 | 0.75 | 0.08 | 0.857 | V 53% |
| 160 | 8.53 to 8.80 | 0.69 | 0.07 | 0.853 | V 56% |
| 161 | 8.56 to 8.83 | 0.70 | 0.06 | 0.852 | V 55% |
| 162 | 8.69 to 9.02 | 0.71 | 0.05 | 0.849 | V 55% |
| 163 | 8.78 to 9.05 | 0.75 | 0.02 | 0.846 | V 54% |
| 164 | 8.82 to 9.15 | 0.75 | 0.03 | 0.845 | V 53% |
| 165 | 8.87 to 9.16 | 0.74 | 0.03 | 0.844 | V 53% |
| 166 | 8.99 to 9.19 | 0.69 | 0.05 | 0.840 | V 54% |
| 167 | 9.01 to 9.24 | 0.70 | 0.05 | 0.838 | V 53% |
| 168 | 9.06 to 9.26 | 0.70 | 0.04 | 0.837 | V 54% |
| 169 | 9.08 to 9.28 | 0.68 | 0.06 | 0.837 | V 53% |
| 170 | 9.23 to 9.31 | 0.67 | 0.04 | 0.835 | V 54% |
| 171 | 9.24 to 9.36 | 0.68 | 0.04 | 0.834 | V 53% |
| 172 | 9.26 to 9.40 | 0.70 | 0.04 | 0.834 | V 52% |
| 173 | 9.29 to 9.43 | 0.69 | 0.04 | 0.832 | V 52% |
| 174 | 9.31 to 9.48 | 0.70 | 0.04 | 0.831 | V 52% |
| 175 | 9.35 to 9.54 | 0.70 | 0.04 | 0.830 | V 52% |
| 176 | 9.42 to 9.58 | 0.71 | 0.04 | 0.828 | V 51% |
| 177 | 9.45 to 9.62 | 0.72 | 0.04 | 0.827 | V 51% |
| 178 | 9.55 to 9.88 | 0.74 | 0.01 | 0.823 | Cl 50% |
| 179 | 9.60 to 9.96 | 0.74 | 0.01 | 0.818 | V 50% |
| 180 | 9.62 to 10.06 | 0.75 | 0.01 | 0.816 | Cl 50% |

#### Expansion to first order

Warming at a fixed cell builds up a thermal pressure, positive in compression, whose slope with temperature is Σ c·γᵢ/V over the modes, where c is a mode's heat capacity. Letting the cell yield turns that into α = S·Σ c·γ/V. At 300 K, Cv = 2.8220 k per atom and V = 24.668 Å³ per atom, so Cv/V = 1.5794 MPa/K.

| Direction | γ, weighted by heat capacity | Thermal pressure's slope (MPa/K) | α (10⁻⁶/K) |
| --- | --- | --- | --- |
| xx | 1.612 | 2.546 | 58.37 |
| yy | 0.792 | 1.250 | −8.43 |
| zz | 1.597 | 2.523 | 39.56 |
| yz | 0.138 | 0.218 | 129.52 |
| xz | 0.002 | 0.003 | 1.11 |
| xy | 0.034 | 0.053 | 11.49 |

The first three add up to a volume coefficient of 89.5×10⁻⁶/K, and the shears are engineering strains. The tensor's principal values are −53.7, 58.0, 85.1×10⁻⁶/K. Zero-point motion alone swells the static cell by 0.77% in volume. The heat capacity at constant pressure adds T·V·α·C·α, which is 0.1430 k per atom at 300 K.

| T (K) | γ = αBV/Cv | α along a (10⁻⁶/K) | along b | along c | α volume | Volume over the static one (%) | Cp (J/(K mol of atoms)) |
| --- | --- | --- | --- | --- | --- | --- | --- |
| 30 | 2.065 | 29.76 | −11.99 | −16.45 | 33.58 | 0.809 | 5.362 |
| 40 | 1.934 | 36.74 | −13.92 | −17.07 | 43.72 | 0.848 | 7.472 |
| 50 | 1.805 | 41.46 | −14.79 | −16.63 | 51.27 | 0.896 | 9.409 |
| 75 | 1.573 | 48.37 | −14.73 | −14.48 | 64.08 | 1.042 | 13.549 |
| 100 | 1.446 | 52.02 | −13.55 | −12.49 | 72.22 | 1.213 | 16.683 |
| 125 | 1.374 | 54.19 | −12.34 | −10.98 | 77.64 | 1.400 | 18.944 |
| 150 | 1.331 | 55.56 | −11.36 | −9.90 | 81.33 | 1.599 | 20.563 |
| 200 | 1.286 | 57.12 | −10.03 | −8.54 | 85.74 | 2.018 | 22.625 |
| 250 | 1.264 | 57.92 | −9.27 | −7.79 | 88.11 | 2.454 | 23.844 |
| 300 | 1.252 | 58.37 | −8.80 | −7.34 | 89.50 | 2.898 | 24.652 |
| 350 | 1.244 | 58.66 | −8.50 | −7.06 | 90.37 | 3.348 | 25.242 |

Under 30 K the mesh is too coarse for the few modes that count. By 400 K the strain from warming has passed 1.7% in the mean or 3% in one direction, and a theory of first order gives no value.

#### The quasi-harmonic approximation over volume

At each of these volumes the cell's shape and the atoms were relaxed in the static potential, and the phonons were calculated again. Energies are in meV per atom, the static one being measured from the static minimum.

| Change (%) | Volume (Å³/atom) | Static energy | Static pressure (GPa) | Lowest mode (THz) | Mean (THz) | Phonons' free energy at 0 K | 300 K | 600 K | 900 K | In the fit |
| --- | --- | --- | --- | --- | --- | --- | --- | --- | --- | --- |
| −3.5 | 23.805 | 2.27 | 0.893 | 0.15 | 4.878 | 30.26 | −33.34 | −178.07 | −362.53 | no |
| −2.0 | 24.175 | 0.70 | 0.475 | 0.14 | 4.803 | 29.80 | −35.06 | −181.41 | −367.51 | no |
| −1.0 | 24.422 | 0.17 | 0.222 | 0.14 | 4.752 | 29.48 | −36.43 | −184.07 | −371.48 | yes |
| 0.0 | 24.668 | 0.00 | 0.000 | 0.13 | 4.715 | 29.25 | −37.13 | −185.43 | −373.52 | yes |
| 1.0 | 24.915 | 0.17 | −0.214 | 0.13 | 4.674 | 29.00 | −38.10 | −187.31 | −376.31 | yes |
| 2.0 | 25.162 | 0.65 | −0.413 | 0.13 | 4.630 | 28.72 | −39.31 | −189.68 | −379.85 | yes |
| 3.5 | 25.532 | 1.92 | −0.668 | 0.13 | 4.573 | 28.37 | −40.97 | −192.92 | −384.69 | yes |
| 5.0 | 25.902 | 3.71 | −0.879 | 0.12 | 4.534 | 28.13 | −41.82 | −194.56 | −387.14 | no |
| 7.0 | 26.395 | 6.77 | −1.058 | 0.01 | 4.506 | 27.95 | −42.11 | −195.06 | −387.83 | no |
| 9.5 | 27.012 | 10.49 | −1.027 | 0.12 | 4.528 | 28.09 | −40.82 | −192.50 | −384.04 | no |

Modes that are imaginary or under 0.1 THz are left out of the sums, and take their entropy with them. So the fit uses the longest run of volumes round the static one in which a real lowest mode keeps a third of its frequency, the share that is left out changes by under 0.05%, the cell relaxed, and the results lie on smooth curves.

The static energy is fitted by a third-order Birch–Murnaghan curve, which gives the calculated pressures within 0.02 GPa, and the phonons' free energy by a parabola, which misses it at 300 K by at most 0.109 meV per atom. Their sum F is least at the equilibrium volume. There B = V·∂²F/∂V², α = (∂s/∂V)/B with s the entropy, and Cp = Cv + T·V·B·α².

| T (K) | Volume (Å³/atom) | B (GPa) | α volume (10⁻⁶/K) | The same to first order | Cp (J/(K mol of atoms)) |
| --- | --- | --- | --- | --- | --- |
| 0 | 24.8529 | 20.8 | 0.0 | 0.0 | 0.000 |
| 50 | 24.8901 | 19.7 | 60.5 | 51.3 | 9.477 |
| 75 | 24.9342 | 18.8 | 79.9 | 64.1 | 13.606 |
| 100 | 24.9895 | 17.9 | 96.7 | 72.2 | 16.753 |
| 125 | 25.0550 | 17.0 | 112.9 | 77.6 | 19.056 |
| 150 | 25.1310 | 16.0 | 129.7 | 81.3 | 20.761 |
| 200 | 25.3186 | 13.8 | 170.3 | 85.7 | 23.203 |

By 250 K the least free energy has left the volumes in the fit, and no value is given.

#### Error bars

The first-order calculation was repeated with a supercell of 240 atoms, a mesh of 4×4×4 and strains of ±1.0%. Its lowest mode is 0.19 THz. At 300 K the two runs give the following.

| Run | α along a (10⁻⁶/K) | along b | along c | α volume | γ = αBV/Cv | Static B (GPa) | Cp (J/(K mol of atoms)) | Entropy (J/(K mol of atoms)) |
| --- | --- | --- | --- | --- | --- | --- | --- | --- |
| Main | 58.37 | −8.80 | −7.34 | 89.50 | 1.25 | 22.09 | 24.65 | 38.44 |
| Repeated | 69.52 | −18.86 | −29.00 | 88.30 | 1.24 | 22.11 | 24.85 | 38.46 |

The route over volume ends at 200 K, so the two theories' difference there is carried to 300 K in proportion to the temperature.

| Value | Source | Arithmetic | Change |
| --- | --- | --- | --- |
| Volume expansion, first order (10⁻⁶/K) | supercell, mesh and strain | 88.30 − 89.50 | −1.20 |
| Volume expansion, first order (10⁻⁶/K) | the two theories | (170.27 − 85.74) × 300/200 | 126.80 |
| Grüneisen parameter, αBV/Cv | supercell, mesh and strain | 1.24 − 1.25 | −0.01 |
| Grüneisen parameter, αBV/Cv | the two theories | 126.80 × 0.0140, which is BV/Cv in 10⁶ K | 1.78 |
| Cp (J/(K mol of atoms)) | supercell, mesh and strain | 24.85 − 24.65 | 0.20 |
| Cp (J/(K mol of atoms)) | the expansion's bar | 2 × 126.81/196.84 × 1.19, which is Cp − Cv; 196.84 is the sum of the principal expansions without their signs | 1.53 |
| Vibrational entropy (J/(K mol of atoms)) | supercell, mesh and strain | 38.46 − 38.44 | 0.02 |
| Static bulk modulus (GPa) | supercell, mesh and strain | 22.11 − 22.09 | 0.02 |

A value's bar is the root of the sum of the squares of its changes, and at least one in the last place that is printed.

### The polymorph's values

| At 300 K | Value | Error bar | The bar covers | Spread among orderings |
| --- | --- | --- | --- | --- |
| Volume expansion, first order (10⁻⁶/K) | 95.8 | ±35.9 | supercell, mesh and strain; the two theories | 2.8 |
| Grüneisen parameter, αBV/Cv | 1.36 | ±0.51 | supercell, mesh and strain; the two theories | 0.05 |
| Cp (J/(K mol of atoms)) | 24.73 | ±0.59 | supercell, mesh and strain; the expansion's bar | 0.04 |
| Vibrational entropy (J/(K mol of atoms)) | 38.44 | ±0.02 | supercell, mesh and strain | 0.00 |
| Static bulk modulus (GPa) | 22.4 | ±0.1 | supercell, mesh and strain | 0.1 |
| Cp (J/(g K)) | 0.463 | ±0.011 | supercell, mesh and strain; the expansion's bar | 0.001 |
| Debye temperature of the hot limit, from the mean square frequency (K) | 339 | not calculated | nothing | 0 |

The linear expansion of ordering F3-1213 at 300 K, to first order and in 10⁻⁶/K, is:

| Run | Along a | Along b | Along c | Least principal value | Middle | Greatest |
| --- | --- | --- | --- | --- | --- | --- |
| Main | 53.6 | −8.6 | 40.8 | −9.9 | 49.8 | 57.3 |
| Repeated with other settings | 46.7 | −9.8 | 34.6 | −11.8 | 48.0 | 59.4 |

As a test, six supercells were drawn from the harmonic phonons' own distribution of displacements, with zero-point motion. This is the rms force that the harmonic constants miss in them, as a share of the whole, at the first of 100, 300 and 600 K where it passes 40%. A large share need not shift an element's mean frequency much.

| T (K) | All atoms of ordering F3-1213 | Cl | K | Rb | V | Tl |
| --- | --- | --- | --- | --- | --- | --- |
| 100 | 20% | 19% | 40% | 27% | 18% | 35% |
| 600 | 55% | 53% | 82% | 63% | 37% | 83% |

| T (K) | All atoms of ordering F3-448 | Cl | K | Rb | V | Tl |
| --- | --- | --- | --- | --- | --- | --- |
| 300 | 35% | 34% | 68% | 48% | 26% | 61% |
| 600 | 52% | 50% | 80% | 72% | 33% | 72% |

| T (K) | All atoms of ordering F3-88 | Cl | K | Tl | V | Rb |
| --- | --- | --- | --- | --- | --- | --- |
| 300 | 33% | 32% | 63% | 58% | 25% | 49% |
| 600 | 54% | 52% | 80% | 80% | 33% | 71% |

Each error bar is the weighted mean of the orderings' own. No bar covers anharmonicity beyond the quasi-harmonic level or the functional's error. The potential has no spins, so magnetic order, its heat capacity and its coupling to the lattice are left out. In ordering F3-1213 55% of the rms force at 600 K isn't harmonic, so its values at that temperature and above are rough. For K in ordering F3-1213 40% of the rms force isn't harmonic at 100 K, so that element's motion is rough from there. In ordering F3-448 52% of the rms force at 600 K isn't harmonic, so its values at that temperature and above are rough. For K in ordering F3-448 68% of the rms force isn't harmonic at 300 K, so that element's motion is rough from there. In ordering F3-88 54% of the rms force at 600 K isn't harmonic, so its values at that temperature and above are rough. For K in ordering F3-88 63% of the rms force isn't harmonic at 300 K, so that element's motion is rough from there. No separate long-range electric term is added to the phonons, so the splitting of longitudinal from transverse optical modes is missing at Γ and rough near it. Values above room temperature assume that the phase survives.

## Thermal conductivity of the lattice of polymorph F3

The phonons here are calculated in the learned interatomic potential that was used for the structure search.

Phonons carry heat in two ways. Each mode travels as a particle until it is scattered, which gives κ = Σ c·v·v·τ/V from its heat capacity c, group velocity v and lifetime τ. Where branches lie closer together than their widths, heat also passes between them like a wave. That second part, the coherence, comes from the terms of the Green–Kubo formula that join two different branches at one wave vector, each weighted by a Lorentzian of their difference in frequency with the sum of their widths. It is negligible in simple crystals, but its share grows with temperature, and it can dominate in large or soft cells. Both need the modes' widths, and so the cubic part of the energy.

Polymorph F3 is an ensemble of orderings. The values are for ordering F3-1213 (P1, 60 atoms), ordering F3-448 (P1, 60 atoms) and ordering F3-88 (P1, 60 atoms), which stand for 46%, 37% and 17% of its weight at 300 K, each for itself and for any uncalculated orderings that are assigned to it. Its values are their averages with those weights, scaled to add up to one, at every temperature, and a spread is their weighted standard deviation. Each is a periodic ordering, so disorder within a crystal isn't included.

### Ordering F3-1213

The structure (60 atoms in the primitive cell) is at rest in the potential, and its harmonic constants come from a supercell of 300 atoms.

#### How anharmonic it is

Six supercells were drawn at each temperature from the harmonic phonons' own distribution of displacements, with zero-point motion and without modes under 0.3 THz. The measure is the rms of the force that the harmonic constants miss, over the rms of the whole force. Perturbation theory is taken here to be rough where that passes 0.4.

| T (K) | All atoms | Cl | K | Rb | V | Tl |
| --- | --- | --- | --- | --- | --- | --- |
| 100 | 0.197 | 0.194 | 0.404 | 0.274 | 0.182 | 0.353 |
| 300 | 0.366 | 0.363 | 0.628 | 0.491 | 0.246 | 0.753 |
| 600 | 0.546 | 0.530 | 0.820 | 0.628 | 0.369 | 0.830 |

#### Third-order force constants

Each atom of the primitive cell was moved by ±0.03 Å along each axis, together with each atom within 6.43 Å of it, in a supercell of 240 atoms. That took 100,152 supercells. From the force F on a third atom, Φ = −[F(+,+) − F(+,−) − F(−,+) + F(−,−)]/(4h²), where h is the step. The constants were kept for the 60,678 ordered sets of three atoms, the first in the primitive cell, that all lie within that range of one another. They should not depend on the order of the three, and averaging over the orders changed them by 2.26%. They should also sum to zero over any one atom, since moving the whole crystal costs nothing. The cut-off breaks that rule slightly, and restoring it changed them by 0.90%.

#### Widths

A mode decays into two others, or merges with one, at a rate given by the golden rule, and its width is that rate over 2π. The sum runs over a mesh of 64 wave vectors, of which 36 are distinct, with tetrahedra for the conservation of energy. Natural isotopes add a width that doesn't depend on temperature. Widths here are full widths in THz, and a lifetime is τ = 1/(2π × width). These are the optical modes at Γ. The rule fails for a mode that is wider than its frequency, and overstates the isotopes' width in a flat branch. No separate long-range electric term is added to the phonons, so the splitting of longitudinal from transverse optical modes is missing at Γ and rough near it.

| Mode | THz | Width at 100 K | 300 K | 600 K | From isotopes | Lifetime at 300 K (ps) |
| --- | --- | --- | --- | --- | --- | --- |
| 4 | 0.47 | 0.1034 | 0.3200 | overdamped | 0.0000 | 0.497 |
| 5 | 0.50 | 0.3000 | overdamped | overdamped | 0.0000 | overdamped |
| 6 | 0.64 | 0.0627 | 0.1938 | 0.3888 | 0.0000 | 0.821 |
| 7 | 0.66 | 0.0621 | 0.1916 | 0.3842 | 0.0001 | 0.830 |
| 8 | 0.69 | 0.0429 | 0.1327 | 0.2661 | 0.0000 | 1.20 |
| 9 | 0.75 | 0.0559 | 0.1732 | 0.3474 | 0.0000 | 0.919 |
| 10 | 0.86 | 0.0453 | 0.1410 | 0.2831 | 0.0000 | 1.13 |
| 11 | 0.91 | 0.0485 | 0.1516 | 0.3044 | 0.0001 | 1.05 |
| 12 | 0.93 | 0.0538 | 0.1677 | 0.3367 | 0.0001 | 0.949 |
| 13 | 0.99 | 0.0355 | 0.1111 | 0.2231 | 0.0001 | 1.43 |
| 14 | 1.03 | 0.0427 | 0.1333 | 0.2677 | 0.0001 | 1.19 |
| 15 | 1.05 | 0.0607 | 0.1885 | 0.3783 | 0.0001 | 0.844 |
| 16 | 1.08 | 0.0602 | 0.1873 | 0.3759 | 0.0001 | 0.850 |
| 17 | 1.10 | 0.0890 | 0.2736 | 0.5486 | 0.0001 | 0.582 |
| 18 | 1.19 | 0.0476 | 0.1500 | 0.3016 | 0.0003 | 1.06 |
| 19 | 1.24 | 0.0528 | 0.1659 | 0.3335 | 0.0003 | 0.958 |
| 20 | 1.28 | 0.0728 | 0.2269 | 0.4556 | 0.0002 | 0.701 |
| 21 | 1.31 | 0.0769 | 0.2396 | 0.4812 | 0.0004 | 0.663 |
| 22 | 1.35 | 0.0622 | 0.1974 | 0.3971 | 0.0005 | 0.804 |
| 23 | 1.40 | 0.0915 | 0.2873 | 0.5774 | 0.0005 | 0.553 |
| 24 | 1.46 | 0.0761 | 0.2395 | 0.4815 | 0.0006 | 0.663 |
| 25 | 1.47 | 0.1156 | 0.3595 | 0.7218 | 0.0005 | 0.442 |
| 26 | 1.51 | 0.0848 | 0.2667 | 0.5361 | 0.0009 | 0.595 |
| 27 | 1.66 | 0.0759 | 0.2394 | 0.4813 | 0.0008 | 0.663 |
| 28 | 1.67 | 0.0879 | 0.2726 | 0.5472 | 0.0003 | 0.583 |
| 29 | 1.69 | 0.1146 | 0.3520 | 0.7061 | 0.0002 | 0.452 |
| 30 | 1.74 | 0.1568 | 0.4782 | 0.9583 | 0.0004 | 0.332 |
| 31 | 1.79 | 0.0973 | 0.3016 | 0.6055 | 0.0004 | 0.527 |
| 32 | 1.81 | 0.1041 | 0.3187 | 0.6390 | 0.0004 | 0.499 |
| 33 | 1.85 | 0.1475 | 0.4502 | 0.9022 | 0.0003 | 0.353 |
| 34 | 1.88 | 0.1277 | 0.3894 | 0.7803 | 0.0004 | 0.408 |
| 35 | 1.92 | 0.1089 | 0.3367 | 0.6756 | 0.0006 | 0.472 |
| 36 | 1.94 | 0.0915 | 0.2831 | 0.5681 | 0.0004 | 0.561 |
| 37 | 1.96 | 0.0903 | 0.2788 | 0.5596 | 0.0006 | 0.569 |
| 38 | 1.97 | 0.1040 | 0.3198 | 0.6415 | 0.0007 | 0.497 |
| 39 | 2.00 | 0.0847 | 0.2598 | 0.5209 | 0.0005 | 0.612 |
| 40 | 2.09 | 0.1024 | 0.3141 | 0.6298 | 0.0005 | 0.506 |
| 41 | 2.13 | 0.0867 | 0.2690 | 0.5401 | 0.0005 | 0.591 |
| 42 | 2.15 | 0.0896 | 0.2782 | 0.5586 | 0.0006 | 0.571 |
| 43 | 2.17 | 0.0900 | 0.2788 | 0.5598 | 0.0006 | 0.570 |
| 44 | 2.24 | 0.1080 | 0.3324 | 0.6668 | 0.0005 | 0.478 |
| 45 | 2.25 | 0.0880 | 0.2768 | 0.5566 | 0.0016 | 0.572 |
| 46 | 2.26 | 0.0816 | 0.2538 | 0.5097 | 0.0012 | 0.624 |
| 47 | 2.28 | 0.1018 | 0.3156 | 0.6336 | 0.0016 | 0.502 |
| 48 | 2.32 | 0.0951 | 0.2958 | 0.5941 | 0.0011 | 0.536 |
| 49 | 2.35 | 0.0889 | 0.2750 | 0.5520 | 0.0008 | 0.577 |
| 50 | 2.36 | 0.1009 | 0.3137 | 0.6299 | 0.0009 | 0.506 |
| 51 | 2.39 | 0.1022 | 0.3202 | 0.6436 | 0.0012 | 0.495 |
| 52 | 2.41 | 0.0841 | 0.2626 | 0.5277 | 0.0010 | 0.604 |
| 53 | 2.44 | 0.1065 | 0.3290 | 0.6603 | 0.0007 | 0.483 |
| 54 | 2.47 | 0.1931 | 0.5831 | 1.1674 | 0.0011 | 0.272 |
| 55 | 2.54 | 0.1416 | 0.4319 | 0.8657 | 0.0012 | 0.367 |
| 56 | 2.57 | 0.1067 | 0.3271 | 0.6560 | 0.0015 | 0.484 |
| 57 | 2.62 | 0.1148 | 0.3504 | 0.7023 | 0.0011 | 0.453 |
| 58 | 2.64 | 0.1558 | 0.4707 | 0.9423 | 0.0022 | 0.337 |
| 59 | 2.67 | 0.1466 | 0.4469 | 0.8957 | 0.0009 | 0.355 |
| 60 | 2.71 | 0.1267 | 0.3899 | 0.7821 | 0.0045 | 0.404 |
| 61 | 2.79 | 0.1617 | 0.4877 | 0.9762 | 0.0027 | 0.325 |
| 62 | 2.83 | 0.1163 | 0.3554 | 0.7125 | 0.0017 | 0.446 |
| 63 | 2.85 | 0.1167 | 0.3555 | 0.7126 | 0.0026 | 0.444 |
| 64 | 2.96 | 0.1310 | 0.3967 | 0.7947 | 0.0015 | 0.400 |
| 65 | 3.01 | 0.1170 | 0.3530 | 0.7068 | 0.0027 | 0.448 |
| 66 | 3.04 | 0.1377 | 0.4194 | 0.8406 | 0.0018 | 0.378 |
| 67 | 3.18 | 0.1552 | 0.4621 | 0.9239 | 0.0038 | 0.342 |
| 68 | 3.48 | 0.1418 | 0.4210 | 0.8416 | 0.0031 | 0.375 |
| 69 | 3.50 | 0.0481 | 0.1450 | 0.2904 | 0.0013 | 1.09 |
| 70 | 3.52 | 0.0416 | 0.1256 | 0.2515 | 0.0013 | 1.25 |
| 71 | 3.56 | 0.0341 | 0.1054 | 0.2117 | 0.0006 | 1.50 |
| 72 | 3.58 | 0.0320 | 0.0983 | 0.1972 | 0.0007 | 1.61 |
| 73 | 3.66 | 0.1105 | 0.3304 | 0.6611 | 0.0027 | 0.478 |
| 74 | 3.67 | 0.0619 | 0.1894 | 0.3800 | 0.0016 | 0.833 |
| 75 | 3.67 | 0.1073 | 0.3210 | 0.6423 | 0.0020 | 0.493 |
| 76 | 3.70 | 0.1495 | 0.4460 | 0.8920 | 0.0024 | 0.355 |
| 77 | 3.71 | 0.1084 | 0.3247 | 0.6498 | 0.0022 | 0.487 |
| 78 | 3.88 | 0.1648 | 0.4862 | 0.9712 | 0.0004 | 0.327 |
| 79 | 3.89 | 0.1591 | 0.4680 | 0.9346 | 0.0005 | 0.340 |
| 80 | 3.92 | 0.1243 | 0.3656 | 0.7303 | 0.0008 | 0.434 |
| 81 | 3.94 | 0.1334 | 0.3937 | 0.7866 | 0.0008 | 0.403 |
| 82 | 4.00 | 0.0300 | 0.1013 | 0.2061 | 0.0020 | 1.54 |
| 83 | 4.01 | 0.0330 | 0.1131 | 0.2306 | 0.0011 | 1.39 |
| 84 | 4.06 | 0.0332 | 0.1124 | 0.2289 | 0.0020 | 1.39 |
| 85 | 4.06 | 0.0307 | 0.1078 | 0.2205 | 0.0019 | 1.45 |
| 86 | 4.13 | 0.0340 | 0.1099 | 0.2224 | 0.0015 | 1.43 |
| 87 | 4.14 | 0.0341 | 0.1093 | 0.2210 | 0.0018 | 1.43 |
| 88 | 4.53 | 0.0605 | 0.1751 | 0.3493 | 0.0072 | 0.873 |
| 89 | 4.55 | 0.0531 | 0.1541 | 0.3075 | 0.0078 | 0.983 |
| 90 | 4.60 | 0.0618 | 0.1795 | 0.3582 | 0.0110 | 0.836 |
| 91 | 4.61 | 0.0559 | 0.1630 | 0.3255 | 0.0122 | 0.908 |
| 92 | 4.63 | 0.0738 | 0.2115 | 0.4214 | 0.0094 | 0.721 |
| 93 | 4.65 | 0.0674 | 0.1938 | 0.3864 | 0.0108 | 0.778 |
| 94 | 4.67 | 0.0677 | 0.1943 | 0.3872 | 0.0154 | 0.759 |
| 95 | 4.69 | 0.0541 | 0.1569 | 0.3132 | 0.0070 | 0.971 |
| 96 | 4.71 | 0.0741 | 0.2109 | 0.4199 | 0.0152 | 0.704 |
| 97 | 4.72 | 0.0627 | 0.1794 | 0.3575 | 0.0092 | 0.844 |
| 98 | 4.74 | 0.0605 | 0.1750 | 0.3491 | 0.0103 | 0.859 |
| 99 | 4.79 | 0.0551 | 0.1598 | 0.3190 | 0.0111 | 0.931 |
| 100 | 4.82 | 0.0596 | 0.1718 | 0.3426 | 0.0126 | 0.863 |
| 101 | 4.84 | 0.0654 | 0.1881 | 0.3750 | 0.0116 | 0.797 |
| 102 | 4.86 | 0.0721 | 0.2085 | 0.4160 | 0.0083 | 0.734 |
| 103 | 4.87 | 0.0855 | 0.2443 | 0.4867 | 0.0090 | 0.628 |
| 104 | 4.93 | 0.0526 | 0.1525 | 0.3045 | 0.0124 | 0.965 |
| 105 | 4.94 | 0.0663 | 0.1902 | 0.3791 | 0.0136 | 0.781 |
| 106 | 4.95 | 0.0433 | 0.1239 | 0.2469 | 0.0068 | 1.22 |
| 107 | 4.99 | 0.0251 | 0.0723 | 0.1442 | 0.0023 | 2.13 |
| 108 | 5.21 | 0.0413 | 0.1296 | 0.2613 | 0.0057 | 1.18 |
| 109 | 5.22 | 0.0279 | 0.0850 | 0.1706 | 0.0026 | 1.82 |
| 110 | 5.23 | 0.0318 | 0.1061 | 0.2154 | 0.0185 | 1.28 |
| 111 | 5.25 | 0.0399 | 0.1315 | 0.2667 | 0.0141 | 1.09 |
| 112 | 5.27 | 0.0445 | 0.1427 | 0.2884 | 0.0131 | 1.02 |
| 113 | 5.36 | 0.0525 | 0.1625 | 0.3270 | 0.0024 | 0.965 |
| 114 | 5.39 | 0.0462 | 0.1474 | 0.2977 | 0.0128 | 0.993 |
| 115 | 5.95 | 0.0379 | 0.1142 | 0.2289 | 0.0067 | 1.32 |
| 116 | 5.96 | 0.0372 | 0.1132 | 0.2271 | 0.0073 | 1.32 |
| 117 | 6.00 | 0.0368 | 0.1135 | 0.2282 | 0.0053 | 1.34 |
| 118 | 6.02 | 0.0439 | 0.1338 | 0.2686 | 0.0049 | 1.15 |
| 119 | 6.03 | 0.0428 | 0.1291 | 0.2590 | 0.0034 | 1.20 |
| 120 | 6.09 | 0.0399 | 0.1220 | 0.2451 | 0.0002 | 1.30 |
| 121 | 6.10 | 0.0422 | 0.1278 | 0.2565 | 0.0008 | 1.24 |
| 122 | 6.14 | 0.0746 | 0.2136 | 0.4259 | 0.0020 | 0.738 |
| 123 | 6.16 | 0.0408 | 0.1239 | 0.2486 | 0.0036 | 1.25 |
| 124 | 6.19 | 0.0530 | 0.1581 | 0.3167 | 0.0040 | 0.982 |
| 125 | 6.24 | 0.0613 | 0.1777 | 0.3549 | 0.0069 | 0.862 |
| 126 | 6.29 | 0.0484 | 0.1455 | 0.2919 | 0.0087 | 1.03 |
| 127 | 6.61 | 0.0361 | 0.1026 | 0.2043 | 0.0007 | 1.54 |
| 128 | 6.67 | 0.0338 | 0.0968 | 0.1930 | 0.0251 | 1.30 |
| 129 | 6.74 | 0.0392 | 0.1135 | 0.2264 | 0.0319 | 1.09 |
| 130 | 6.88 | 0.0358 | 0.1056 | 0.2113 | 0.0092 | 1.39 |
| 131 | 6.89 | 0.0373 | 0.1096 | 0.2192 | 0.0089 | 1.34 |
| 132 | 7.09 | 0.0419 | 0.1233 | 0.2466 | 0.0097 | 1.20 |
| 133 | 7.11 | 0.0446 | 0.1316 | 0.2632 | 0.0099 | 1.12 |
| 134 | 7.15 | 0.0461 | 0.1369 | 0.2741 | 0.0088 | 1.09 |
| 135 | 7.16 | 0.0442 | 0.1312 | 0.2627 | 0.0090 | 1.13 |
| 136 | 7.41 | 0.0354 | 0.1000 | 0.1991 | 0.0034 | 1.54 |
| 137 | 7.44 | 0.0370 | 0.1046 | 0.2082 | 0.0030 | 1.48 |
| 138 | 7.49 | 0.0365 | 0.1029 | 0.2048 | 0.0028 | 1.51 |
| 139 | 7.50 | 0.0434 | 0.1217 | 0.2420 | 0.0017 | 1.29 |
| 140 | 7.53 | 0.0362 | 0.1026 | 0.2042 | 0.0020 | 1.52 |
| 141 | 7.54 | 0.0413 | 0.1160 | 0.2308 | 0.0025 | 1.34 |
| 142 | 7.62 | 0.0400 | 0.1153 | 0.2300 | 0.0053 | 1.32 |
| 143 | 7.63 | 0.0419 | 0.1213 | 0.2421 | 0.0032 | 1.28 |
| 144 | 7.65 | 0.0398 | 0.1153 | 0.2302 | 0.0051 | 1.32 |
| 145 | 7.66 | 0.0430 | 0.1240 | 0.2473 | 0.0043 | 1.24 |
| 146 | 7.67 | 0.0431 | 0.1246 | 0.2486 | 0.0040 | 1.24 |
| 147 | 7.68 | 0.0413 | 0.1185 | 0.2363 | 0.0043 | 1.30 |
| 148 | 7.85 | 0.0430 | 0.1175 | 0.2329 | 0.0166 | 1.19 |
| 149 | 7.91 | 0.0367 | 0.1037 | 0.2064 | 0.0237 | 1.25 |
| 150 | 8.02 | 0.0238 | 0.0686 | 0.1368 | 0.0043 | 2.18 |
| 151 | 8.04 | 0.0279 | 0.0801 | 0.1597 | 0.0014 | 1.95 |
| 152 | 8.07 | 0.0287 | 0.0828 | 0.1651 | 0.0007 | 1.91 |
| 153 | 8.34 | 0.0437 | 0.1201 | 0.2381 | 0.0049 | 1.27 |
| 154 | 8.56 | 0.0387 | 0.1073 | 0.2129 | 0.0051 | 1.42 |
| 155 | 8.59 | 0.0404 | 0.1108 | 0.2196 | 0.0043 | 1.38 |
| 156 | 8.60 | 0.0390 | 0.1074 | 0.2128 | 0.0035 | 1.44 |
| 157 | 8.61 | 0.0383 | 0.1060 | 0.2102 | 0.0031 | 1.46 |
| 158 | 8.64 | 0.0399 | 0.1088 | 0.2155 | 0.0025 | 1.43 |
| 159 | 8.65 | 0.0393 | 0.1066 | 0.2110 | 0.0019 | 1.47 |
| 160 | 8.71 | 0.0382 | 0.1039 | 0.2056 | 0.0043 | 1.47 |
| 161 | 8.73 | 0.0357 | 0.0956 | 0.1889 | 0.0053 | 1.58 |
| 162 | 8.76 | 0.0415 | 0.1105 | 0.2181 | 0.0043 | 1.39 |
| 163 | 8.78 | 0.0381 | 0.1025 | 0.2027 | 0.0039 | 1.49 |
| 164 | 8.85 | 0.0386 | 0.1032 | 0.2038 | 0.0068 | 1.45 |
| 165 | 8.89 | 0.0363 | 0.0955 | 0.1883 | 0.0068 | 1.56 |
| 166 | 9.10 | 0.0347 | 0.0898 | 0.1766 | 0.0054 | 1.67 |
| 167 | 9.10 | 0.0352 | 0.0913 | 0.1797 | 0.0051 | 1.65 |
| 168 | 9.22 | 0.0379 | 0.0970 | 0.1904 | 0.0098 | 1.49 |
| 169 | 9.24 | 0.0417 | 0.1060 | 0.2080 | 0.0119 | 1.35 |
| 170 | 9.28 | 0.0389 | 0.0987 | 0.1935 | 0.0205 | 1.34 |
| 171 | 9.30 | 0.0931 | 0.2244 | 0.4375 | 0.0087 | 0.683 |
| 172 | 9.30 | 0.0462 | 0.1147 | 0.2244 | 0.0132 | 1.24 |
| 173 | 9.33 | 0.0495 | 0.1241 | 0.2431 | 0.0142 | 1.15 |
| 174 | 9.34 | 0.0439 | 0.1106 | 0.2167 | 0.0151 | 1.27 |
| 175 | 9.37 | 0.0560 | 0.1401 | 0.2743 | 0.0121 | 1.05 |
| 176 | 9.68 | 0.0524 | 0.1281 | 0.2500 | 0.0047 | 1.20 |
| 177 | 9.69 | 0.0582 | 0.1415 | 0.2761 | 0.0047 | 1.09 |
| 178 | 9.70 | 0.0574 | 0.1402 | 0.2736 | 0.0052 | 1.09 |
| 179 | 9.71 | 0.0634 | 0.1543 | 0.3010 | 0.0057 | 0.995 |
| 180 | 9.71 | 0.0580 | 0.1416 | 0.2764 | 0.0063 | 1.08 |

Over the whole mesh at 300 K, with the branches numbered by frequency and the means weighted by heat capacity:

| Branch | Mean THz | Heat capacity (kJ/(m³ K)) | Mean speed (km/s) | Mean width (THz) | Particle conductivity (mW/(m K)) |
| --- | --- | --- | --- | --- | --- |
| 1 | 0.48 | 9.2 | 0.651 | 0.1028 | 5.9 |
| 2 | 0.55 | 9.2 | 0.649 | 0.0911 | 8.8 |
| 3 | 0.62 | 9.2 | 0.266 | 0.1544 | 0.8 |
| 4 | 0.66 | 9.3 | 0.149 | 0.1703 | 0.1 |
| 5 | 0.70 | 9.3 | 0.243 | 0.1574 | 0.4 |
| 6 | 0.76 | 9.3 | 0.251 | 0.1318 | 0.4 |
| 7 | 0.80 | 9.3 | 0.395 | 0.1681 | 0.7 |
| 8 | 0.85 | 9.3 | 0.342 | 0.1593 | 0.5 |
| 9 | 0.89 | 9.3 | 0.380 | 0.1495 | 0.9 |
| 10 | 0.93 | 9.3 | 0.332 | 0.1413 | 0.7 |
| 11 | 0.96 | 9.3 | 0.282 | 0.1417 | 0.7 |
| 12 | 1.00 | 9.3 | 0.390 | 0.1545 | 1.1 |
| 13 | 1.03 | 9.3 | 0.375 | 0.1632 | 0.9 |
| 14 | 1.07 | 9.3 | 0.433 | 0.1772 | 1.3 |
| 15 | 1.09 | 9.3 | 0.389 | 0.1893 | 0.7 |
| 16 | 1.13 | 9.3 | 0.329 | 0.1934 | 0.5 |
| 17 | 1.18 | 9.3 | 0.357 | 0.2248 | 0.4 |
| 18 | 1.22 | 9.3 | 0.310 | 0.2391 | 0.4 |
| 19 | 1.26 | 9.3 | 0.291 | 0.2440 | 0.2 |
| 20 | 1.30 | 9.3 | 0.273 | 0.2628 | 0.2 |
| 21 | 1.34 | 9.3 | 0.263 | 0.2973 | 0.2 |
| 22 | 1.37 | 9.3 | 0.314 | 0.2734 | 0.3 |
| 23 | 1.41 | 9.3 | 0.309 | 0.2559 | 0.3 |
| 24 | 1.44 | 9.3 | 0.414 | 0.2643 | 0.7 |
| 25 | 1.47 | 9.3 | 0.341 | 0.2708 | 0.3 |
| 26 | 1.51 | 9.3 | 0.358 | 0.3122 | 0.3 |
| 27 | 1.55 | 9.3 | 0.333 | 0.3195 | 0.2 |
| 28 | 1.59 | 9.3 | 0.279 | 0.3432 | 0.2 |
| 29 | 1.63 | 9.3 | 0.348 | 0.3744 | 0.2 |
| 30 | 1.67 | 9.3 | 0.363 | 0.3556 | 0.3 |
| 31 | 1.72 | 9.3 | 0.298 | 0.3677 | 0.2 |
| 32 | 1.76 | 9.3 | 0.323 | 0.3410 | 0.2 |
| 33 | 1.80 | 9.3 | 0.326 | 0.3518 | 0.2 |
| 34 | 1.84 | 9.3 | 0.360 | 0.3335 | 0.3 |
| 35 | 1.89 | 9.3 | 0.324 | 0.3171 | 0.4 |
| 36 | 1.92 | 9.3 | 0.455 | 0.2902 | 0.9 |
| 37 | 1.96 | 9.2 | 0.390 | 0.3087 | 0.4 |
| 38 | 2.00 | 9.2 | 0.400 | 0.3008 | 0.4 |
| 39 | 2.04 | 9.2 | 0.493 | 0.3024 | 0.7 |
| 40 | 2.07 | 9.2 | 0.269 | 0.2916 | 0.2 |
| 41 | 2.11 | 9.2 | 0.315 | 0.2873 | 0.2 |
| 42 | 2.15 | 9.2 | 0.280 | 0.2889 | 0.3 |
| 43 | 2.18 | 9.2 | 0.266 | 0.2837 | 0.2 |
| 44 | 2.21 | 9.2 | 0.214 | 0.2864 | 0.1 |
| 45 | 2.24 | 9.2 | 0.298 | 0.2932 | 0.5 |
| 46 | 2.27 | 9.2 | 0.253 | 0.2872 | 0.4 |
| 47 | 2.30 | 9.2 | 0.210 | 0.3171 | 0.1 |
| 48 | 2.32 | 9.2 | 0.275 | 0.3205 | 0.2 |
| 49 | 2.36 | 9.2 | 0.266 | 0.3171 | 0.2 |
| 50 | 2.39 | 9.2 | 0.342 | 0.3191 | 0.3 |
| 51 | 2.42 | 9.2 | 0.438 | 0.3127 | 0.5 |
| 52 | 2.47 | 9.2 | 0.357 | 0.3246 | 0.3 |
| 53 | 2.50 | 9.2 | 0.369 | 0.3297 | 0.4 |
| 54 | 2.54 | 9.2 | 0.403 | 0.3240 | 0.4 |
| 55 | 2.58 | 9.2 | 0.389 | 0.3476 | 0.4 |
| 56 | 2.62 | 9.2 | 0.253 | 0.3809 | 0.1 |
| 57 | 2.68 | 9.2 | 0.271 | 0.3669 | 0.1 |
| 58 | 2.72 | 9.2 | 0.326 | 0.3797 | 0.3 |
| 59 | 2.76 | 9.2 | 0.352 | 0.3478 | 0.3 |
| 60 | 2.79 | 9.2 | 0.375 | 0.3287 | 0.4 |
| 61 | 2.83 | 9.2 | 0.362 | 0.3342 | 0.3 |
| 62 | 2.86 | 9.2 | 0.419 | 0.3303 | 0.5 |
| 63 | 2.90 | 9.2 | 0.384 | 0.3531 | 0.3 |
| 64 | 2.95 | 9.2 | 0.844 | 0.3097 | 2.9 |
| 65 | 2.99 | 9.1 | 0.673 | 0.3223 | 1.5 |
| 66 | 3.06 | 9.1 | 0.262 | 0.4013 | 0.1 |
| 67 | 3.12 | 9.1 | 0.299 | 0.4162 | 0.2 |
| 68 | 3.22 | 9.1 | 0.325 | 0.3984 | 0.2 |
| 69 | 3.25 | 9.1 | 0.658 | 0.3429 | 2.0 |
| 70 | 3.29 | 9.1 | 0.714 | 0.3205 | 1.5 |
| 71 | 3.36 | 9.1 | 0.994 | 0.3299 | 2.5 |
| 72 | 3.39 | 9.1 | 1.205 | 0.3133 | 3.5 |
| 73 | 3.43 | 9.1 | 1.123 | 0.3198 | 2.9 |
| 74 | 3.48 | 9.1 | 1.019 | 0.3214 | 2.3 |
| 75 | 3.51 | 9.1 | 1.036 | 0.3165 | 2.4 |
| 76 | 3.56 | 9.1 | 0.705 | 0.3657 | 1.0 |
| 77 | 3.60 | 9.1 | 1.004 | 0.3338 | 2.7 |
| 78 | 3.67 | 9.1 | 0.994 | 0.3550 | 2.9 |
| 79 | 4.09 | 9.0 | 1.243 | 0.1859 | 13.2 |
| 80 | 4.14 | 9.0 | 1.212 | 0.1284 | 12.3 |
| 81 | 4.19 | 9.0 | 1.100 | 0.1546 | 8.6 |
| 82 | 4.22 | 9.0 | 0.722 | 0.1923 | 2.2 |
| 83 | 4.25 | 9.0 | 0.787 | 0.1721 | 2.3 |
| 84 | 4.27 | 9.0 | 0.749 | 0.1729 | 2.1 |
| 85 | 4.30 | 9.0 | 0.815 | 0.1865 | 2.4 |
| 86 | 4.35 | 9.0 | 0.737 | 0.1742 | 1.9 |
| 87 | 4.37 | 9.0 | 0.653 | 0.1933 | 1.6 |
| 88 | 4.50 | 8.9 | 0.195 | 0.1725 | 0.1 |
| 89 | 4.53 | 8.9 | 0.174 | 0.1709 | 0.2 |
| 90 | 4.56 | 8.9 | 0.169 | 0.1758 | 0.2 |
| 91 | 4.58 | 8.9 | 0.151 | 0.1841 | 0.1 |
| 92 | 4.60 | 8.9 | 0.150 | 0.1794 | 0.1 |
| 93 | 4.62 | 8.9 | 0.154 | 0.1744 | 0.1 |
| 94 | 4.64 | 8.9 | 0.151 | 0.1795 | 0.1 |
| 95 | 4.66 | 8.9 | 0.175 | 0.1770 | 0.1 |
| 96 | 4.69 | 8.9 | 0.164 | 0.1844 | 0.1 |
| 97 | 4.72 | 8.9 | 0.237 | 0.1899 | 0.2 |
| 98 | 4.73 | 8.9 | 0.249 | 0.1957 | 0.2 |
| 99 | 4.75 | 8.9 | 0.229 | 0.1930 | 0.2 |
| 100 | 4.77 | 8.9 | 0.252 | 0.2150 | 0.2 |
| 101 | 4.79 | 8.9 | 0.238 | 0.2190 | 0.2 |
| 102 | 4.81 | 8.9 | 0.214 | 0.1978 | 0.2 |
| 103 | 4.84 | 8.9 | 0.224 | 0.2028 | 0.2 |
| 104 | 4.87 | 8.9 | 0.251 | 0.1902 | 0.2 |
| 105 | 4.90 | 8.9 | 0.296 | 0.1932 | 0.4 |
| 106 | 4.94 | 8.9 | 0.320 | 0.1570 | 0.6 |
| 107 | 4.97 | 8.9 | 0.292 | 0.1674 | 0.5 |
| 108 | 5.02 | 8.8 | 0.543 | 0.1357 | 2.9 |
| 109 | 5.29 | 8.8 | 0.377 | 0.1384 | 0.7 |
| 110 | 5.32 | 8.8 | 0.408 | 0.1364 | 0.9 |
| 111 | 5.36 | 8.8 | 0.442 | 0.1402 | 1.1 |
| 112 | 5.38 | 8.8 | 0.437 | 0.1415 | 1.1 |
| 113 | 5.44 | 8.8 | 0.419 | 0.1745 | 0.7 |
| 114 | 5.47 | 8.8 | 0.408 | 0.1578 | 0.8 |
| 115 | 5.73 | 8.7 | 0.714 | 0.1258 | 3.0 |
| 116 | 5.76 | 8.7 | 0.730 | 0.1248 | 3.1 |
| 117 | 5.80 | 8.7 | 0.706 | 0.1340 | 2.7 |
| 118 | 5.84 | 8.7 | 0.764 | 0.1384 | 3.0 |
| 119 | 5.89 | 8.7 | 0.775 | 0.1631 | 2.3 |
| 120 | 5.93 | 8.7 | 0.743 | 0.1541 | 2.7 |
| 121 | 6.28 | 8.6 | 0.862 | 0.1309 | 3.4 |
| 122 | 6.31 | 8.6 | 0.806 | 0.1358 | 3.2 |
| 123 | 6.35 | 8.6 | 0.783 | 0.1432 | 3.1 |
| 124 | 6.39 | 8.6 | 0.805 | 0.1415 | 3.2 |
| 125 | 6.44 | 8.5 | 0.786 | 0.1398 | 3.1 |
| 126 | 6.48 | 8.5 | 0.840 | 0.1367 | 3.5 |
| 127 | 6.67 | 8.5 | 0.315 | 0.1144 | 0.7 |
| 128 | 6.70 | 8.5 | 0.261 | 0.1194 | 0.5 |
| 129 | 6.75 | 8.5 | 0.294 | 0.1383 | 0.6 |
| 130 | 6.80 | 8.5 | 0.220 | 0.1289 | 0.2 |
| 131 | 6.83 | 8.5 | 0.341 | 0.1330 | 0.5 |
| 132 | 6.86 | 8.4 | 0.375 | 0.1383 | 0.8 |
| 133 | 6.97 | 8.4 | 0.692 | 0.1246 | 2.2 |
| 134 | 7.07 | 8.4 | 0.801 | 0.1298 | 3.2 |
| 135 | 7.13 | 8.4 | 0.820 | 0.1312 | 3.7 |
| 136 | 7.18 | 8.4 | 0.706 | 0.1180 | 2.7 |
| 137 | 7.23 | 8.4 | 0.721 | 0.1249 | 2.7 |
| 138 | 7.29 | 8.3 | 0.860 | 0.1322 | 3.4 |
| 139 | 7.61 | 8.3 | 0.586 | 0.1059 | 2.0 |
| 140 | 7.67 | 8.2 | 0.570 | 0.1163 | 1.7 |
| 141 | 7.71 | 8.2 | 0.601 | 0.1188 | 1.8 |
| 142 | 7.73 | 8.2 | 0.606 | 0.1209 | 1.9 |
| 143 | 7.75 | 8.2 | 0.566 | 0.1220 | 1.7 |
| 144 | 7.78 | 8.2 | 0.594 | 0.1243 | 2.0 |
| 145 | 7.81 | 8.2 | 0.547 | 0.1246 | 1.7 |
| 146 | 7.83 | 8.2 | 0.393 | 0.1206 | 1.0 |
| 147 | 7.84 | 8.2 | 0.571 | 0.1245 | 1.7 |
| 148 | 7.94 | 8.2 | 0.358 | 0.1237 | 0.7 |
| 149 | 7.96 | 8.2 | 0.236 | 0.1264 | 0.4 |
| 150 | 8.01 | 8.1 | 0.225 | 0.1115 | 0.3 |
| 151 | 8.12 | 8.1 | 0.685 | 0.0899 | 3.8 |
| 152 | 8.15 | 8.1 | 0.725 | 0.0930 | 3.5 |
| 153 | 8.22 | 8.1 | 0.691 | 0.1111 | 2.6 |
| 154 | 8.34 | 8.1 | 0.723 | 0.1193 | 3.0 |
| 155 | 8.36 | 8.1 | 0.675 | 0.1198 | 2.5 |
| 156 | 8.39 | 8.0 | 0.569 | 0.1163 | 1.9 |
| 157 | 8.48 | 8.0 | 0.804 | 0.1075 | 3.6 |
| 158 | 8.52 | 8.0 | 0.813 | 0.1102 | 3.4 |
| 159 | 8.55 | 8.0 | 0.965 | 0.1130 | 4.4 |
| 160 | 8.70 | 8.0 | 0.660 | 0.0926 | 3.0 |
| 161 | 8.75 | 7.9 | 0.792 | 0.0933 | 4.1 |
| 162 | 8.84 | 7.9 | 0.610 | 0.1014 | 2.8 |
| 163 | 8.92 | 7.9 | 0.627 | 0.1092 | 2.2 |
| 164 | 8.96 | 7.9 | 0.653 | 0.1102 | 2.3 |
| 165 | 8.99 | 7.9 | 0.657 | 0.1128 | 2.1 |
| 166 | 9.12 | 7.8 | 0.524 | 0.1155 | 1.3 |
| 167 | 9.16 | 7.8 | 0.384 | 0.1183 | 0.7 |
| 168 | 9.20 | 7.8 | 0.359 | 0.1208 | 0.7 |
| 169 | 9.23 | 7.8 | 0.284 | 0.1307 | 0.5 |
| 170 | 9.28 | 7.8 | 0.169 | 0.1458 | 0.1 |
| 171 | 9.31 | 7.8 | 0.220 | 0.1577 | 0.2 |
| 172 | 9.33 | 7.8 | 0.384 | 0.1520 | 0.7 |
| 173 | 9.37 | 7.8 | 0.432 | 0.1549 | 0.7 |
| 174 | 9.42 | 7.7 | 0.346 | 0.1520 | 0.5 |
| 175 | 9.46 | 7.7 | 0.338 | 0.1576 | 0.4 |
| 176 | 9.51 | 7.7 | 0.403 | 0.1596 | 0.6 |
| 177 | 9.55 | 7.7 | 0.431 | 0.1650 | 0.6 |
| 178 | 9.68 | 7.7 | 0.669 | 0.1649 | 1.7 |
| 179 | 9.80 | 7.6 | 0.618 | 0.1410 | 1.6 |
| 180 | 9.87 | 7.6 | 0.800 | 0.1458 | 2.3 |

The heat capacity comes to 1.58 MJ/(m³ K), and the last column to 0.259 W/(m K). The mean mode moves at 0.48 km/s and has a width of 0.21 THz, against a mean spacing between branches of 10.06/180 = 0.056 THz. Weighted by the particle conductivity, the median speed is 1.27 km/s, the median lifetime 1.3 ps and the median mean free path 1.5 nm.

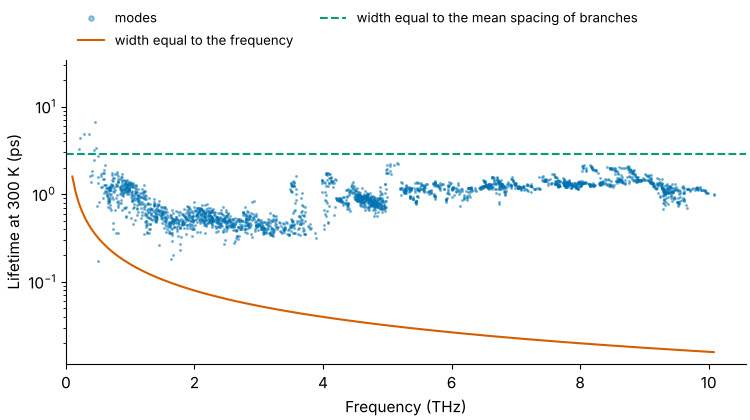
The lifetimes at 300 K of 2,500 modes of ordering F3-1213, picked at random from the mesh's distinct wave vectors. Modes below the dashed line overlap their neighbours, as do some above it where branches crowd. Below the solid line a mode would hardly oscillate, and 1 of those drawn lies there.

#### The conductivity

Conductivities are in W/(m K). x, y and z are the Cartesian axes in which the conventional cell's unit vectors are a = (1.000, −0.001, 0.001), b = (−0.011, 1.000, 0.004), c = (−0.444, −0.450, 0.775).

| T (K) | xx | yy | zz | yz | xz | xy | Mean as particles | Mean between branches | Mean in total | Width ÷ frequency, capped at 100%, mean by heat capacity |
| --- | --- | --- | --- | --- | --- | --- | --- | --- | --- | --- |
| 50 | 0.241 | 1.558 | 0.277 | −0.007 | −0.001 | −0.016 | 0.425 | 0.267 | 0.692 | 2.2% |
| 100 | 0.238 | 2.202 | 0.252 | 0.004 | −0.001 | −0.025 | 0.455 | 0.442 | 0.897 | 3.4% |
| 150 | 0.244 | 2.174 | 0.252 | 0.007 | −0.001 | −0.025 | 0.407 | 0.483 | 0.890 | 4.6% |
| 200 | 0.242 | 1.991 | 0.248 | 0.008 | −0.001 | −0.023 | 0.348 | 0.479 | 0.827 | 5.8% |
| 300 | 0.232 | 1.635 | 0.235 | 0.006 | −0.001 | −0.019 | 0.259 | 0.441 | 0.701 | 8.3% |
| 400 | 0.223 | 1.377 | 0.224 | 0.005 | 0.000 | −0.015 | 0.203 | 0.405 | 0.608 | 10.9% |
| 500 | 0.217 | 1.193 | 0.218 | 0.004 | 0.000 | −0.013 | 0.166 | 0.376 | 0.542 | 13.5% |
| 600 | 0.213 | 1.057 | 0.213 | 0.003 | 0.000 | −0.011 | 0.140 | 0.354 | 0.494 | 16.1% |
| 750 | 0.210 | 0.910 | 0.210 | 0.002 | 0.000 | −0.009 | 0.113 | 0.330 | 0.443 | 20.0% |
| 900 | 0.209 | 0.807 | 0.209 | 0.001 | 0.000 | −0.007 | 0.095 | 0.313 | 0.408 | 23.9% |

At 300 K the principal values are 0.231, 0.235 and 1.64, and the terms between branches give 63% of the mean. From 300 to 600 K the mean goes as T to the power −0.50, where particles with a classical heat capacity would give −1. The value at 50 K hangs on few modes, and is the least sure.

With the heat capacity C, the mean conductivity gives the diffusivity κ/C, which sets how fast a change of temperature spreads, and the effusivity √(κC), which sets how much heat a surface takes up.

| T (K) | κ (W/(m K)) | C (MJ/(m³ K)) | Diffusivity (mm²/s) | Effusivity (W √s/(m² K)) |
| --- | --- | --- | --- | --- |
| 100 | 0.897 | 1.10 | 0.814 | 990 |
| 300 | 0.701 | 1.58 | 0.444 | 1050 |
| 600 | 0.494 | 1.65 | 0.299 | 900 |

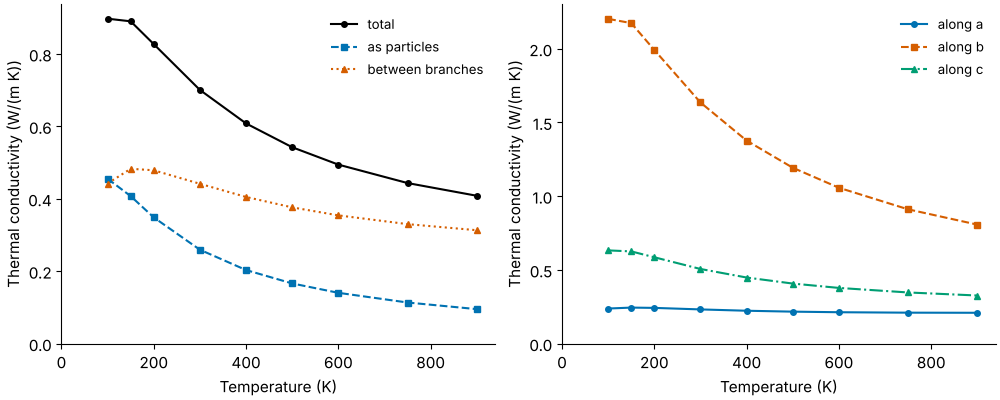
The lattice's thermal conductivity of ordering F3-1213, from the first run (on a mesh, with Lorentzian lines), as the mean over directions with its two parts (left), and in total along the conventional cell's axes (right).

#### Which phonons carry it

| Frequency (THz) | Particle conductivity at 300 K (mW/(m K)) |
| --- | --- |
| 0.00 to 0.50 | 12.6 |
| 0.50 to 1.01 | 8.2 |
| 1.01 to 1.51 | 6.8 |
| 1.51 to 2.02 | 3.9 |
| 2.02 to 2.52 | 4.4 |
| 2.52 to 3.02 | 7.9 |
| 3.02 to 3.53 | 11.6 |
| 3.53 to 4.03 | 12.7 |
| 4.03 to 4.54 | 46.8 |
| 4.54 to 5.04 | 5.9 |
| 5.04 to 5.54 | 6.1 |
| 5.54 to 6.05 | 16.7 |
| 6.05 to 6.55 | 18.8 |
| 6.55 to 7.06 | 8.5 |
| 7.06 to 7.56 | 13.8 |
| 7.56 to 8.06 | 16.8 |
| 8.06 to 8.57 | 28.7 |
| 8.57 to 9.07 | 16.4 |
| 9.07 to 9.58 | 7.2 |
| 9.58 to 10.08 | 5.7 |

| Mean free path up to (nm) | Share of the particle conductivity |
| --- | --- |
| 0.12 | 0.4% |
| 0.24 | 2.5% |
| 0.48 | 8.0% |
| 0.96 | 23.8% |
| 1.9 | 72.9% |
| 3.9 | 91.7% |
| 7.7 | 98.2% |

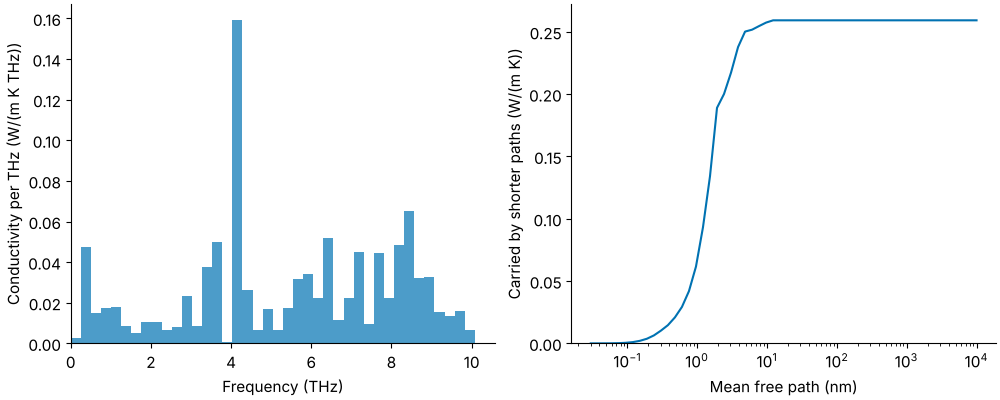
Which phonons of ordering F3-1213 carry the particle part of the conductivity at 300 K, by frequency (left) and accumulated over mean free path (right). Half of it comes from under 5.7 THz, and half from paths shorter than 1.5 nm.

Walls a distance L apart add a rate of about v/L to each mode. This is the mean conductivity with them, taking the terms between branches as unchanged, beside that of an isotopically pure crystal.

| T (K) | Large crystal | L = 10 nm | L = 30 nm | L = 100 nm | L = 1,000 nm | No isotopes |
| --- | --- | --- | --- | --- | --- | --- |
| 100 | 0.897 | 0.752 | 0.829 | 0.873 | 0.895 | 0.933 |
| 300 | 0.701 | 0.663 | 0.686 | 0.696 | 0.700 | 0.710 |
| 600 | 0.494 | 0.483 | 0.490 | 0.493 | 0.494 | 0.497 |

#### Convergence

At 300 K, as means over directions in W/(m K):

| Run | Wave vectors | Range of the constants (Å) | As particles | Between branches | Total |
| --- | --- | --- | --- | --- | --- |
| Main | 64 | 6.43 | 0.259 | 0.441 | 0.701 |
| Coarser mesh | 27 | 6.43 | 0.271 | 0.409 | 0.680 |
| Coarser mesh and shorter range | 27 | 5.28 | 0.276 | 0.413 | 0.690 |

The runs' differences give an error bar on the mean at 300 K. Where the finer mesh gives more, what a mesh misses is taken to go as its spacing.

| Source | Arithmetic | Change (W/(m K)) |
| --- | --- | --- |
| Mesh, carried on to an endless one | (0.701 − 0.680)/(∛(64/27) − 1) | 0.063 |
| Range of the constants | 0.690 − 0.680 | 0.010 |

The root of the sum of their squares is 0.064 W/(m K).

A finite mesh misses the longest sound waves, and relaxation times treat collisions that keep the crystal momentum as if they resisted the flow. Both tend to make the value too low, and leaving out four-phonon scattering and defects makes it too high.

### Ordering F3-448

The structure (60 atoms in the primitive cell) is at rest in the potential, and its harmonic constants come from a supercell of 300 atoms.

#### How anharmonic it is

Six supercells were drawn at each temperature from the harmonic phonons' own distribution of displacements, with zero-point motion and without modes under 0.3 THz. The measure is the rms of the force that the harmonic constants miss, over the rms of the whole force. Perturbation theory is taken here to be rough where that passes 0.4.

| T (K) | All atoms | Cl | K | Rb | V | Tl |
| --- | --- | --- | --- | --- | --- | --- |
| 100 | 0.190 | 0.185 | 0.363 | 0.305 | 0.179 | 0.357 |
| 300 | 0.351 | 0.339 | 0.681 | 0.480 | 0.261 | 0.615 |
| 600 | 0.517 | 0.499 | 0.803 | 0.723 | 0.330 | 0.724 |

#### Third-order force constants

Each atom of the primitive cell was moved by ±0.03 Å along each axis, together with each atom within 6.32 Å of it, in a supercell of 240 atoms. That took 96,840 supercells. From the force F on a third atom, Φ = −[F(+,+) − F(+,−) − F(−,+) + F(−,−)]/(4h²), where h is the step. The constants were kept for the 56,706 ordered sets of three atoms, the first in the primitive cell, that all lie within that range of one another. They should not depend on the order of the three, and averaging over the orders changed them by 2.22%. They should also sum to zero over any one atom, since moving the whole crystal costs nothing. The cut-off breaks that rule slightly, and restoring it changed them by 0.90%.

#### Widths

A mode decays into two others, or merges with one, at a rate given by the golden rule, and its width is that rate over 2π. The sum runs over a mesh of 64 wave vectors, of which 36 are distinct, with tetrahedra for the conservation of energy. Natural isotopes add a width that doesn't depend on temperature. Widths here are full widths in THz, and a lifetime is τ = 1/(2π × width). These are the optical modes at Γ. The rule fails for a mode that is wider than its frequency, and overstates the isotopes' width in a flat branch. No separate long-range electric term is added to the phonons, so the splitting of longitudinal from transverse optical modes is missing at Γ and rough near it.

| Mode | THz | Width at 100 K | 300 K | 600 K | From isotopes | Lifetime at 300 K (ps) |
| --- | --- | --- | --- | --- | --- | --- |
| 4 | 0.44 | 0.0725 | 0.2258 | overdamped | 0.0000 | 0.705 |
| 5 | 0.54 | 0.2068 | overdamped | overdamped | 0.0000 | overdamped |
| 6 | 0.65 | 0.0346 | 0.1071 | 0.2149 | 0.0001 | 1.48 |
| 7 | 0.68 | 0.0426 | 0.1322 | 0.2653 | 0.0001 | 1.20 |
| 8 | 0.72 | 0.0340 | 0.1055 | 0.2116 | 0.0001 | 1.51 |
| 9 | 0.77 | 0.0513 | 0.1589 | 0.3189 | 0.0000 | 1.00 |
| 10 | 0.90 | 0.0512 | 0.1596 | 0.3204 | 0.0001 | 0.997 |
| 11 | 0.90 | 0.0281 | 0.0881 | 0.1769 | 0.0001 | 1.81 |
| 12 | 0.94 | 0.0554 | 0.1731 | 0.3475 | 0.0001 | 0.919 |
| 13 | 1.01 | 0.0409 | 0.1284 | 0.2579 | 0.0001 | 1.24 |
| 14 | 1.07 | 0.0567 | 0.1781 | 0.3578 | 0.0001 | 0.893 |
| 15 | 1.08 | 0.0601 | 0.1867 | 0.3748 | 0.0001 | 0.852 |
| 16 | 1.10 | 0.0608 | 0.1884 | 0.3781 | 0.0001 | 0.844 |
| 17 | 1.12 | 0.0345 | 0.1094 | 0.2201 | 0.0001 | 1.45 |
| 18 | 1.21 | 0.0385 | 0.1228 | 0.2472 | 0.0002 | 1.29 |
| 19 | 1.25 | 0.0484 | 0.1531 | 0.3080 | 0.0003 | 1.04 |
| 20 | 1.28 | 0.0536 | 0.1702 | 0.3425 | 0.0006 | 0.932 |
| 21 | 1.32 | 0.0612 | 0.1928 | 0.3875 | 0.0004 | 0.824 |
| 22 | 1.37 | 0.0748 | 0.2348 | 0.4718 | 0.0004 | 0.677 |
| 23 | 1.41 | 0.0775 | 0.2441 | 0.4907 | 0.0004 | 0.651 |
| 24 | 1.43 | 0.0968 | 0.3021 | 0.6067 | 0.0004 | 0.526 |
| 25 | 1.47 | 0.0664 | 0.2097 | 0.4219 | 0.0007 | 0.756 |
| 26 | 1.51 | 0.0673 | 0.2137 | 0.4300 | 0.0007 | 0.742 |
| 27 | 1.60 | 0.0721 | 0.2248 | 0.4515 | 0.0003 | 0.707 |
| 28 | 1.63 | 0.1160 | 0.3597 | 0.7218 | 0.0003 | 0.442 |
| 29 | 1.73 | 0.0622 | 0.1950 | 0.3920 | 0.0003 | 0.815 |
| 30 | 1.73 | 0.0893 | 0.2770 | 0.5561 | 0.0004 | 0.574 |
| 31 | 1.77 | 0.0805 | 0.2496 | 0.5011 | 0.0003 | 0.637 |
| 32 | 1.80 | 0.1376 | 0.4223 | 0.8467 | 0.0005 | 0.376 |
| 33 | 1.82 | 0.0849 | 0.2634 | 0.5289 | 0.0003 | 0.603 |
| 34 | 1.84 | 0.0815 | 0.2504 | 0.5022 | 0.0003 | 0.635 |
| 35 | 1.90 | 0.1115 | 0.3425 | 0.6869 | 0.0006 | 0.464 |
| 36 | 1.93 | 0.0865 | 0.2656 | 0.5326 | 0.0006 | 0.598 |
| 37 | 1.98 | 0.0989 | 0.3048 | 0.6114 | 0.0006 | 0.521 |
| 38 | 2.00 | 0.1009 | 0.3097 | 0.6212 | 0.0005 | 0.513 |
| 39 | 2.06 | 0.1044 | 0.3213 | 0.6445 | 0.0006 | 0.494 |
| 40 | 2.07 | 0.0923 | 0.2863 | 0.5749 | 0.0006 | 0.555 |
| 41 | 2.10 | 0.0870 | 0.2698 | 0.5415 | 0.0007 | 0.588 |
| 42 | 2.11 | 0.0817 | 0.2531 | 0.5081 | 0.0007 | 0.627 |
| 43 | 2.17 | 0.0853 | 0.2662 | 0.5347 | 0.0017 | 0.594 |
| 44 | 2.19 | 0.0992 | 0.3077 | 0.6177 | 0.0006 | 0.516 |
| 45 | 2.23 | 0.0950 | 0.2927 | 0.5872 | 0.0009 | 0.542 |
| 46 | 2.26 | 0.0919 | 0.2861 | 0.5747 | 0.0013 | 0.554 |
| 47 | 2.26 | 0.0809 | 0.2515 | 0.5051 | 0.0009 | 0.631 |
| 48 | 2.32 | 0.1009 | 0.3099 | 0.6216 | 0.0016 | 0.511 |
| 49 | 2.34 | 0.0898 | 0.2787 | 0.5595 | 0.0011 | 0.569 |
| 50 | 2.35 | 0.1131 | 0.3500 | 0.7024 | 0.0016 | 0.453 |
| 51 | 2.36 | 0.0955 | 0.2988 | 0.6004 | 0.0017 | 0.530 |
| 52 | 2.41 | 0.1105 | 0.3442 | 0.6913 | 0.0011 | 0.461 |
| 53 | 2.43 | 0.1015 | 0.3138 | 0.6298 | 0.0010 | 0.506 |
| 54 | 2.46 | 0.1977 | 0.5960 | 1.1931 | 0.0016 | 0.266 |
| 55 | 2.48 | 0.1077 | 0.3318 | 0.6658 | 0.0012 | 0.478 |
| 56 | 2.53 | 0.1138 | 0.3471 | 0.6957 | 0.0010 | 0.457 |
| 57 | 2.57 | 0.1143 | 0.3484 | 0.6982 | 0.0010 | 0.456 |
| 58 | 2.62 | 0.1318 | 0.4012 | 0.8039 | 0.0009 | 0.396 |
| 59 | 2.65 | 0.1557 | 0.4700 | 0.9411 | 0.0017 | 0.337 |
| 60 | 2.69 | 0.1339 | 0.4053 | 0.8117 | 0.0009 | 0.392 |
| 61 | 2.80 | 0.1631 | 0.4906 | 0.9820 | 0.0040 | 0.322 |
| 62 | 2.86 | 0.1138 | 0.3453 | 0.6918 | 0.0031 | 0.457 |
| 63 | 2.93 | 0.1198 | 0.3658 | 0.7334 | 0.0060 | 0.428 |
| 64 | 2.97 | 0.1057 | 0.3237 | 0.6493 | 0.0031 | 0.487 |
| 65 | 3.01 | 0.1102 | 0.3334 | 0.6679 | 0.0031 | 0.473 |
| 66 | 3.09 | 0.1306 | 0.3981 | 0.7981 | 0.0041 | 0.396 |
| 67 | 3.16 | 0.1492 | 0.4433 | 0.8860 | 0.0037 | 0.356 |
| 68 | 3.46 | 0.1484 | 0.4408 | 0.8812 | 0.0031 | 0.358 |
| 69 | 3.48 | 0.0381 | 0.1160 | 0.2325 | 0.0012 | 1.36 |
| 70 | 3.52 | 0.0394 | 0.1190 | 0.2383 | 0.0011 | 1.33 |
| 71 | 3.56 | 0.0381 | 0.1163 | 0.2333 | 0.0008 | 1.36 |
| 72 | 3.59 | 0.0344 | 0.1054 | 0.2114 | 0.0006 | 1.50 |
| 73 | 3.64 | 0.1325 | 0.3930 | 0.7855 | 0.0032 | 0.402 |
| 74 | 3.67 | 0.0671 | 0.2036 | 0.4079 | 0.0012 | 0.777 |
| 75 | 3.68 | 0.0550 | 0.1681 | 0.3371 | 0.0012 | 0.940 |
| 76 | 3.69 | 0.1029 | 0.3062 | 0.6122 | 0.0025 | 0.516 |
| 77 | 3.72 | 0.1249 | 0.3723 | 0.7447 | 0.0009 | 0.426 |
| 78 | 3.88 | 0.1530 | 0.4513 | 0.9015 | 0.0002 | 0.353 |
| 79 | 3.89 | 0.1648 | 0.4837 | 0.9658 | 0.0004 | 0.329 |
| 80 | 3.93 | 0.1304 | 0.3838 | 0.7666 | 0.0008 | 0.414 |
| 81 | 3.96 | 0.1285 | 0.3767 | 0.7524 | 0.0008 | 0.422 |
| 82 | 3.99 | 0.0394 | 0.1283 | 0.2600 | 0.0018 | 1.22 |
| 83 | 4.01 | 0.0412 | 0.1357 | 0.2752 | 0.0014 | 1.16 |
| 84 | 4.05 | 0.0316 | 0.1089 | 0.2222 | 0.0019 | 1.44 |
| 85 | 4.07 | 0.0337 | 0.1152 | 0.2351 | 0.0015 | 1.36 |
| 86 | 4.13 | 0.0307 | 0.0974 | 0.1966 | 0.0014 | 1.61 |
| 87 | 4.14 | 0.0345 | 0.1112 | 0.2249 | 0.0018 | 1.41 |
| 88 | 4.51 | 0.0581 | 0.1682 | 0.3354 | 0.0113 | 0.887 |
| 89 | 4.57 | 0.0566 | 0.1642 | 0.3275 | 0.0062 | 0.934 |
| 90 | 4.58 | 0.0535 | 0.1566 | 0.3129 | 0.0078 | 0.968 |
| 91 | 4.62 | 0.0590 | 0.1708 | 0.3407 | 0.0063 | 0.899 |
| 92 | 4.62 | 0.0695 | 0.1989 | 0.3963 | 0.0154 | 0.743 |
| 93 | 4.64 | 0.0537 | 0.1550 | 0.3091 | 0.0076 | 0.979 |
| 94 | 4.68 | 0.0670 | 0.1912 | 0.3807 | 0.0081 | 0.799 |
| 95 | 4.71 | 0.0587 | 0.1688 | 0.3366 | 0.0114 | 0.883 |
| 96 | 4.71 | 0.0555 | 0.1610 | 0.3212 | 0.0117 | 0.922 |
| 97 | 4.72 | 0.0566 | 0.1634 | 0.3259 | 0.0111 | 0.912 |
| 98 | 4.76 | 0.0577 | 0.1680 | 0.3355 | 0.0099 | 0.895 |
| 99 | 4.77 | 0.0655 | 0.1877 | 0.3742 | 0.0129 | 0.793 |
| 100 | 4.81 | 0.0611 | 0.1743 | 0.3472 | 0.0135 | 0.847 |
| 101 | 4.85 | 0.0562 | 0.1645 | 0.3286 | 0.0087 | 0.919 |
| 102 | 4.85 | 0.0565 | 0.1646 | 0.3288 | 0.0116 | 0.903 |
| 103 | 4.88 | 0.0946 | 0.2677 | 0.5328 | 0.0106 | 0.572 |
| 104 | 4.92 | 0.0701 | 0.2026 | 0.4042 | 0.0109 | 0.745 |
| 105 | 4.93 | 0.0607 | 0.1755 | 0.3501 | 0.0098 | 0.859 |
| 106 | 4.95 | 0.0263 | 0.0758 | 0.1512 | 0.0040 | 1.99 |
| 107 | 4.99 | 0.0277 | 0.0794 | 0.1582 | 0.0022 | 1.95 |
| 108 | 5.19 | 0.0324 | 0.1063 | 0.2153 | 0.0126 | 1.34 |
| 109 | 5.22 | 0.0235 | 0.0690 | 0.1379 | 0.0005 | 2.29 |
| 110 | 5.23 | 0.0321 | 0.1085 | 0.2205 | 0.0162 | 1.28 |
| 111 | 5.26 | 0.0360 | 0.1209 | 0.2456 | 0.0121 | 1.20 |
| 112 | 5.28 | 0.0442 | 0.1420 | 0.2870 | 0.0097 | 1.05 |
| 113 | 5.36 | 0.0452 | 0.1442 | 0.2912 | 0.0206 | 0.966 |
| 114 | 5.40 | 0.0436 | 0.1398 | 0.2824 | 0.0099 | 1.06 |
| 115 | 5.95 | 0.0338 | 0.1031 | 0.2070 | 0.0065 | 1.45 |
| 116 | 5.97 | 0.0376 | 0.1143 | 0.2293 | 0.0069 | 1.31 |
| 117 | 5.99 | 0.0355 | 0.1086 | 0.2181 | 0.0057 | 1.39 |
| 118 | 6.01 | 0.0407 | 0.1240 | 0.2489 | 0.0053 | 1.23 |
| 119 | 6.03 | 0.0398 | 0.1227 | 0.2465 | 0.0053 | 1.24 |
| 120 | 6.09 | 0.0452 | 0.1366 | 0.2741 | 0.0001 | 1.16 |
| 121 | 6.11 | 0.0476 | 0.1410 | 0.2821 | 0.0014 | 1.12 |
| 122 | 6.14 | 0.0649 | 0.1891 | 0.3778 | 0.0026 | 0.830 |
| 123 | 6.16 | 0.0477 | 0.1427 | 0.2861 | 0.0031 | 1.09 |
| 124 | 6.19 | 0.0623 | 0.1825 | 0.3649 | 0.0042 | 0.853 |
| 125 | 6.23 | 0.0552 | 0.1608 | 0.3212 | 0.0063 | 0.953 |
| 126 | 6.30 | 0.0580 | 0.1724 | 0.3454 | 0.0087 | 0.879 |
| 127 | 6.61 | 0.0359 | 0.1026 | 0.2043 | 0.0013 | 1.53 |
| 128 | 6.67 | 0.0354 | 0.1015 | 0.2022 | 0.0245 | 1.26 |
| 129 | 6.73 | 0.0399 | 0.1148 | 0.2289 | 0.0171 | 1.21 |
| 130 | 6.87 | 0.0359 | 0.1059 | 0.2118 | 0.0092 | 1.38 |
| 131 | 6.88 | 0.0381 | 0.1116 | 0.2231 | 0.0090 | 1.32 |
| 132 | 7.10 | 0.0422 | 0.1248 | 0.2496 | 0.0099 | 1.18 |
| 133 | 7.10 | 0.0473 | 0.1392 | 0.2784 | 0.0100 | 1.07 |
| 134 | 7.14 | 0.0416 | 0.1235 | 0.2473 | 0.0087 | 1.20 |
| 135 | 7.16 | 0.0434 | 0.1296 | 0.2596 | 0.0091 | 1.15 |
| 136 | 7.41 | 0.0346 | 0.0976 | 0.1942 | 0.0036 | 1.57 |
| 137 | 7.43 | 0.0374 | 0.1063 | 0.2117 | 0.0027 | 1.46 |
| 138 | 7.49 | 0.0365 | 0.1033 | 0.2057 | 0.0024 | 1.51 |
| 139 | 7.50 | 0.0400 | 0.1125 | 0.2239 | 0.0017 | 1.39 |
| 140 | 7.53 | 0.0358 | 0.1014 | 0.2020 | 0.0023 | 1.53 |
| 141 | 7.55 | 0.0450 | 0.1257 | 0.2498 | 0.0024 | 1.24 |
| 142 | 7.61 | 0.0392 | 0.1126 | 0.2245 | 0.0057 | 1.34 |
| 143 | 7.64 | 0.0413 | 0.1197 | 0.2389 | 0.0042 | 1.28 |
| 144 | 7.65 | 0.0403 | 0.1157 | 0.2306 | 0.0045 | 1.32 |
| 145 | 7.65 | 0.0406 | 0.1168 | 0.2328 | 0.0049 | 1.31 |
| 146 | 7.67 | 0.0417 | 0.1204 | 0.2403 | 0.0064 | 1.26 |
| 147 | 7.68 | 0.0411 | 0.1191 | 0.2376 | 0.0044 | 1.29 |
| 148 | 7.85 | 0.0441 | 0.1217 | 0.2415 | 0.0152 | 1.16 |
| 149 | 7.91 | 0.0393 | 0.1092 | 0.2168 | 0.0226 | 1.21 |
| 150 | 8.01 | 0.0251 | 0.0718 | 0.1432 | 0.0046 | 2.08 |
| 151 | 8.05 | 0.0285 | 0.0814 | 0.1622 | 0.0014 | 1.92 |
| 152 | 8.07 | 0.0306 | 0.0882 | 0.1758 | 0.0010 | 1.78 |
| 153 | 8.34 | 0.0461 | 0.1268 | 0.2515 | 0.0048 | 1.21 |
| 154 | 8.57 | 0.0363 | 0.0999 | 0.1980 | 0.0048 | 1.52 |
| 155 | 8.58 | 0.0359 | 0.0986 | 0.1954 | 0.0042 | 1.55 |
| 156 | 8.59 | 0.0365 | 0.1009 | 0.2002 | 0.0041 | 1.51 |
| 157 | 8.60 | 0.0405 | 0.1137 | 0.2260 | 0.0038 | 1.35 |
| 158 | 8.63 | 0.0372 | 0.1015 | 0.2010 | 0.0034 | 1.52 |
| 159 | 8.66 | 0.0390 | 0.1074 | 0.2128 | 0.0011 | 1.47 |
| 160 | 8.70 | 0.0405 | 0.1090 | 0.2154 | 0.0043 | 1.41 |
| 161 | 8.73 | 0.0405 | 0.1083 | 0.2138 | 0.0057 | 1.40 |
| 162 | 8.75 | 0.0373 | 0.0992 | 0.1959 | 0.0053 | 1.52 |
| 163 | 8.78 | 0.0391 | 0.1047 | 0.2069 | 0.0036 | 1.47 |
| 164 | 8.85 | 0.0353 | 0.0928 | 0.1830 | 0.0054 | 1.62 |
| 165 | 8.89 | 0.0400 | 0.1067 | 0.2108 | 0.0067 | 1.40 |
| 166 | 9.07 | 0.0327 | 0.0841 | 0.1652 | 0.0051 | 1.78 |
| 167 | 9.12 | 0.0371 | 0.0967 | 0.1904 | 0.0117 | 1.47 |
| 168 | 9.22 | 0.0398 | 0.1017 | 0.1997 | 0.0091 | 1.44 |
| 169 | 9.26 | 0.0429 | 0.1078 | 0.2113 | 0.0118 | 1.33 |
| 170 | 9.28 | 0.0561 | 0.1384 | 0.2707 | 0.0201 | 1.00 |
| 171 | 9.29 | 0.0548 | 0.1357 | 0.2653 | 0.0105 | 1.09 |
| 172 | 9.30 | 0.0532 | 0.1328 | 0.2601 | 0.0184 | 1.05 |
| 173 | 9.31 | 0.0511 | 0.1270 | 0.2484 | 0.0178 | 1.10 |
| 174 | 9.32 | 0.0475 | 0.1193 | 0.2336 | 0.0133 | 1.20 |
| 175 | 9.37 | 0.0459 | 0.1156 | 0.2266 | 0.0095 | 1.27 |
| 176 | 9.66 | 0.0532 | 0.1297 | 0.2530 | 0.0046 | 1.19 |
| 177 | 9.68 | 0.0565 | 0.1378 | 0.2689 | 0.0049 | 1.12 |
| 178 | 9.69 | 0.0637 | 0.1545 | 0.3012 | 0.0051 | 0.997 |
| 179 | 9.70 | 0.0631 | 0.1531 | 0.2986 | 0.0063 | 0.998 |
| 180 | 9.71 | 0.0521 | 0.1279 | 0.2498 | 0.0055 | 1.19 |

Over the whole mesh at 300 K, with the branches numbered by frequency and the means weighted by heat capacity:

| Branch | Mean THz | Heat capacity (kJ/(m³ K)) | Mean speed (km/s) | Mean width (THz) | Particle conductivity (mW/(m K)) |
| --- | --- | --- | --- | --- | --- |
| 1 | 0.48 | 9.2 | 0.735 | 0.0674 | 8.2 |
| 2 | 0.57 | 9.2 | 0.664 | 0.0828 | 11.3 |
| 3 | 0.63 | 9.2 | 0.323 | 0.1064 | 1.6 |
| 4 | 0.67 | 9.3 | 0.181 | 0.1059 | 0.2 |
| 5 | 0.71 | 9.3 | 0.193 | 0.1072 | 0.3 |
| 6 | 0.76 | 9.3 | 0.305 | 0.1110 | 1.2 |
| 7 | 0.81 | 9.3 | 0.297 | 0.1246 | 0.5 |
| 8 | 0.87 | 9.3 | 0.430 | 0.1658 | 0.7 |
| 9 | 0.90 | 9.3 | 0.313 | 0.1425 | 0.5 |
| 10 | 0.94 | 9.3 | 0.345 | 0.1362 | 0.8 |
| 11 | 0.98 | 9.3 | 0.398 | 0.1328 | 1.3 |
| 12 | 1.01 | 9.3 | 0.256 | 0.1438 | 0.4 |
| 13 | 1.04 | 9.3 | 0.424 | 0.1368 | 1.4 |
| 14 | 1.07 | 9.3 | 0.391 | 0.1628 | 0.9 |
| 15 | 1.11 | 9.3 | 0.307 | 0.1648 | 0.6 |
| 16 | 1.15 | 9.3 | 0.439 | 0.1705 | 0.9 |
| 17 | 1.19 | 9.3 | 0.317 | 0.1690 | 0.5 |
| 18 | 1.24 | 9.3 | 0.362 | 0.1784 | 0.6 |
| 19 | 1.27 | 9.3 | 0.274 | 0.1906 | 0.3 |
| 20 | 1.31 | 9.3 | 0.263 | 0.1971 | 0.3 |
| 21 | 1.34 | 9.3 | 0.275 | 0.2249 | 0.2 |
| 22 | 1.37 | 9.3 | 0.267 | 0.2213 | 0.3 |
| 23 | 1.41 | 9.3 | 0.241 | 0.2224 | 0.2 |
| 24 | 1.44 | 9.3 | 0.273 | 0.2530 | 0.2 |
| 25 | 1.48 | 9.3 | 0.305 | 0.2544 | 0.4 |
| 26 | 1.51 | 9.3 | 0.344 | 0.2540 | 0.5 |
| 27 | 1.54 | 9.3 | 0.339 | 0.2766 | 0.3 |
| 28 | 1.58 | 9.3 | 0.358 | 0.2828 | 0.3 |
| 29 | 1.62 | 9.3 | 0.371 | 0.2958 | 0.3 |
| 30 | 1.67 | 9.3 | 0.295 | 0.3059 | 0.2 |
| 31 | 1.71 | 9.3 | 0.342 | 0.3126 | 0.3 |
| 32 | 1.75 | 9.3 | 0.346 | 0.3231 | 0.3 |
| 33 | 1.80 | 9.3 | 0.296 | 0.3106 | 0.2 |
| 34 | 1.84 | 9.3 | 0.402 | 0.2968 | 0.9 |
| 35 | 1.89 | 9.3 | 0.415 | 0.2920 | 0.6 |
| 36 | 1.93 | 9.3 | 0.342 | 0.2944 | 0.4 |
| 37 | 1.96 | 9.2 | 0.365 | 0.2828 | 0.6 |
| 38 | 2.00 | 9.2 | 0.383 | 0.2856 | 0.4 |
| 39 | 2.03 | 9.2 | 0.401 | 0.2891 | 0.5 |
| 40 | 2.07 | 9.2 | 0.344 | 0.2809 | 0.3 |
| 41 | 2.10 | 9.2 | 0.283 | 0.2680 | 0.3 |
| 42 | 2.13 | 9.2 | 0.297 | 0.2726 | 0.4 |
| 43 | 2.16 | 9.2 | 0.262 | 0.2656 | 0.2 |
| 44 | 2.19 | 9.2 | 0.239 | 0.2809 | 0.2 |
| 45 | 2.22 | 9.2 | 0.303 | 0.2815 | 0.5 |
| 46 | 2.25 | 9.2 | 0.296 | 0.2899 | 0.3 |
| 47 | 2.28 | 9.2 | 0.225 | 0.2942 | 0.1 |
| 48 | 2.31 | 9.2 | 0.183 | 0.3060 | 0.1 |
| 49 | 2.34 | 9.2 | 0.277 | 0.3083 | 0.2 |
| 50 | 2.37 | 9.2 | 0.236 | 0.3194 | 0.1 |
| 51 | 2.40 | 9.2 | 0.355 | 0.3227 | 0.3 |
| 52 | 2.44 | 9.2 | 0.330 | 0.3354 | 0.2 |
| 53 | 2.47 | 9.2 | 0.436 | 0.3351 | 0.5 |
| 54 | 2.51 | 9.2 | 0.348 | 0.3587 | 0.3 |
| 55 | 2.55 | 9.2 | 0.442 | 0.3443 | 0.5 |
| 56 | 2.59 | 9.2 | 0.369 | 0.3560 | 0.3 |
| 57 | 2.65 | 9.2 | 0.320 | 0.3818 | 0.2 |
| 58 | 2.71 | 9.2 | 0.400 | 0.3831 | 0.3 |
| 59 | 2.76 | 9.2 | 0.486 | 0.3409 | 0.7 |
| 60 | 2.80 | 9.2 | 0.560 | 0.3326 | 0.9 |
| 61 | 2.83 | 9.2 | 0.563 | 0.3251 | 1.2 |
| 62 | 2.87 | 9.2 | 0.520 | 0.3091 | 0.9 |
| 63 | 2.91 | 9.2 | 0.589 | 0.3205 | 1.0 |
| 64 | 2.96 | 9.2 | 0.676 | 0.3205 | 2.2 |
| 65 | 3.01 | 9.1 | 0.707 | 0.3159 | 1.9 |
| 66 | 3.09 | 9.1 | 0.338 | 0.3680 | 0.2 |
| 67 | 3.14 | 9.1 | 0.295 | 0.3871 | 0.2 |
| 68 | 3.22 | 9.1 | 0.320 | 0.4021 | 0.2 |
| 69 | 3.26 | 9.1 | 0.437 | 0.3170 | 0.5 |
| 70 | 3.31 | 9.1 | 0.649 | 0.3013 | 1.1 |
| 71 | 3.35 | 9.1 | 0.860 | 0.3336 | 2.3 |
| 72 | 3.39 | 9.1 | 1.245 | 0.2844 | 4.0 |
| 73 | 3.42 | 9.1 | 1.102 | 0.3137 | 3.1 |
| 74 | 3.48 | 9.1 | 0.962 | 0.3175 | 2.3 |
| 75 | 3.51 | 9.1 | 0.966 | 0.3148 | 2.4 |
| 76 | 3.55 | 9.1 | 0.839 | 0.3278 | 1.6 |
| 77 | 3.60 | 9.1 | 1.195 | 0.3044 | 3.8 |
| 78 | 3.67 | 9.1 | 1.043 | 0.3435 | 3.0 |
| 79 | 4.10 | 9.0 | 1.291 | 0.1807 | 14.7 |
| 80 | 4.15 | 9.0 | 1.250 | 0.1259 | 13.0 |
| 81 | 4.19 | 9.0 | 1.105 | 0.1480 | 7.9 |
| 82 | 4.22 | 9.0 | 0.881 | 0.1985 | 3.6 |
| 83 | 4.24 | 9.0 | 0.748 | 0.1704 | 2.1 |
| 84 | 4.28 | 9.0 | 0.835 | 0.1746 | 2.5 |
| 85 | 4.30 | 9.0 | 0.833 | 0.1774 | 2.5 |
| 86 | 4.35 | 9.0 | 0.753 | 0.1786 | 2.0 |
| 87 | 4.37 | 9.0 | 0.704 | 0.2002 | 1.6 |
| 88 | 4.50 | 8.9 | 0.208 | 0.1750 | 0.2 |
| 89 | 4.53 | 8.9 | 0.178 | 0.1690 | 0.2 |
| 90 | 4.55 | 8.9 | 0.141 | 0.1681 | 0.1 |
| 91 | 4.57 | 8.9 | 0.189 | 0.1719 | 0.2 |
| 92 | 4.60 | 8.9 | 0.160 | 0.1741 | 0.1 |
| 93 | 4.62 | 8.9 | 0.157 | 0.1730 | 0.1 |
| 94 | 4.65 | 8.9 | 0.163 | 0.1773 | 0.1 |
| 95 | 4.67 | 8.9 | 0.192 | 0.1804 | 0.1 |
| 96 | 4.69 | 8.9 | 0.215 | 0.1789 | 0.2 |
| 97 | 4.71 | 8.9 | 0.245 | 0.1822 | 0.2 |
| 98 | 4.73 | 8.9 | 0.268 | 0.1796 | 0.3 |
| 99 | 4.75 | 8.9 | 0.196 | 0.1893 | 0.1 |
| 100 | 4.77 | 8.9 | 0.265 | 0.2096 | 0.2 |
| 101 | 4.79 | 8.9 | 0.238 | 0.2107 | 0.2 |
| 102 | 4.81 | 8.9 | 0.205 | 0.2046 | 0.1 |
| 103 | 4.83 | 8.9 | 0.245 | 0.1900 | 0.2 |
| 104 | 4.87 | 8.9 | 0.193 | 0.1946 | 0.2 |
| 105 | 4.89 | 8.9 | 0.306 | 0.1847 | 0.5 |
| 106 | 4.93 | 8.9 | 0.343 | 0.1501 | 0.8 |
| 107 | 4.96 | 8.9 | 0.324 | 0.1555 | 0.6 |
| 108 | 5.01 | 8.8 | 0.592 | 0.1241 | 3.3 |
| 109 | 5.29 | 8.8 | 0.434 | 0.1243 | 1.0 |
| 110 | 5.32 | 8.8 | 0.447 | 0.1260 | 1.1 |
| 111 | 5.36 | 8.8 | 0.483 | 0.1296 | 1.3 |
| 112 | 5.38 | 8.8 | 0.459 | 0.1399 | 1.1 |
| 113 | 5.44 | 8.8 | 0.431 | 0.1532 | 0.8 |
| 114 | 5.47 | 8.8 | 0.452 | 0.1493 | 1.0 |
| 115 | 5.73 | 8.7 | 0.744 | 0.1208 | 3.2 |
| 116 | 5.76 | 8.7 | 0.792 | 0.1229 | 3.3 |
| 117 | 5.80 | 8.7 | 0.667 | 0.1304 | 2.5 |
| 118 | 5.84 | 8.7 | 0.741 | 0.1327 | 3.1 |
| 119 | 5.89 | 8.7 | 0.726 | 0.1633 | 2.1 |
| 120 | 5.92 | 8.7 | 0.787 | 0.1538 | 2.8 |
| 121 | 6.28 | 8.6 | 0.931 | 0.1353 | 3.7 |
| 122 | 6.31 | 8.6 | 0.886 | 0.1377 | 3.5 |
| 123 | 6.35 | 8.6 | 0.829 | 0.1432 | 3.3 |
| 124 | 6.39 | 8.6 | 0.809 | 0.1439 | 3.1 |
| 125 | 6.44 | 8.5 | 0.799 | 0.1455 | 3.0 |
| 126 | 6.48 | 8.5 | 0.812 | 0.1479 | 3.2 |
| 127 | 6.67 | 8.5 | 0.412 | 0.1159 | 1.1 |
| 128 | 6.70 | 8.5 | 0.274 | 0.1230 | 0.5 |
| 129 | 6.74 | 8.5 | 0.279 | 0.1364 | 0.6 |
| 130 | 6.79 | 8.5 | 0.223 | 0.1307 | 0.3 |
| 131 | 6.83 | 8.5 | 0.328 | 0.1337 | 0.5 |
| 132 | 6.86 | 8.4 | 0.413 | 0.1352 | 1.0 |
| 133 | 6.97 | 8.4 | 0.730 | 0.1291 | 2.4 |
| 134 | 7.07 | 8.4 | 0.844 | 0.1295 | 3.5 |
| 135 | 7.13 | 8.4 | 0.815 | 0.1302 | 3.6 |
| 136 | 7.18 | 8.4 | 0.723 | 0.1159 | 3.0 |
| 137 | 7.22 | 8.4 | 0.702 | 0.1254 | 2.6 |
| 138 | 7.29 | 8.3 | 0.868 | 0.1321 | 3.5 |
| 139 | 7.61 | 8.3 | 0.588 | 0.1063 | 2.0 |
| 140 | 7.67 | 8.2 | 0.524 | 0.1174 | 1.6 |
| 141 | 7.71 | 8.2 | 0.636 | 0.1214 | 2.0 |
| 142 | 7.73 | 8.2 | 0.566 | 0.1224 | 1.7 |
| 143 | 7.76 | 8.2 | 0.560 | 0.1220 | 1.7 |
| 144 | 7.78 | 8.2 | 0.581 | 0.1269 | 1.9 |
| 145 | 7.81 | 8.2 | 0.549 | 0.1232 | 1.7 |
| 146 | 7.83 | 8.2 | 0.469 | 0.1219 | 1.4 |
| 147 | 7.84 | 8.2 | 0.565 | 0.1244 | 1.7 |
| 148 | 7.93 | 8.2 | 0.368 | 0.1259 | 0.7 |
| 149 | 7.96 | 8.2 | 0.271 | 0.1327 | 0.4 |
| 150 | 8.01 | 8.1 | 0.248 | 0.1144 | 0.4 |
| 151 | 8.12 | 8.1 | 0.776 | 0.0919 | 4.5 |
| 152 | 8.15 | 8.1 | 0.783 | 0.0931 | 4.0 |
| 153 | 8.22 | 8.1 | 0.801 | 0.1112 | 3.3 |
| 154 | 8.34 | 8.1 | 0.772 | 0.1167 | 3.2 |
| 155 | 8.35 | 8.1 | 0.731 | 0.1159 | 3.0 |
| 156 | 8.39 | 8.0 | 0.687 | 0.1156 | 2.6 |
| 157 | 8.47 | 8.0 | 0.874 | 0.1056 | 4.2 |
| 158 | 8.51 | 8.0 | 0.873 | 0.1076 | 4.2 |
| 159 | 8.55 | 8.0 | 0.913 | 0.1097 | 4.4 |
| 160 | 8.69 | 8.0 | 0.689 | 0.0895 | 3.6 |
| 161 | 8.74 | 7.9 | 0.742 | 0.0944 | 4.0 |
| 162 | 8.83 | 7.9 | 0.647 | 0.1008 | 3.2 |
| 163 | 8.92 | 7.9 | 0.636 | 0.1085 | 2.2 |
| 164 | 8.96 | 7.9 | 0.681 | 0.1116 | 2.5 |
| 165 | 8.99 | 7.9 | 0.617 | 0.1133 | 1.9 |
| 166 | 9.11 | 7.8 | 0.574 | 0.1161 | 1.5 |
| 167 | 9.17 | 7.8 | 0.448 | 0.1216 | 0.9 |
| 168 | 9.20 | 7.8 | 0.374 | 0.1259 | 0.8 |
| 169 | 9.23 | 7.8 | 0.296 | 0.1372 | 0.4 |
| 170 | 9.27 | 7.8 | 0.209 | 0.1492 | 0.2 |
| 171 | 9.30 | 7.8 | 0.312 | 0.1527 | 0.6 |
| 172 | 9.33 | 7.8 | 0.382 | 0.1518 | 0.7 |
| 173 | 9.37 | 7.8 | 0.501 | 0.1468 | 1.0 |
| 174 | 9.41 | 7.7 | 0.420 | 0.1464 | 0.7 |
| 175 | 9.46 | 7.7 | 0.425 | 0.1539 | 0.7 |
| 176 | 9.50 | 7.7 | 0.392 | 0.1547 | 0.7 |
| 177 | 9.54 | 7.7 | 0.438 | 0.1616 | 0.7 |
| 178 | 9.67 | 7.7 | 0.673 | 0.1629 | 1.8 |
| 179 | 9.79 | 7.6 | 0.643 | 0.1403 | 1.7 |
| 180 | 9.86 | 7.6 | 0.863 | 0.1436 | 2.6 |

The heat capacity comes to 1.58 MJ/(m³ K), and the last column to 0.285 W/(m K). The mean mode moves at 0.50 km/s and has a width of 0.20 THz, against a mean spacing between branches of 10.06/180 = 0.056 THz. Weighted by the particle conductivity, the median speed is 1.28 km/s, the median lifetime 1.3 ps and the median mean free path 1.5 nm.

#### The conductivity

Conductivities are in W/(m K). x, y and z are the Cartesian axes in which the conventional cell's unit vectors are a = (1.000, 0.001, 0.000), b = (−0.002, 1.000, −0.004), c = (−0.448, −0.438, 0.779).

| T (K) | xx | yy | zz | yz | xz | xy | Mean as particles | Mean between branches | Mean in total | Width ÷ frequency, capped at 100%, mean by heat capacity |
| --- | --- | --- | --- | --- | --- | --- | --- | --- | --- | --- |
| 50 | 0.301 | 1.709 | 0.310 | −0.013 | 0.002 | 0.002 | 0.498 | 0.275 | 0.773 | 1.9% |
| 100 | 0.266 | 2.363 | 0.265 | −0.009 | 0.001 | −0.002 | 0.508 | 0.457 | 0.965 | 3.1% |
| 150 | 0.265 | 2.316 | 0.261 | −0.007 | 0.000 | −0.003 | 0.450 | 0.497 | 0.947 | 4.1% |
| 200 | 0.259 | 2.110 | 0.255 | −0.005 | 0.000 | −0.004 | 0.384 | 0.490 | 0.874 | 5.2% |
| 300 | 0.244 | 1.717 | 0.240 | −0.003 | 0.000 | −0.003 | 0.285 | 0.448 | 0.734 | 7.5% |
| 400 | 0.232 | 1.438 | 0.229 | −0.002 | 0.000 | −0.003 | 0.223 | 0.409 | 0.633 | 9.9% |
| 500 | 0.224 | 1.240 | 0.221 | −0.002 | 0.000 | −0.002 | 0.183 | 0.379 | 0.562 | 12.3% |
| 600 | 0.219 | 1.096 | 0.216 | −0.002 | 0.000 | −0.002 | 0.154 | 0.356 | 0.510 | 14.7% |
| 750 | 0.215 | 0.941 | 0.213 | −0.002 | 0.000 | −0.002 | 0.125 | 0.331 | 0.456 | 18.2% |
| 900 | 0.213 | 0.832 | 0.211 | −0.002 | 0.000 | −0.001 | 0.105 | 0.314 | 0.419 | 21.8% |

At 300 K the principal values are 0.240, 0.244 and 1.72, and the terms between branches give 61% of the mean. From 300 to 600 K the mean goes as T to the power −0.52, where particles with a classical heat capacity would give −1. The value at 50 K hangs on few modes, and is the least sure.

With the heat capacity C, the mean conductivity gives the diffusivity κ/C, which sets how fast a change of temperature spreads, and the effusivity √(κC), which sets how much heat a surface takes up.

| T (K) | κ (W/(m K)) | C (MJ/(m³ K)) | Diffusivity (mm²/s) | Effusivity (W √s/(m² K)) |
| --- | --- | --- | --- | --- |
| 100 | 0.965 | 1.10 | 0.875 | 1030 |
| 300 | 0.734 | 1.58 | 0.465 | 1080 |
| 600 | 0.510 | 1.65 | 0.309 | 920 |

#### Which phonons carry it

| Frequency (THz) | Particle conductivity at 300 K (mW/(m K)) |
| --- | --- |
| 0.00 to 0.50 | 14.7 |
| 0.50 to 1.01 | 12.7 |
| 1.01 to 1.51 | 7.0 |
| 1.51 to 2.02 | 5.0 |
| 2.02 to 2.52 | 4.2 |
| 2.52 to 3.02 | 10.0 |
| 3.02 to 3.53 | 10.0 |
| 3.53 to 4.03 | 15.2 |
| 4.03 to 4.53 | 50.0 |
| 4.53 to 5.04 | 6.9 |
| 5.04 to 5.54 | 7.0 |
| 5.54 to 6.05 | 17.2 |
| 6.05 to 6.55 | 19.1 |
| 6.55 to 7.05 | 9.5 |
| 7.05 to 7.56 | 14.1 |
| 7.56 to 8.06 | 17.1 |
| 8.06 to 8.57 | 34.1 |
| 8.57 to 9.07 | 16.2 |
| 9.07 to 9.57 | 9.0 |
| 9.57 to 10.08 | 6.2 |

| Mean free path up to (nm) | Share of the particle conductivity |
| --- | --- |
| 0.12 | 0.3% |
| 0.24 | 2.0% |
| 0.48 | 7.1% |
| 0.96 | 22.5% |
| 1.9 | 69.5% |
| 3.9 | 87.6% |
| 7.7 | 96.0% |

Walls a distance L apart add a rate of about v/L to each mode. This is the mean conductivity with them, taking the terms between branches as unchanged, beside that of an isotopically pure crystal.

| T (K) | Large crystal | L = 10 nm | L = 30 nm | L = 100 nm | L = 1,000 nm | No isotopes |
| --- | --- | --- | --- | --- | --- | --- |
| 100 | 0.965 | 0.793 | 0.882 | 0.934 | 0.961 | 1.00 |
| 300 | 0.734 | 0.690 | 0.716 | 0.728 | 0.733 | 0.744 |
| 600 | 0.510 | 0.497 | 0.505 | 0.509 | 0.510 | 0.513 |

#### Convergence

At 300 K, as means over directions in W/(m K):

| Run | Wave vectors | Range of the constants (Å) | As particles | Between branches | Total |
| --- | --- | --- | --- | --- | --- |
| Main | 64 | 6.32 | 0.285 | 0.448 | 0.734 |
| Coarser mesh | 27 | 6.32 | 0.302 | 0.408 | 0.710 |
| Coarser mesh and shorter range | 27 | 5.16 | 0.308 | 0.413 | 0.720 |

The runs' differences give an error bar on the mean at 300 K. Where the finer mesh gives more, what a mesh misses is taken to go as its spacing.

| Source | Arithmetic | Change (W/(m K)) |
| --- | --- | --- |
| Mesh, carried on to an endless one | (0.734 − 0.710)/(∛(64/27) − 1) | 0.072 |
| Range of the constants | 0.720 − 0.710 | 0.010 |

The root of the sum of their squares is 0.073 W/(m K).

A finite mesh misses the longest sound waves, and relaxation times treat collisions that keep the crystal momentum as if they resisted the flow. Both tend to make the value too low, and leaving out four-phonon scattering and defects makes it too high.

### Ordering F3-88

The structure (60 atoms in the primitive cell) is at rest in the potential, and its harmonic constants come from a supercell of 300 atoms.

#### How anharmonic it is

Six supercells were drawn at each temperature from the harmonic phonons' own distribution of displacements, with zero-point motion and without modes under 0.3 THz. The measure is the rms of the force that the harmonic constants miss, over the rms of the whole force. Perturbation theory is taken here to be rough where that passes 0.4.

| T (K) | All atoms | Cl | K | Tl | V | Rb |
| --- | --- | --- | --- | --- | --- | --- |
| 100 | 0.187 | 0.186 | 0.339 | 0.363 | 0.174 | 0.312 |
| 300 | 0.328 | 0.319 | 0.625 | 0.584 | 0.252 | 0.492 |
| 600 | 0.543 | 0.520 | 0.799 | 0.796 | 0.329 | 0.706 |

#### Third-order force constants

Each atom of the primitive cell was moved by ±0.03 Å along each axis, together with each atom within 6.16 Å of it, in a supercell of 120 atoms. That took 91,152 supercells. From the force F on a third atom, Φ = −[F(+,+) − F(+,−) − F(−,+) + F(−,−)]/(4h²), where h is the step. The constants were kept for the 56,304 ordered sets of three atoms, the first in the primitive cell, that all lie within that range of one another. They should not depend on the order of the three, and averaging over the orders changed them by 1.95%. They should also sum to zero over any one atom, since moving the whole crystal costs nothing. The cut-off breaks that rule slightly, and restoring it changed them by 0.86%.

#### Widths

A mode decays into two others, or merges with one, at a rate given by the golden rule, and its width is that rate over 2π. The sum runs over a mesh of 64 wave vectors, of which 36 are distinct, with tetrahedra for the conservation of energy. Natural isotopes add a width that doesn't depend on temperature. Widths here are full widths in THz, and a lifetime is τ = 1/(2π × width). These are the optical modes at Γ. The rule fails for a mode that is wider than its frequency, and overstates the isotopes' width in a flat branch. No separate long-range electric term is added to the phonons, so the splitting of longitudinal from transverse optical modes is missing at Γ and rough near it.

| Mode | THz | Width at 100 K | 300 K | 600 K | From isotopes | Lifetime at 300 K (ps) |
| --- | --- | --- | --- | --- | --- | --- |
| 4 | 0.32 | 0.0997 | 0.3058 | overdamped | 0.0000 | 0.520 |
| 5 | 0.60 | 0.2076 | overdamped | overdamped | 0.0000 | overdamped |
| 6 | 0.67 | 0.0269 | 0.0830 | 0.1665 | 0.0001 | 1.92 |
| 7 | 0.67 | 0.0368 | 0.1137 | 0.2281 | 0.0001 | 1.40 |
| 8 | 0.73 | 0.0377 | 0.1165 | 0.2336 | 0.0001 | 1.37 |
| 9 | 0.79 | 0.0404 | 0.1252 | 0.2513 | 0.0000 | 1.27 |
| 10 | 0.89 | 0.0620 | 0.1916 | 0.3844 | 0.0001 | 0.830 |
| 11 | 0.95 | 0.0509 | 0.1583 | 0.3177 | 0.0001 | 1.01 |
| 12 | 0.97 | 0.0585 | 0.1803 | 0.3616 | 0.0001 | 0.882 |
| 13 | 1.04 | 0.0483 | 0.1498 | 0.3006 | 0.0001 | 1.06 |
| 14 | 1.07 | 0.0460 | 0.1448 | 0.2910 | 0.0001 | 1.10 |
| 15 | 1.08 | 0.0311 | 0.0984 | 0.1979 | 0.0001 | 1.62 |
| 16 | 1.13 | 0.0469 | 0.1458 | 0.2928 | 0.0001 | 1.09 |
| 17 | 1.14 | 0.0480 | 0.1517 | 0.3050 | 0.0002 | 1.05 |
| 18 | 1.16 | 0.0455 | 0.1432 | 0.2878 | 0.0001 | 1.11 |
| 19 | 1.28 | 0.0585 | 0.1855 | 0.3731 | 0.0004 | 0.856 |
| 20 | 1.30 | 0.0472 | 0.1499 | 0.3016 | 0.0005 | 1.06 |
| 21 | 1.31 | 0.0417 | 0.1323 | 0.2662 | 0.0005 | 1.20 |
| 22 | 1.37 | 0.0961 | 0.2984 | 0.5990 | 0.0003 | 0.533 |
| 23 | 1.43 | 0.0771 | 0.2416 | 0.4854 | 0.0007 | 0.657 |
| 24 | 1.47 | 0.0781 | 0.2438 | 0.4898 | 0.0005 | 0.651 |
| 25 | 1.51 | 0.0548 | 0.1729 | 0.3478 | 0.0003 | 0.919 |
| 26 | 1.52 | 0.0710 | 0.2255 | 0.4537 | 0.0005 | 0.704 |
| 27 | 1.56 | 0.0713 | 0.2250 | 0.4524 | 0.0005 | 0.706 |
| 28 | 1.63 | 0.0782 | 0.2447 | 0.4916 | 0.0007 | 0.649 |
| 29 | 1.66 | 0.0711 | 0.2214 | 0.4447 | 0.0002 | 0.718 |
| 30 | 1.70 | 0.0824 | 0.2552 | 0.5122 | 0.0002 | 0.623 |
| 31 | 1.76 | 0.0671 | 0.2085 | 0.4186 | 0.0002 | 0.763 |
| 32 | 1.82 | 0.0717 | 0.2244 | 0.4508 | 0.0004 | 0.708 |
| 33 | 1.87 | 0.0572 | 0.1789 | 0.3594 | 0.0004 | 0.888 |
| 34 | 1.91 | 0.1174 | 0.3608 | 0.7237 | 0.0006 | 0.440 |
| 35 | 1.91 | 0.0694 | 0.2168 | 0.4357 | 0.0007 | 0.732 |
| 36 | 1.92 | 0.1190 | 0.3653 | 0.7325 | 0.0006 | 0.435 |
| 37 | 1.97 | 0.0696 | 0.2147 | 0.4309 | 0.0007 | 0.739 |
| 38 | 2.00 | 0.0681 | 0.2132 | 0.4284 | 0.0003 | 0.745 |
| 39 | 2.01 | 0.0791 | 0.2459 | 0.4938 | 0.0008 | 0.645 |
| 40 | 2.04 | 0.0867 | 0.2696 | 0.5413 | 0.0008 | 0.589 |
| 41 | 2.09 | 0.0840 | 0.2628 | 0.5280 | 0.0011 | 0.603 |
| 42 | 2.11 | 0.0905 | 0.2797 | 0.5614 | 0.0007 | 0.568 |
| 43 | 2.15 | 0.1253 | 0.3841 | 0.7700 | 0.0004 | 0.414 |
| 44 | 2.16 | 0.0820 | 0.2541 | 0.5101 | 0.0009 | 0.624 |
| 45 | 2.16 | 0.0713 | 0.2226 | 0.4471 | 0.0009 | 0.712 |
| 46 | 2.19 | 0.0997 | 0.3087 | 0.6197 | 0.0009 | 0.514 |
| 47 | 2.24 | 0.0657 | 0.2036 | 0.4087 | 0.0005 | 0.780 |
| 48 | 2.26 | 0.0750 | 0.2323 | 0.4664 | 0.0009 | 0.682 |
| 49 | 2.27 | 0.0753 | 0.2324 | 0.4664 | 0.0006 | 0.683 |
| 50 | 2.30 | 0.0926 | 0.2860 | 0.5739 | 0.0007 | 0.555 |
| 51 | 2.32 | 0.0828 | 0.2604 | 0.5234 | 0.0010 | 0.609 |
| 52 | 2.36 | 0.1056 | 0.3302 | 0.6634 | 0.0011 | 0.480 |
| 53 | 2.41 | 0.1227 | 0.3824 | 0.7680 | 0.0013 | 0.415 |
| 54 | 2.50 | 0.1085 | 0.3331 | 0.6681 | 0.0008 | 0.477 |
| 55 | 2.53 | 0.1101 | 0.3389 | 0.6798 | 0.0008 | 0.469 |
| 56 | 2.57 | 0.1609 | 0.4872 | 0.9756 | 0.0014 | 0.326 |
| 57 | 2.57 | 0.1477 | 0.4477 | 0.8967 | 0.0013 | 0.354 |
| 58 | 2.67 | 0.1332 | 0.4056 | 0.8127 | 0.0005 | 0.392 |
| 59 | 2.73 | 0.0962 | 0.2958 | 0.5935 | 0.0022 | 0.534 |
| 60 | 2.75 | 0.1057 | 0.3230 | 0.6475 | 0.0026 | 0.489 |
| 61 | 2.79 | 0.1116 | 0.3420 | 0.6859 | 0.0022 | 0.462 |
| 62 | 2.86 | 0.1149 | 0.3509 | 0.7036 | 0.0036 | 0.449 |
| 63 | 2.91 | 0.1109 | 0.3366 | 0.6743 | 0.0030 | 0.469 |
| 64 | 2.92 | 0.1088 | 0.3314 | 0.6642 | 0.0041 | 0.474 |
| 65 | 3.02 | 0.1388 | 0.4219 | 0.8456 | 0.0053 | 0.372 |
| 66 | 3.13 | 0.1477 | 0.4470 | 0.8953 | 0.0052 | 0.352 |
| 67 | 3.16 | 0.1574 | 0.4682 | 0.9361 | 0.0036 | 0.337 |
| 68 | 3.43 | 0.1538 | 0.4585 | 0.9167 | 0.0028 | 0.345 |
| 69 | 3.49 | 0.0302 | 0.0924 | 0.1852 | 0.0009 | 1.71 |
| 70 | 3.49 | 0.0335 | 0.1015 | 0.2035 | 0.0010 | 1.55 |
| 71 | 3.57 | 0.0370 | 0.1136 | 0.2280 | 0.0011 | 1.39 |
| 72 | 3.58 | 0.0395 | 0.1212 | 0.2431 | 0.0007 | 1.31 |
| 73 | 3.64 | 0.1250 | 0.3707 | 0.7410 | 0.0030 | 0.426 |
| 74 | 3.67 | 0.0590 | 0.1801 | 0.3613 | 0.0012 | 0.878 |
| 75 | 3.67 | 0.0578 | 0.1765 | 0.3540 | 0.0012 | 0.896 |
| 76 | 3.72 | 0.1334 | 0.3938 | 0.7868 | 0.0017 | 0.402 |
| 77 | 3.73 | 0.1148 | 0.3389 | 0.6771 | 0.0013 | 0.468 |
| 78 | 3.85 | 0.1393 | 0.4079 | 0.8143 | 0.0000 | 0.390 |
| 79 | 3.88 | 0.1551 | 0.4522 | 0.9022 | 0.0008 | 0.351 |
| 80 | 3.94 | 0.1241 | 0.3643 | 0.7274 | 0.0004 | 0.436 |
| 81 | 3.98 | 0.1148 | 0.3403 | 0.6806 | 0.0005 | 0.467 |
| 82 | 4.00 | 0.0507 | 0.1573 | 0.3167 | 0.0019 | 1.000 |
| 83 | 4.00 | 0.0316 | 0.1069 | 0.2176 | 0.0025 | 1.46 |
| 84 | 4.05 | 0.0311 | 0.1044 | 0.2124 | 0.0013 | 1.51 |
| 85 | 4.07 | 0.0282 | 0.1002 | 0.2053 | 0.0020 | 1.56 |
| 86 | 4.12 | 0.0362 | 0.1155 | 0.2334 | 0.0014 | 1.36 |
| 87 | 4.14 | 0.0351 | 0.1091 | 0.2197 | 0.0018 | 1.43 |
| 88 | 4.54 | 0.0527 | 0.1526 | 0.3045 | 0.0062 | 1.00 |
| 89 | 4.54 | 0.0607 | 0.1751 | 0.3492 | 0.0060 | 0.879 |
| 90 | 4.60 | 0.0704 | 0.2027 | 0.4041 | 0.0130 | 0.738 |
| 91 | 4.62 | 0.0543 | 0.1586 | 0.3169 | 0.0089 | 0.950 |
| 92 | 4.64 | 0.0641 | 0.1838 | 0.3662 | 0.0083 | 0.829 |
| 93 | 4.66 | 0.0557 | 0.1607 | 0.3205 | 0.0102 | 0.931 |
| 94 | 4.67 | 0.0631 | 0.1809 | 0.3606 | 0.0083 | 0.841 |
| 95 | 4.68 | 0.0569 | 0.1638 | 0.3266 | 0.0091 | 0.921 |
| 96 | 4.69 | 0.0539 | 0.1556 | 0.3104 | 0.0100 | 0.961 |
| 97 | 4.71 | 0.0545 | 0.1569 | 0.3128 | 0.0084 | 0.963 |
| 98 | 4.76 | 0.0480 | 0.1397 | 0.2790 | 0.0118 | 1.05 |
| 99 | 4.78 | 0.0514 | 0.1496 | 0.2988 | 0.0089 | 1.00 |
| 100 | 4.79 | 0.0587 | 0.1677 | 0.3341 | 0.0141 | 0.875 |
| 101 | 4.80 | 0.0516 | 0.1492 | 0.2977 | 0.0107 | 0.996 |
| 102 | 4.88 | 0.0660 | 0.1894 | 0.3776 | 0.0105 | 0.796 |
| 103 | 4.88 | 0.0751 | 0.2147 | 0.4277 | 0.0115 | 0.704 |
| 104 | 4.91 | 0.0625 | 0.1811 | 0.3615 | 0.0107 | 0.830 |
| 105 | 4.91 | 0.0633 | 0.1838 | 0.3669 | 0.0093 | 0.824 |
| 106 | 4.95 | 0.0294 | 0.0843 | 0.1680 | 0.0041 | 1.80 |
| 107 | 4.99 | 0.0281 | 0.0805 | 0.1603 | 0.0022 | 1.93 |
| 108 | 5.18 | 0.0323 | 0.1035 | 0.2091 | 0.0140 | 1.36 |
| 109 | 5.21 | 0.0274 | 0.0931 | 0.1894 | 0.0222 | 1.38 |
| 110 | 5.21 | 0.0222 | 0.0652 | 0.1304 | 0.0004 | 2.42 |
| 111 | 5.28 | 0.0393 | 0.1285 | 0.2601 | 0.0089 | 1.16 |
| 112 | 5.29 | 0.0453 | 0.1452 | 0.2935 | 0.0070 | 1.05 |
| 113 | 5.36 | 0.0490 | 0.1530 | 0.3082 | 0.0145 | 0.950 |
| 114 | 5.40 | 0.0389 | 0.1262 | 0.2552 | 0.0206 | 1.08 |
| 115 | 5.96 | 0.0360 | 0.1108 | 0.2226 | 0.0060 | 1.36 |
| 116 | 5.96 | 0.0363 | 0.1118 | 0.2246 | 0.0059 | 1.35 |
| 117 | 6.00 | 0.0392 | 0.1200 | 0.2410 | 0.0054 | 1.27 |
| 118 | 6.00 | 0.0396 | 0.1209 | 0.2428 | 0.0055 | 1.26 |
| 119 | 6.04 | 0.0456 | 0.1380 | 0.2769 | 0.0033 | 1.13 |
| 120 | 6.04 | 0.0471 | 0.1417 | 0.2840 | 0.0035 | 1.10 |
| 121 | 6.13 | 0.0478 | 0.1429 | 0.2862 | 0.0026 | 1.09 |
| 122 | 6.13 | 0.0468 | 0.1394 | 0.2791 | 0.0024 | 1.12 |
| 123 | 6.18 | 0.0553 | 0.1654 | 0.3314 | 0.0034 | 0.943 |
| 124 | 6.18 | 0.0554 | 0.1649 | 0.3303 | 0.0036 | 0.945 |
| 125 | 6.26 | 0.0655 | 0.1906 | 0.3808 | 0.0076 | 0.803 |
| 126 | 6.27 | 0.0691 | 0.1999 | 0.3991 | 0.0076 | 0.767 |
| 127 | 6.59 | 0.0354 | 0.1013 | 0.2019 | 0.0013 | 1.55 |
| 128 | 6.67 | 0.0356 | 0.1019 | 0.2030 | 0.0277 | 1.23 |
| 129 | 6.73 | 0.0424 | 0.1213 | 0.2416 | 0.0132 | 1.18 |
| 130 | 6.87 | 0.0395 | 0.1158 | 0.2313 | 0.0099 | 1.27 |
| 131 | 6.87 | 0.0386 | 0.1139 | 0.2277 | 0.0088 | 1.30 |
| 132 | 7.10 | 0.0455 | 0.1329 | 0.2655 | 0.0096 | 1.12 |
| 133 | 7.10 | 0.0454 | 0.1335 | 0.2670 | 0.0098 | 1.11 |
| 134 | 7.14 | 0.0425 | 0.1262 | 0.2527 | 0.0089 | 1.18 |
| 135 | 7.15 | 0.0426 | 0.1278 | 0.2562 | 0.0090 | 1.16 |
| 136 | 7.42 | 0.0334 | 0.0949 | 0.1890 | 0.0032 | 1.62 |
| 137 | 7.42 | 0.0343 | 0.0974 | 0.1940 | 0.0019 | 1.60 |
| 138 | 7.50 | 0.0373 | 0.1057 | 0.2103 | 0.0016 | 1.48 |
| 139 | 7.50 | 0.0373 | 0.1054 | 0.2097 | 0.0027 | 1.47 |
| 140 | 7.53 | 0.0439 | 0.1233 | 0.2452 | 0.0016 | 1.27 |
| 141 | 7.53 | 0.0456 | 0.1272 | 0.2527 | 0.0028 | 1.22 |
| 142 | 7.59 | 0.0381 | 0.1090 | 0.2171 | 0.0052 | 1.39 |
| 143 | 7.64 | 0.0380 | 0.1097 | 0.2188 | 0.0051 | 1.39 |
| 144 | 7.65 | 0.0354 | 0.1011 | 0.2014 | 0.0034 | 1.52 |
| 145 | 7.66 | 0.0360 | 0.1054 | 0.2106 | 0.0028 | 1.47 |
| 146 | 7.68 | 0.0393 | 0.1138 | 0.2272 | 0.0058 | 1.33 |
| 147 | 7.68 | 0.0403 | 0.1171 | 0.2338 | 0.0056 | 1.30 |
| 148 | 7.85 | 0.0384 | 0.1061 | 0.2106 | 0.0142 | 1.32 |
| 149 | 7.90 | 0.0379 | 0.1052 | 0.2090 | 0.0206 | 1.26 |
| 150 | 8.01 | 0.0239 | 0.0685 | 0.1364 | 0.0056 | 2.15 |
| 151 | 8.05 | 0.0287 | 0.0825 | 0.1645 | 0.0011 | 1.90 |
| 152 | 8.07 | 0.0311 | 0.0897 | 0.1790 | 0.0009 | 1.76 |
| 153 | 8.34 | 0.0445 | 0.1226 | 0.2431 | 0.0046 | 1.25 |
| 154 | 8.57 | 0.0375 | 0.1039 | 0.2060 | 0.0046 | 1.47 |
| 155 | 8.58 | 0.0372 | 0.1028 | 0.2039 | 0.0046 | 1.48 |
| 156 | 8.60 | 0.0395 | 0.1094 | 0.2171 | 0.0039 | 1.40 |
| 157 | 8.60 | 0.0404 | 0.1113 | 0.2207 | 0.0041 | 1.38 |
| 158 | 8.65 | 0.0367 | 0.1003 | 0.1986 | 0.0021 | 1.56 |
| 159 | 8.65 | 0.0382 | 0.1035 | 0.2047 | 0.0021 | 1.51 |
| 160 | 8.72 | 0.0377 | 0.1024 | 0.2027 | 0.0054 | 1.48 |
| 161 | 8.72 | 0.0374 | 0.1011 | 0.2000 | 0.0051 | 1.50 |
| 162 | 8.78 | 0.0388 | 0.1044 | 0.2065 | 0.0040 | 1.47 |
| 163 | 8.78 | 0.0385 | 0.1036 | 0.2049 | 0.0038 | 1.48 |
| 164 | 8.85 | 0.0366 | 0.0970 | 0.1912 | 0.0060 | 1.55 |
| 165 | 8.85 | 0.0376 | 0.0994 | 0.1960 | 0.0060 | 1.51 |
| 166 | 9.11 | 0.0355 | 0.0930 | 0.1830 | 0.0050 | 1.62 |
| 167 | 9.11 | 0.0361 | 0.0939 | 0.1847 | 0.0045 | 1.62 |
| 168 | 9.22 | 0.0383 | 0.0983 | 0.1930 | 0.0132 | 1.43 |
| 169 | 9.22 | 0.0384 | 0.0984 | 0.1933 | 0.0131 | 1.43 |
| 170 | 9.27 | 0.0438 | 0.1098 | 0.2150 | 0.0187 | 1.24 |
| 171 | 9.28 | 0.0734 | 0.1789 | 0.3492 | 0.0150 | 0.821 |
| 172 | 9.29 | 0.0461 | 0.1159 | 0.2271 | 0.0184 | 1.18 |
| 173 | 9.29 | 0.0469 | 0.1190 | 0.2334 | 0.0209 | 1.14 |
| 174 | 9.34 | 0.0396 | 0.1010 | 0.1982 | 0.0102 | 1.43 |
| 175 | 9.35 | 0.0423 | 0.1068 | 0.2093 | 0.0111 | 1.35 |
| 176 | 9.66 | 0.0493 | 0.1207 | 0.2357 | 0.0047 | 1.27 |
| 177 | 9.67 | 0.0552 | 0.1349 | 0.2633 | 0.0048 | 1.14 |
| 178 | 9.69 | 0.0784 | 0.1892 | 0.3687 | 0.0056 | 0.817 |
| 179 | 9.71 | 0.0542 | 0.1319 | 0.2574 | 0.0049 | 1.16 |
| 180 | 9.72 | 0.0476 | 0.1172 | 0.2290 | 0.0053 | 1.30 |

Over the whole mesh at 300 K, with the branches numbered by frequency and the means weighted by heat capacity:

| Branch | Mean THz | Heat capacity (kJ/(m³ K)) | Mean speed (km/s) | Mean width (THz) | Particle conductivity (mW/(m K)) |
| --- | --- | --- | --- | --- | --- |
| 1 | 0.47 | 8.9 | 0.724 | 0.0866 | 7.6 |
| 2 | 0.55 | 9.2 | 0.605 | 0.0878 | 8.2 |
| 3 | 0.63 | 9.2 | 0.434 | 0.0951 | 5.1 |
| 4 | 0.67 | 9.3 | 0.230 | 0.1062 | 0.4 |
| 5 | 0.71 | 9.3 | 0.212 | 0.1143 | 0.4 |
| 6 | 0.77 | 9.3 | 0.394 | 0.1069 | 1.3 |
| 7 | 0.83 | 9.3 | 0.354 | 0.1235 | 0.9 |
| 8 | 0.88 | 9.3 | 0.417 | 0.1483 | 0.9 |
| 9 | 0.92 | 9.3 | 0.470 | 0.1583 | 1.1 |
| 10 | 0.96 | 9.3 | 0.421 | 0.1417 | 1.0 |
| 11 | 1.00 | 9.3 | 0.381 | 0.1418 | 1.0 |
| 12 | 1.03 | 9.3 | 0.318 | 0.1353 | 0.6 |
| 13 | 1.07 | 9.3 | 0.305 | 0.1266 | 0.7 |
| 14 | 1.10 | 9.3 | 0.278 | 0.1468 | 0.5 |
| 15 | 1.13 | 9.3 | 0.327 | 0.1575 | 0.6 |
| 16 | 1.17 | 9.3 | 0.342 | 0.1707 | 0.5 |
| 17 | 1.20 | 9.3 | 0.302 | 0.1555 | 0.4 |
| 18 | 1.24 | 9.3 | 0.260 | 0.1595 | 0.3 |
| 19 | 1.28 | 9.3 | 0.308 | 0.1797 | 0.4 |
| 20 | 1.31 | 9.3 | 0.274 | 0.1745 | 0.3 |
| 21 | 1.34 | 9.3 | 0.200 | 0.1847 | 0.2 |
| 22 | 1.38 | 9.3 | 0.343 | 0.2084 | 0.4 |
| 23 | 1.42 | 9.3 | 0.240 | 0.2276 | 0.2 |
| 24 | 1.45 | 9.3 | 0.379 | 0.2231 | 0.5 |
| 25 | 1.48 | 9.3 | 0.315 | 0.2318 | 0.3 |
| 26 | 1.52 | 9.3 | 0.273 | 0.2627 | 0.2 |
| 27 | 1.55 | 9.3 | 0.354 | 0.2618 | 0.4 |
| 28 | 1.59 | 9.3 | 0.352 | 0.2681 | 0.3 |
| 29 | 1.62 | 9.3 | 0.361 | 0.2484 | 0.4 |
| 30 | 1.66 | 9.3 | 0.328 | 0.2485 | 0.3 |
| 31 | 1.71 | 9.3 | 0.281 | 0.2916 | 0.2 |
| 32 | 1.75 | 9.3 | 0.291 | 0.2863 | 0.2 |
| 33 | 1.80 | 9.3 | 0.264 | 0.2545 | 0.2 |
| 34 | 1.84 | 9.3 | 0.310 | 0.2767 | 0.2 |
| 35 | 1.88 | 9.3 | 0.372 | 0.2615 | 0.9 |
| 36 | 1.91 | 9.3 | 0.356 | 0.2494 | 0.3 |
| 37 | 1.94 | 9.3 | 0.317 | 0.2244 | 0.4 |
| 38 | 1.98 | 9.3 | 0.375 | 0.2335 | 0.7 |
| 39 | 2.01 | 9.2 | 0.258 | 0.2376 | 0.2 |
| 40 | 2.04 | 9.2 | 0.246 | 0.2422 | 0.2 |
| 41 | 2.07 | 9.2 | 0.267 | 0.2742 | 0.2 |
| 42 | 2.09 | 9.2 | 0.318 | 0.2803 | 0.3 |
| 43 | 2.12 | 9.2 | 0.252 | 0.2710 | 0.2 |
| 44 | 2.16 | 9.2 | 0.267 | 0.2591 | 0.2 |
| 45 | 2.19 | 9.2 | 0.243 | 0.2651 | 0.2 |
| 46 | 2.21 | 9.2 | 0.305 | 0.2677 | 0.4 |
| 47 | 2.24 | 9.2 | 0.331 | 0.2790 | 0.3 |
| 48 | 2.28 | 9.2 | 0.246 | 0.2850 | 0.2 |
| 49 | 2.31 | 9.2 | 0.258 | 0.2955 | 0.2 |
| 50 | 2.35 | 9.2 | 0.329 | 0.3048 | 0.3 |
| 51 | 2.38 | 9.2 | 0.506 | 0.3151 | 0.6 |
| 52 | 2.42 | 9.2 | 0.420 | 0.3162 | 0.4 |
| 53 | 2.46 | 9.2 | 0.424 | 0.3194 | 0.4 |
| 54 | 2.51 | 9.2 | 0.536 | 0.3434 | 0.7 |
| 55 | 2.55 | 9.2 | 0.628 | 0.3474 | 1.0 |
| 56 | 2.62 | 9.2 | 0.337 | 0.3745 | 0.3 |
| 57 | 2.68 | 9.2 | 0.373 | 0.3593 | 0.3 |
| 58 | 2.74 | 9.2 | 0.354 | 0.3477 | 0.4 |
| 59 | 2.78 | 9.2 | 0.635 | 0.3236 | 1.4 |
| 60 | 2.81 | 9.2 | 0.527 | 0.3235 | 0.8 |
| 61 | 2.84 | 9.2 | 0.473 | 0.3135 | 0.6 |
| 62 | 2.88 | 9.2 | 0.474 | 0.3169 | 0.6 |
| 63 | 2.91 | 9.2 | 0.616 | 0.3453 | 0.7 |
| 64 | 2.95 | 9.2 | 0.891 | 0.3067 | 2.4 |
| 65 | 3.02 | 9.1 | 0.607 | 0.3391 | 0.9 |
| 66 | 3.09 | 9.1 | 0.526 | 0.3726 | 0.5 |
| 67 | 3.15 | 9.1 | 0.421 | 0.4001 | 0.4 |
| 68 | 3.21 | 9.1 | 0.389 | 0.4329 | 0.3 |
| 69 | 3.27 | 9.1 | 0.866 | 0.3152 | 5.8 |
| 70 | 3.31 | 9.1 | 0.969 | 0.2817 | 5.6 |
| 71 | 3.35 | 9.1 | 0.768 | 0.3339 | 1.7 |
| 72 | 3.40 | 9.1 | 1.235 | 0.2722 | 4.2 |
| 73 | 3.43 | 9.1 | 1.093 | 0.2966 | 3.4 |
| 74 | 3.48 | 9.1 | 1.117 | 0.3077 | 3.4 |
| 75 | 3.52 | 9.1 | 1.047 | 0.2892 | 2.9 |
| 76 | 3.55 | 9.1 | 0.832 | 0.3213 | 1.7 |
| 77 | 3.61 | 9.1 | 1.201 | 0.3072 | 3.7 |
| 78 | 3.65 | 9.1 | 1.086 | 0.3170 | 3.2 |
| 79 | 4.09 | 9.0 | 1.304 | 0.1710 | 16.9 |
| 80 | 4.15 | 9.0 | 1.217 | 0.1225 | 12.2 |
| 81 | 4.19 | 9.0 | 1.239 | 0.1250 | 10.6 |
| 82 | 4.23 | 9.0 | 0.747 | 0.1812 | 2.4 |
| 83 | 4.25 | 9.0 | 0.705 | 0.1710 | 2.0 |
| 84 | 4.27 | 9.0 | 0.715 | 0.1754 | 2.0 |
| 85 | 4.30 | 9.0 | 0.762 | 0.1878 | 2.2 |
| 86 | 4.35 | 9.0 | 0.733 | 0.1906 | 1.8 |
| 87 | 4.37 | 9.0 | 0.737 | 0.1994 | 1.7 |
| 88 | 4.51 | 8.9 | 0.230 | 0.1827 | 0.2 |
| 89 | 4.53 | 8.9 | 0.143 | 0.1746 | 0.1 |
| 90 | 4.55 | 8.9 | 0.212 | 0.1644 | 0.3 |
| 91 | 4.58 | 8.9 | 0.206 | 0.1608 | 0.2 |
| 92 | 4.60 | 8.9 | 0.196 | 0.1589 | 0.2 |
| 93 | 4.62 | 8.9 | 0.173 | 0.1576 | 0.1 |
| 94 | 4.64 | 8.9 | 0.195 | 0.1575 | 0.2 |
| 95 | 4.66 | 8.9 | 0.219 | 0.1585 | 0.2 |
| 96 | 4.69 | 8.9 | 0.249 | 0.1642 | 0.3 |
| 97 | 4.71 | 8.9 | 0.206 | 0.1755 | 0.2 |
| 98 | 4.73 | 8.9 | 0.221 | 0.1715 | 0.2 |
| 99 | 4.75 | 8.9 | 0.217 | 0.1849 | 0.2 |
| 100 | 4.77 | 8.9 | 0.259 | 0.1839 | 0.2 |
| 101 | 4.79 | 8.9 | 0.251 | 0.1900 | 0.2 |
| 102 | 4.81 | 8.9 | 0.213 | 0.1883 | 0.1 |
| 103 | 4.83 | 8.9 | 0.259 | 0.1858 | 0.2 |
| 104 | 4.86 | 8.9 | 0.212 | 0.1972 | 0.2 |
| 105 | 4.88 | 8.9 | 0.270 | 0.1910 | 0.4 |
| 106 | 4.92 | 8.9 | 0.338 | 0.1553 | 0.7 |
| 107 | 4.95 | 8.9 | 0.348 | 0.1553 | 0.8 |
| 108 | 5.01 | 8.8 | 0.575 | 0.1263 | 3.0 |
| 109 | 5.28 | 8.8 | 0.446 | 0.1244 | 1.1 |
| 110 | 5.30 | 8.8 | 0.416 | 0.1119 | 1.2 |
| 111 | 5.37 | 8.8 | 0.457 | 0.1364 | 1.1 |
| 112 | 5.38 | 8.8 | 0.473 | 0.1408 | 1.2 |
| 113 | 5.44 | 8.8 | 0.460 | 0.1680 | 0.9 |
| 114 | 5.48 | 8.8 | 0.485 | 0.1465 | 1.1 |
| 115 | 5.73 | 8.7 | 0.804 | 0.1262 | 3.3 |
| 116 | 5.75 | 8.7 | 0.837 | 0.1233 | 3.7 |
| 117 | 5.80 | 8.7 | 0.788 | 0.1444 | 2.8 |
| 118 | 5.84 | 8.7 | 0.802 | 0.1450 | 3.1 |
| 119 | 5.89 | 8.7 | 0.833 | 0.1484 | 2.9 |
| 120 | 5.91 | 8.7 | 0.858 | 0.1495 | 3.1 |
| 121 | 6.28 | 8.6 | 0.994 | 0.1334 | 4.2 |
| 122 | 6.31 | 8.6 | 0.993 | 0.1367 | 4.0 |
| 123 | 6.35 | 8.6 | 0.917 | 0.1450 | 3.7 |
| 124 | 6.39 | 8.6 | 0.979 | 0.1469 | 3.9 |
| 125 | 6.45 | 8.5 | 0.921 | 0.1601 | 3.2 |
| 126 | 6.48 | 8.5 | 0.903 | 0.1580 | 3.3 |
| 127 | 6.66 | 8.5 | 0.474 | 0.1180 | 1.3 |
| 128 | 6.70 | 8.5 | 0.310 | 0.1277 | 0.7 |
| 129 | 6.74 | 8.5 | 0.259 | 0.1395 | 0.5 |
| 130 | 6.79 | 8.5 | 0.218 | 0.1307 | 0.3 |
| 131 | 6.82 | 8.5 | 0.333 | 0.1390 | 0.6 |
| 132 | 6.85 | 8.4 | 0.443 | 0.1388 | 1.0 |
| 133 | 6.97 | 8.4 | 0.674 | 0.1281 | 2.1 |
| 134 | 7.06 | 8.4 | 0.815 | 0.1284 | 3.4 |
| 135 | 7.13 | 8.4 | 0.916 | 0.1304 | 4.1 |
| 136 | 7.18 | 8.4 | 0.915 | 0.1107 | 4.2 |
| 137 | 7.22 | 8.4 | 0.862 | 0.1217 | 3.5 |
| 138 | 7.29 | 8.3 | 0.955 | 0.1333 | 3.9 |
| 139 | 7.61 | 8.3 | 0.652 | 0.1058 | 2.3 |
| 140 | 7.67 | 8.2 | 0.598 | 0.1171 | 1.9 |
| 141 | 7.70 | 8.2 | 0.744 | 0.1190 | 2.7 |
| 142 | 7.73 | 8.2 | 0.590 | 0.1207 | 1.9 |
| 143 | 7.76 | 8.2 | 0.596 | 0.1212 | 1.8 |
| 144 | 7.78 | 8.2 | 0.551 | 0.1232 | 1.7 |
| 145 | 7.81 | 8.2 | 0.662 | 0.1203 | 2.4 |
| 146 | 7.83 | 8.2 | 0.455 | 0.1201 | 1.3 |
| 147 | 7.84 | 8.2 | 0.556 | 0.1230 | 1.8 |
| 148 | 7.93 | 8.2 | 0.411 | 0.1216 | 1.0 |
| 149 | 7.96 | 8.2 | 0.318 | 0.1250 | 0.7 |
| 150 | 8.01 | 8.2 | 0.294 | 0.1123 | 0.7 |
| 151 | 8.12 | 8.1 | 0.849 | 0.0906 | 5.2 |
| 152 | 8.15 | 8.1 | 0.842 | 0.0932 | 4.6 |
| 153 | 8.22 | 8.1 | 0.885 | 0.1116 | 4.0 |
| 154 | 8.33 | 8.1 | 0.738 | 0.1155 | 3.0 |
| 155 | 8.35 | 8.1 | 0.860 | 0.1151 | 3.8 |
| 156 | 8.38 | 8.0 | 0.832 | 0.1150 | 3.6 |
| 157 | 8.47 | 8.0 | 0.894 | 0.1067 | 4.6 |
| 158 | 8.52 | 8.0 | 0.924 | 0.1084 | 4.6 |
| 159 | 8.54 | 8.0 | 1.024 | 0.1089 | 5.4 |
| 160 | 8.69 | 8.0 | 0.744 | 0.0911 | 3.8 |
| 161 | 8.74 | 7.9 | 0.821 | 0.0933 | 4.5 |
| 162 | 8.83 | 7.9 | 0.667 | 0.1029 | 3.2 |
| 163 | 8.92 | 7.9 | 0.696 | 0.1121 | 2.4 |
| 164 | 8.96 | 7.9 | 0.693 | 0.1131 | 2.4 |
| 165 | 8.99 | 7.9 | 0.701 | 0.1136 | 2.4 |
| 166 | 9.12 | 7.8 | 0.581 | 0.1173 | 1.6 |
| 167 | 9.17 | 7.8 | 0.504 | 0.1215 | 1.2 |
| 168 | 9.20 | 7.8 | 0.426 | 0.1271 | 0.9 |
| 169 | 9.23 | 7.8 | 0.344 | 0.1383 | 0.6 |
| 170 | 9.27 | 7.8 | 0.289 | 0.1483 | 0.4 |
| 171 | 9.30 | 7.8 | 0.354 | 0.1547 | 0.6 |
| 172 | 9.32 | 7.8 | 0.462 | 0.1459 | 1.0 |
| 173 | 9.36 | 7.8 | 0.545 | 0.1376 | 1.3 |
| 174 | 9.40 | 7.8 | 0.529 | 0.1422 | 1.2 |
| 175 | 9.44 | 7.7 | 0.429 | 0.1446 | 0.7 |
| 176 | 9.49 | 7.7 | 0.511 | 0.1488 | 1.2 |
| 177 | 9.53 | 7.7 | 0.455 | 0.1604 | 0.7 |
| 178 | 9.67 | 7.7 | 0.691 | 0.1616 | 1.9 |
| 179 | 9.79 | 7.6 | 0.642 | 0.1376 | 1.8 |
| 180 | 9.86 | 7.6 | 0.801 | 0.1417 | 2.4 |

The heat capacity comes to 1.58 MJ/(m³ K), and the last column to 0.319 W/(m K). The mean mode moves at 0.53 km/s and has a width of 0.19 THz, against a mean spacing between branches of 10.06/180 = 0.056 THz. Weighted by the particle conductivity, the median speed is 1.31 km/s, the median lifetime 1.3 ps and the median mean free path 1.6 nm.

#### The conductivity

Conductivities are in W/(m K). x, y and z are the Cartesian axes in which the conventional cell's unit vectors are a = (1.000, 0.000, 0.000), b = (0.000, 1.000, −0.003), c = (−0.451, −0.431, 0.781).

| T (K) | xx | yy | zz | yz | xz | xy | Mean as particles | Mean between branches | Mean in total | Width ÷ frequency, capped at 100%, mean by heat capacity |
| --- | --- | --- | --- | --- | --- | --- | --- | --- | --- | --- |
| 50 | 0.261 | 1.889 | 0.309 | −0.003 | −0.020 | −0.014 | 0.527 | 0.293 | 0.820 | 1.8% |
| 100 | 0.249 | 2.571 | 0.273 | 0.005 | −0.009 | −0.008 | 0.560 | 0.471 | 1.031 | 3.0% |
| 150 | 0.254 | 2.481 | 0.272 | 0.009 | −0.006 | −0.006 | 0.500 | 0.502 | 1.002 | 4.0% |
| 200 | 0.251 | 2.236 | 0.265 | 0.010 | −0.004 | −0.005 | 0.428 | 0.489 | 0.917 | 5.0% |
| 300 | 0.239 | 1.798 | 0.249 | 0.009 | −0.003 | −0.004 | 0.319 | 0.443 | 0.762 | 7.3% |
| 400 | 0.229 | 1.495 | 0.237 | 0.007 | −0.002 | −0.003 | 0.250 | 0.404 | 0.653 | 9.5% |
| 500 | 0.222 | 1.284 | 0.229 | 0.006 | −0.001 | −0.002 | 0.204 | 0.374 | 0.578 | 11.8% |
| 600 | 0.218 | 1.132 | 0.223 | 0.005 | −0.001 | −0.002 | 0.172 | 0.352 | 0.524 | 14.0% |
| 750 | 0.215 | 0.969 | 0.219 | 0.003 | −0.001 | −0.002 | 0.139 | 0.328 | 0.468 | 17.4% |
| 900 | 0.214 | 0.856 | 0.217 | 0.002 | −0.001 | −0.002 | 0.117 | 0.312 | 0.429 | 20.8% |

At 300 K the principal values are 0.238, 0.250 and 1.80, and the terms between branches give 58% of the mean. From 300 to 600 K the mean goes as T to the power −0.54, where particles with a classical heat capacity would give −1. The value at 50 K hangs on few modes, and is the least sure.

With the heat capacity C, the mean conductivity gives the diffusivity κ/C, which sets how fast a change of temperature spreads, and the effusivity √(κC), which sets how much heat a surface takes up.

| T (K) | κ (W/(m K)) | C (MJ/(m³ K)) | Diffusivity (mm²/s) | Effusivity (W √s/(m² K)) |
| --- | --- | --- | --- | --- |
| 100 | 1.03 | 1.10 | 0.935 | 1070 |
| 300 | 0.762 | 1.58 | 0.483 | 1100 |
| 600 | 0.524 | 1.65 | 0.317 | 930 |

#### Which phonons carry it

| Frequency (THz) | Particle conductivity at 300 K (mW/(m K)) |
| --- | --- |
| 0.00 to 0.50 | 14.1 |
| 0.50 to 1.01 | 13.7 |
| 1.01 to 1.51 | 6.1 |
| 1.51 to 2.02 | 4.8 |
| 2.02 to 2.52 | 4.6 |
| 2.52 to 3.02 | 9.4 |
| 3.02 to 3.53 | 21.2 |
| 3.53 to 4.03 | 21.4 |
| 4.03 to 4.54 | 46.5 |
| 4.54 to 5.04 | 7.7 |
| 5.04 to 5.54 | 6.4 |
| 5.54 to 6.05 | 18.9 |
| 6.05 to 6.55 | 21.0 |
| 6.55 to 7.06 | 11.3 |
| 7.06 to 7.56 | 17.1 |
| 7.56 to 8.06 | 19.5 |
| 8.06 to 8.57 | 38.7 |
| 8.57 to 9.07 | 18.1 |
| 9.07 to 9.58 | 11.6 |
| 9.58 to 10.08 | 6.2 |

| Mean free path up to (nm) | Share of the particle conductivity |
| --- | --- |
| 0.12 | 0.2% |
| 0.24 | 1.6% |
| 0.48 | 7.1% |
| 0.96 | 20.4% |
| 1.9 | 66.4% |
| 3.9 | 87.2% |
| 7.7 | 97.9% |

Walls a distance L apart add a rate of about v/L to each mode. This is the mean conductivity with them, taking the terms between branches as unchanged, beside that of an isotopically pure crystal.

| T (K) | Large crystal | L = 10 nm | L = 30 nm | L = 100 nm | L = 1,000 nm | No isotopes |
| --- | --- | --- | --- | --- | --- | --- |
| 100 | 1.03 | 0.837 | 0.936 | 0.995 | 1.03 | 1.07 |
| 300 | 0.762 | 0.711 | 0.742 | 0.755 | 0.761 | 0.774 |
| 600 | 0.524 | 0.509 | 0.518 | 0.522 | 0.524 | 0.528 |

#### Convergence

At 300 K, as means over directions in W/(m K):

| Run | Wave vectors | Range of the constants (Å) | As particles | Between branches | Total |
| --- | --- | --- | --- | --- | --- |
| Main | 64 | 6.16 | 0.319 | 0.443 | 0.762 |
| Coarser mesh | 27 | 6.16 | 0.333 | 0.399 | 0.732 |
| Coarser mesh and shorter range | 27 | 5.05 | 0.341 | 0.404 | 0.745 |

The runs' differences give an error bar on the mean at 300 K. Where the finer mesh gives more, what a mesh misses is taken to go as its spacing.

| Source | Arithmetic | Change (W/(m K)) |
| --- | --- | --- |
| Mesh, carried on to an endless one | (0.762 − 0.732)/(∛(64/27) − 1) | 0.090 |
| Range of the constants | 0.745 − 0.732 | 0.013 |

The root of the sum of their squares is 0.091 W/(m K).

A finite mesh misses the longest sound waves, and relaxation times treat collisions that keep the crystal momentum as if they resisted the flow. Both tend to make the value too low, and leaving out four-phonon scattering and defects makes it too high.

### The polymorph's values

| T (K) | Mean over directions (W/(m K)) | Share from coherence between branches | Spread among orderings |
| --- | --- | --- | --- |
| 100 | 0.944 | 48% | 0.049 |
| 200 | 0.860 | 56% | 0.034 |
| 300 | 0.723 | 61% | 0.023 |
| 600 | 0.505 | 70% | 0.011 |
| 900 | 0.416 | 75% | 0.0077 |

At 300 K the mean is 0.72 ± 0.07 W/(m K). That bar is the mean's alone, and covers the mesh and the range of the third-order constants, but those constants weren't tested against DFT for ordering F3-1213, ordering F3-448 or ordering F3-88. It doesn't cover the harmonic supercell's size, four-phonon scattering, the shift of frequencies with temperature or defects, which may matter more.

At 300 K ordering F3-1213 conducts 0.232, 1.64 and 0.506 W/(m K) along its conventional axes a, b and c. Half of its particle part comes from mean free paths under 1.5 nm, and grains of 30 nm would bring the average over the orderings down to 0.706 W/(m K).

The error bar is the weighted mean of the orderings' own, which are 0.064 for ordering F3-1213, 0.073 for ordering F3-448 and 0.091 for ordering F3-88. In ordering F3-1213 the modes' widths at 300 K average 8% of their frequencies, counting none as over 100%, and modes wider than their frequency hold 0.0% of the heat capacity. The theory takes the widths to be small, so the value is far rougher than its bar. The potential has no spins, so magnetic order, its heat capacity and its coupling to the lattice are left out. In ordering F3-1213 55% of the rms force at 600 K isn't harmonic, so its values at that temperature and above are rough. For K in ordering F3-1213 40% of the rms force isn't harmonic at 100 K, so that element's motion is rough from there. In ordering F3-448 52% of the rms force at 600 K isn't harmonic, so its values at that temperature and above are rough. For K in ordering F3-448 68% of the rms force isn't harmonic at 300 K, so that element's motion is rough from there. In ordering F3-88 54% of the rms force at 600 K isn't harmonic, so its values at that temperature and above are rough. For K in ordering F3-88 63% of the rms force isn't harmonic at 300 K, so that element's motion is rough from there. No separate long-range electric term is added to the phonons, so the splitting of longitudinal from transverse optical modes is missing at Γ and rough near it. The values are for a perfect crystal, and assume that the phase survives at each temperature.



Further known sources of error: the mesh of k-points or wave vectors.

## Inelastic neutron scattering of polymorph F3

The phonons here are calculated in the learned interatomic potential that was used for the structure search.

A neutron that creates a phonon loses that phonon's energy, so the scattering at each momentum transfer Q maps the spectrum. For one mode of angular frequency ω and eigenvector e, the strength is |Σ b·exp(−Q·U·Q/2)·(Q·e)/√m|²·(n + 1)·ħ/(2ω). Σ runs over the primitive cell's N atoms, b is the natural element's coherent scattering length in pymatgen's table, U the atom's mean square displacement, m its mass and n the mode's occupation. The dynamical matrix is taken at Q with the atoms' positions in its phases, so e already holds the phase factor through which the atoms interfere. S(Q, E) is the sum of the strengths in an energy bin, averaged over the directions of Q, and divided by N and by the bin's width. Modes under 0.1 THz are left out.

Polymorph F3 is an ensemble of orderings. This covers ordering F3-1213 (P1, 60 atoms), ordering F3-448 (P1, 60 atoms) and ordering F3-88 (P1, 60 atoms), which stand for 46%, 37% and 17% of its weight at 300 K, each for itself and for any uncalculated orderings that are assigned to it.

### Ordering F3-1213

The phonons are the learned potential's, from a supercell of 300 atoms. In each of 40 shells of Q, 0.25 1/Å thick, 100 vectors were drawn at random. The table gives S(Q, E) in thousandths of fm² per meV and atom, averaged over ranges of Q in 1/Å. Empty rows are skipped. Below the optical modes the scattering comes from few of the vectors, and is the least sure. Warming fills the low modes, but its thermal factor also weakens every one-phonon line, so the warm spectrum can lie under the cold one at high energies.

| Energy (meV) | 20 K, Q 0 to 2 | 20 K, Q 2 to 4 | 20 K, Q 4 to 6 | 20 K, Q 6 to 8 | 20 K, Q 8 to 10 | 300 K, Q 2 to 10 |
| --- | --- | --- | --- | --- | --- | --- |
| 0.0 to 1.1 | 1.0 | 28.6 | 61.9 | 86.8 | 209.7 | 356.9 |
| 1.1 to 2.2 | 2.7 | 96.6 | 180.3 | 359.8 | 589.2 | 981.1 |
| 2.2 to 3.2 | 13.5 | 158.8 | 420.9 | 719.8 | 1014.1 | 1166.4 |
| 3.2 to 4.3 | 11.6 | 156.7 | 372.8 | 713.3 | 961.0 | 990.9 |
| 4.3 to 5.4 | 15.6 | 148.8 | 411.4 | 630.0 | 941.3 | 910.3 |
| 5.4 to 6.5 | 15.6 | 138.6 | 374.7 | 596.3 | 880.9 | 741.3 |
| 6.5 to 7.6 | 15.8 | 120.6 | 309.3 | 513.8 | 770.0 | 570.8 |
| 7.6 to 8.7 | 15.0 | 110.7 | 303.9 | 483.2 | 779.8 | 502.6 |
| 8.7 to 9.7 | 16.1 | 108.2 | 288.4 | 467.3 | 710.9 | 435.9 |
| 9.7 to 10.8 | 12.8 | 83.1 | 219.8 | 349.2 | 547.1 | 302.2 |
| 10.8 to 11.9 | 11.8 | 77.4 | 197.0 | 345.2 | 486.9 | 256.3 |
| 11.9 to 13.0 | 9.0 | 68.2 | 168.3 | 299.1 | 420.5 | 207.3 |
| 13.0 to 14.1 | 9.5 | 72.1 | 167.9 | 285.4 | 409.7 | 194.5 |
| 14.1 to 15.1 | 8.5 | 64.7 | 154.2 | 288.0 | 397.6 | 177.7 |
| 15.1 to 16.2 | 3.7 | 26.1 | 67.6 | 140.7 | 179.2 | 77.8 |
| 16.2 to 17.3 | 5.0 | 25.6 | 68.2 | 147.4 | 192.4 | 79.1 |
| 17.3 to 18.4 | 7.1 | 43.1 | 111.9 | 202.4 | 291.3 | 113.8 |
| 18.4 to 19.5 | 19.6 | 111.6 | 270.6 | 504.2 | 680.2 | 260.8 |
| 19.5 to 20.6 | 19.3 | 97.4 | 247.2 | 456.1 | 634.5 | 234.1 |
| 20.6 to 21.6 | 2.4 | 13.3 | 38.9 | 76.9 | 90.0 | 38.0 |
| 21.6 to 22.7 | 5.6 | 51.6 | 127.1 | 250.1 | 323.8 | 119.9 |
| 22.7 to 23.8 | 4.6 | 33.1 | 83.0 | 134.3 | 208.2 | 72.3 |
| 23.8 to 24.9 | 4.3 | 28.7 | 77.4 | 120.0 | 165.3 | 62.4 |
| 24.9 to 26.0 | 4.1 | 23.6 | 58.9 | 95.2 | 132.9 | 48.7 |
| 26.0 to 27.0 | 3.6 | 26.0 | 68.2 | 115.7 | 154.2 | 57.1 |
| 27.0 to 28.1 | 6.0 | 45.8 | 105.5 | 177.4 | 303.0 | 92.3 |
| 28.1 to 29.2 | 5.1 | 39.6 | 90.5 | 188.4 | 233.4 | 83.8 |
| 29.2 to 30.3 | 3.8 | 22.0 | 49.7 | 99.2 | 135.0 | 44.9 |
| 30.3 to 31.4 | 2.9 | 11.6 | 33.5 | 46.3 | 69.4 | 24.2 |
| 31.4 to 32.5 | 5.6 | 31.9 | 84.6 | 149.4 | 230.5 | 69.1 |
| 32.5 to 33.5 | 4.3 | 27.7 | 67.7 | 119.8 | 183.3 | 56.4 |
| 33.5 to 34.6 | 2.0 | 13.5 | 38.7 | 68.6 | 94.8 | 30.2 |
| 34.6 to 35.7 | 1.8 | 12.8 | 38.0 | 59.4 | 93.4 | 27.9 |
| 35.7 to 36.8 | 1.7 | 12.3 | 31.7 | 49.6 | 82.7 | 24.2 |
| 36.8 to 37.9 | 1.3 | 11.2 | 28.9 | 49.4 | 72.4 | 22.3 |
| 37.9 to 38.9 | 3.4 | 22.1 | 54.4 | 97.8 | 144.7 | 43.0 |
| 38.9 to 40.0 | 2.0 | 13.0 | 33.9 | 58.6 | 94.0 | 26.3 |
| 40.0 to 41.1 | 0.9 | 5.8 | 14.8 | 26.2 | 38.2 | 11.3 |
| 41.1 to 42.2 | 0.2 | 1.1 | 3.3 | 4.6 | 7.4 | 2.2 |

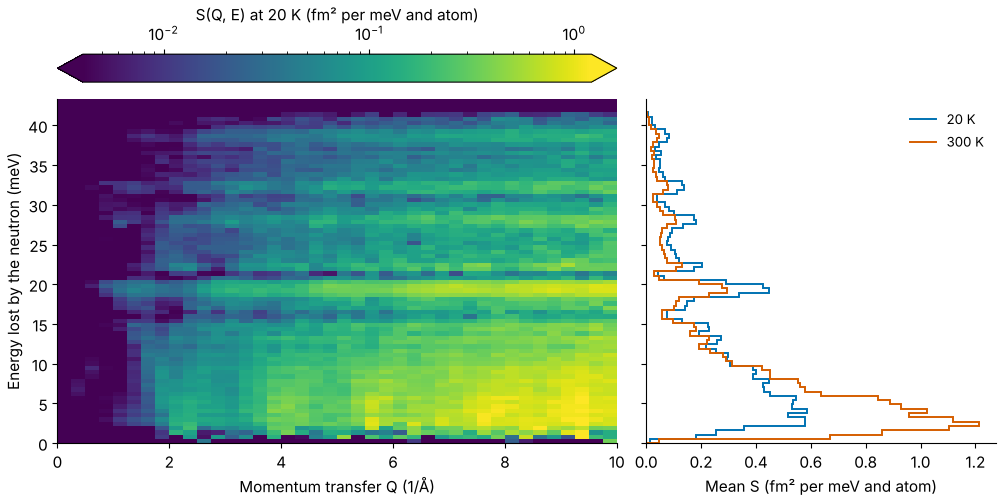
The coherent one-phonon scattering by a powder of ordering F3-1213 at 20 K (left, on a logarithmic scale), and its mean over Q from 2 to 10 1/Å at two temperatures (right). The speckle comes from sampling 100 vectors in each shell of Q.

These are the peaks of the mean spectrum at 20 K. A peak is a bin, 0.54 meV wide, that stands over three combined standard errors above the dip between it and any higher one. The search starts after the first bin that lies wholly above 0.1 THz, and at most the ten highest are listed.

| Energy (meV) | THz | S (fm² per meV and atom) | Standard error of S over ten batches of directions |
| --- | --- | --- | --- |
| 3.0 | 0.72 | 0.5793 | ±0.0125 |
| 4.1 | 0.98 | 0.5861 | ±0.0150 |
| 13.3 | 3.20 | 0.2741 | ±0.0061 |
| 14.3 | 3.47 | 0.2288 | ±0.0060 |
| 19.2 | 4.64 | 0.4464 | ±0.0100 |
| 22.4 | 5.43 | 0.2015 | ±0.0095 |
| 27.9 | 6.74 | 0.1814 | ±0.0057 |
| 32.2 | 7.78 | 0.1370 | ±0.0026 |
| 36.5 | 8.83 | 0.0525 | ±0.0022 |
| 38.7 | 9.35 | 0.0836 | ±0.0017 |

### Ordering F3-448

The phonons are the learned potential's, from a supercell of 300 atoms. In each of 40 shells of Q, 0.25 1/Å thick, 100 vectors were drawn at random. The table gives S(Q, E) in thousandths of fm² per meV and atom, averaged over ranges of Q in 1/Å. Empty rows are skipped. Below the optical modes the scattering comes from few of the vectors, and is the least sure. Warming fills the low modes, but its thermal factor also weakens every one-phonon line, so the warm spectrum can lie under the cold one at high energies.

| Energy (meV) | 20 K, Q 0 to 2 | 20 K, Q 2 to 4 | 20 K, Q 4 to 6 | 20 K, Q 6 to 8 | 20 K, Q 8 to 10 | 300 K, Q 2 to 10 |
| --- | --- | --- | --- | --- | --- | --- |
| 0.0 to 1.1 | 1.4 | 59.4 | 84.7 | 107.6 | 329.1 | 560.2 |
| 1.1 to 2.2 | 3.7 | 91.3 | 184.5 | 389.8 | 661.2 | 1023.9 |
| 2.2 to 3.2 | 11.4 | 146.4 | 412.4 | 631.7 | 915.5 | 1088.6 |
| 3.2 to 4.3 | 11.7 | 159.6 | 374.6 | 678.8 | 959.9 | 989.5 |
| 4.3 to 5.4 | 15.2 | 147.8 | 387.5 | 646.6 | 943.8 | 891.5 |
| 5.4 to 6.5 | 16.1 | 139.4 | 385.9 | 627.9 | 935.8 | 756.0 |
| 6.5 to 7.6 | 14.7 | 118.1 | 305.8 | 509.1 | 767.8 | 567.8 |
| 7.6 to 8.7 | 15.0 | 114.6 | 309.0 | 467.1 | 773.1 | 499.0 |
| 8.7 to 9.7 | 17.6 | 112.0 | 296.2 | 488.7 | 733.3 | 447.4 |
| 9.7 to 10.8 | 13.1 | 82.5 | 222.5 | 354.6 | 519.6 | 300.4 |
| 10.8 to 11.9 | 10.9 | 71.0 | 179.3 | 315.5 | 456.0 | 236.8 |
| 11.9 to 13.0 | 9.3 | 68.3 | 175.5 | 292.4 | 425.9 | 209.3 |
| 13.0 to 14.1 | 9.9 | 78.8 | 177.2 | 328.7 | 456.5 | 213.4 |
| 14.1 to 15.1 | 8.3 | 61.6 | 148.4 | 279.1 | 367.4 | 168.0 |
| 15.1 to 16.2 | 3.7 | 24.9 | 70.3 | 141.8 | 182.0 | 78.0 |
| 16.2 to 17.3 | 4.9 | 28.4 | 64.8 | 130.5 | 192.8 | 75.9 |
| 17.3 to 18.4 | 6.9 | 41.8 | 114.6 | 200.6 | 284.3 | 112.3 |
| 18.4 to 19.5 | 19.9 | 112.5 | 267.1 | 509.6 | 689.8 | 262.0 |
| 19.5 to 20.6 | 19.6 | 97.7 | 252.3 | 459.5 | 635.9 | 235.5 |
| 20.6 to 21.6 | 2.3 | 13.4 | 36.4 | 76.1 | 90.9 | 36.1 |
| 21.6 to 22.7 | 5.3 | 49.4 | 128.4 | 237.5 | 312.8 | 114.8 |
| 22.7 to 23.8 | 4.6 | 34.7 | 80.7 | 144.4 | 205.9 | 72.9 |
| 23.8 to 24.9 | 4.3 | 26.7 | 76.8 | 120.0 | 155.3 | 60.3 |
| 24.9 to 26.0 | 4.1 | 24.5 | 61.4 | 95.6 | 146.8 | 50.2 |
| 26.0 to 27.0 | 3.6 | 25.5 | 63.6 | 118.6 | 161.4 | 56.2 |
| 27.0 to 28.1 | 6.4 | 47.1 | 110.9 | 192.6 | 304.4 | 96.1 |
| 28.1 to 29.2 | 4.8 | 39.1 | 85.5 | 171.2 | 232.0 | 79.0 |
| 29.2 to 30.3 | 3.8 | 22.0 | 50.6 | 98.7 | 121.7 | 43.5 |
| 30.3 to 31.4 | 2.8 | 11.4 | 34.3 | 48.0 | 85.4 | 25.6 |
| 31.4 to 32.5 | 5.6 | 32.1 | 84.3 | 147.2 | 223.3 | 67.7 |
| 32.5 to 33.5 | 4.5 | 28.2 | 70.7 | 123.2 | 185.5 | 57.6 |
| 33.5 to 34.6 | 2.0 | 12.7 | 37.3 | 65.9 | 86.7 | 28.1 |
| 34.6 to 35.7 | 1.8 | 13.3 | 38.0 | 61.1 | 96.3 | 28.4 |
| 35.7 to 36.8 | 1.7 | 12.2 | 31.2 | 48.0 | 80.1 | 23.7 |
| 36.8 to 37.9 | 1.2 | 10.5 | 28.2 | 45.5 | 75.1 | 21.5 |
| 37.9 to 38.9 | 3.6 | 22.8 | 55.8 | 104.2 | 150.5 | 44.8 |
| 38.9 to 40.0 | 1.9 | 13.0 | 33.7 | 56.9 | 87.9 | 25.4 |
| 40.0 to 41.1 | 0.8 | 5.9 | 14.1 | 25.8 | 38.9 | 11.2 |
| 41.1 to 42.2 | 0.2 | 0.8 | 3.2 | 4.0 | 5.8 | 1.8 |

These are the peaks of the mean spectrum at 20 K. A peak is a bin, 0.54 meV wide, that stands over three combined standard errors above the dip between it and any higher one. The search starts after the first bin that lies wholly above 0.1 THz, and at most the ten highest are listed.

| Energy (meV) | THz | S (fm² per meV and atom) | Standard error of S over ten batches of directions |
| --- | --- | --- | --- |
| 3.0 | 0.72 | 0.5839 | ±0.0170 |
| 4.1 | 0.98 | 0.6010 | ±0.0130 |
| 13.3 | 3.20 | 0.2917 | ±0.0060 |
| 19.7 | 4.77 | 0.4231 | ±0.0068 |
| 22.4 | 5.43 | 0.2038 | ±0.0068 |
| 27.9 | 6.74 | 0.1980 | ±0.0056 |
| 32.2 | 7.78 | 0.1323 | ±0.0035 |
| 34.9 | 8.44 | 0.0570 | ±0.0030 |
| 36.5 | 8.83 | 0.0506 | ±0.0031 |
| 38.1 | 9.22 | 0.0862 | ±0.0018 |

### Ordering F3-88

The phonons are the learned potential's, from a supercell of 300 atoms. In each of 40 shells of Q, 0.25 1/Å thick, 100 vectors were drawn at random. The table gives S(Q, E) in thousandths of fm² per meV and atom, averaged over ranges of Q in 1/Å. Empty rows are skipped. Below the optical modes the scattering comes from few of the vectors, and is the least sure. Warming fills the low modes, but its thermal factor also weakens every one-phonon line, so the warm spectrum can lie under the cold one at high energies.

| Energy (meV) | 20 K, Q 0 to 2 | 20 K, Q 2 to 4 | 20 K, Q 4 to 6 | 20 K, Q 6 to 8 | 20 K, Q 8 to 10 | 300 K, Q 2 to 10 |
| --- | --- | --- | --- | --- | --- | --- |
| 0.0 to 1.1 | 3.1 | 37.1 | 116.9 | 166.8 | 618.6 | 758.3 |
| 1.1 to 2.2 | 3.8 | 99.3 | 236.7 | 490.2 | 737.2 | 1127.0 |
| 2.2 to 3.2 | 10.1 | 136.9 | 380.3 | 599.7 | 801.0 | 928.5 |
| 3.2 to 4.3 | 10.9 | 147.0 | 370.5 | 623.9 | 928.1 | 927.3 |
| 4.3 to 5.4 | 15.3 | 157.2 | 387.2 | 662.5 | 966.4 | 855.6 |
| 5.4 to 6.5 | 17.9 | 144.7 | 392.0 | 624.2 | 903.7 | 728.4 |
| 6.5 to 7.6 | 13.5 | 111.0 | 307.2 | 475.8 | 749.1 | 528.5 |
| 7.6 to 8.7 | 16.4 | 122.8 | 328.5 | 515.6 | 797.8 | 509.0 |
| 8.7 to 9.7 | 18.0 | 118.5 | 306.4 | 514.2 | 787.1 | 457.5 |
| 9.7 to 10.8 | 11.6 | 73.7 | 191.4 | 312.3 | 456.6 | 254.6 |
| 10.8 to 11.9 | 11.1 | 72.6 | 188.8 | 331.7 | 469.1 | 235.1 |
| 11.9 to 13.0 | 9.4 | 68.3 | 169.6 | 289.1 | 422.0 | 196.5 |
| 13.0 to 14.1 | 9.7 | 80.2 | 175.8 | 334.2 | 463.9 | 205.6 |
| 14.1 to 15.1 | 8.4 | 58.6 | 144.3 | 268.4 | 354.9 | 154.6 |
| 15.1 to 16.2 | 3.8 | 25.8 | 76.0 | 139.6 | 180.4 | 75.7 |
| 16.2 to 17.3 | 4.6 | 27.6 | 60.6 | 126.9 | 184.3 | 68.5 |
| 17.3 to 18.4 | 7.0 | 41.4 | 113.0 | 195.4 | 281.5 | 105.9 |
| 18.4 to 19.5 | 20.0 | 114.0 | 269.6 | 520.3 | 712.5 | 258.0 |
| 19.5 to 20.5 | 19.7 | 97.5 | 253.5 | 453.2 | 615.4 | 222.4 |
| 20.5 to 21.6 | 2.4 | 14.8 | 43.9 | 85.2 | 101.0 | 36.7 |
| 21.6 to 22.7 | 5.0 | 46.9 | 117.1 | 219.2 | 296.6 | 99.5 |
| 22.7 to 23.8 | 4.6 | 35.6 | 87.6 | 146.9 | 209.2 | 70.7 |
| 23.8 to 24.9 | 4.4 | 26.1 | 71.6 | 121.6 | 152.3 | 55.5 |
| 24.9 to 26.0 | 4.1 | 25.7 | 61.6 | 92.6 | 144.3 | 47.4 |
| 26.0 to 27.0 | 3.5 | 24.2 | 66.0 | 118.4 | 155.6 | 53.0 |
| 27.0 to 28.1 | 6.5 | 48.8 | 111.8 | 196.6 | 308.5 | 92.1 |
| 28.1 to 29.2 | 4.8 | 39.2 | 84.5 | 171.5 | 225.2 | 74.8 |
| 29.2 to 30.3 | 3.7 | 21.2 | 50.7 | 100.0 | 122.3 | 41.4 |
| 30.3 to 31.4 | 3.0 | 11.1 | 32.9 | 48.3 | 84.7 | 24.2 |
| 31.4 to 32.4 | 5.5 | 32.1 | 84.1 | 144.6 | 222.2 | 63.8 |
| 32.4 to 33.5 | 4.5 | 28.3 | 70.0 | 121.1 | 180.5 | 54.3 |
| 33.5 to 34.6 | 2.0 | 12.9 | 37.7 | 67.3 | 89.9 | 27.3 |
| 34.6 to 35.7 | 1.8 | 13.2 | 37.5 | 58.3 | 95.9 | 26.8 |
| 35.7 to 36.8 | 1.7 | 12.1 | 30.9 | 47.6 | 78.7 | 22.5 |
| 36.8 to 37.9 | 1.2 | 10.2 | 27.6 | 44.8 | 70.2 | 20.1 |
| 37.9 to 38.9 | 3.6 | 23.5 | 58.3 | 106.0 | 156.2 | 44.5 |
| 38.9 to 40.0 | 1.9 | 12.7 | 32.1 | 57.1 | 85.2 | 23.9 |
| 40.0 to 41.1 | 0.8 | 5.6 | 14.0 | 24.9 | 39.0 | 10.7 |
| 41.1 to 42.2 | 0.2 | 1.0 | 3.2 | 4.1 | 5.4 | 1.8 |

These are the peaks of the mean spectrum at 20 K. A peak is a bin, 0.54 meV wide, that stands over three combined standard errors above the dip between it and any higher one. The search starts after the first bin that lies wholly above 0.1 THz, and at most the ten highest are listed.

| Energy (meV) | THz | S (fm² per meV and atom) | Standard error of S over ten batches of directions |
| --- | --- | --- | --- |
| 3.0 | 0.72 | 0.5489 | ±0.0132 |
| 4.1 | 0.98 | 0.5809 | ±0.0150 |
| 8.9 | 2.16 | 0.4551 | ±0.0138 |
| 13.2 | 3.20 | 0.2857 | ±0.0056 |
| 19.2 | 4.64 | 0.4469 | ±0.0092 |
| 22.4 | 5.43 | 0.1963 | ±0.0086 |
| 27.8 | 6.73 | 0.2047 | ±0.0056 |
| 32.2 | 7.78 | 0.1316 | ±0.0039 |
| 36.5 | 8.83 | 0.0485 | ±0.0030 |
| 38.1 | 9.22 | 0.0918 | ±0.0020 |

### Limits

As a test, six supercells were drawn from the harmonic phonons' own distribution of displacements, with zero-point motion. This is the rms force that the harmonic constants miss in them, as a share of the whole, at the first of 100, 300 and 600 K where it passes 40%. A large share need not shift an element's mean frequency much.

| T (K) | All atoms of ordering F3-1213 | Cl | K | Rb | V | Tl |
| --- | --- | --- | --- | --- | --- | --- |
| 100 | 20% | 19% | 40% | 27% | 18% | 35% |
| 600 | 55% | 53% | 82% | 63% | 37% | 83% |

| T (K) | All atoms of ordering F3-448 | Cl | K | Rb | V | Tl |
| --- | --- | --- | --- | --- | --- | --- |
| 300 | 35% | 34% | 68% | 48% | 26% | 61% |
| 600 | 52% | 50% | 80% | 72% | 33% | 72% |

| T (K) | All atoms of ordering F3-88 | Cl | K | Tl | V | Rb |
| --- | --- | --- | --- | --- | --- | --- |
| 300 | 33% | 32% | 63% | 58% | 25% | 49% |
| 600 | 54% | 52% | 80% | 80% | 33% | 71% |

The bars cover the sampling alone. Incoherent scattering, absorption, scattering by several phonons and the modes' widths are left out, as is which Q and E an instrument can reach. In ordering F3-1213 55% of the rms force at 600 K isn't harmonic, so its values at that temperature and above are rough. For K in ordering F3-1213 40% of the rms force isn't harmonic at 100 K, so that element's motion is rough from there. In ordering F3-448 52% of the rms force at 600 K isn't harmonic, so its values at that temperature and above are rough. For K in ordering F3-448 68% of the rms force isn't harmonic at 300 K, so that element's motion is rough from there. In ordering F3-88 54% of the rms force at 600 K isn't harmonic, so its values at that temperature and above are rough. For K in ordering F3-88 63% of the rms force isn't harmonic at 300 K, so that element's motion is rough from there. No separate long-range electric term is added to the phonons, so the splitting of longitudinal from transverse optical modes is missing at Γ and rough near it. The potential has no spins, and magnetic scattering is left out.

## Powder patterns and thermal motion of polymorph F3

DFT here is VASP in r²SCAN+rVV10.

The phonons here are calculated in the learned interatomic potential that was used for the structure search.

A powder pattern is how a laboratory would recognise the phase. The lines' places follow from the cell by Bragg's law, λ = 2d sin θ, and their strengths from the structure factor F = Σ f·exp(−2π² g·U·g)·exp(2πi g·r), summed over the atoms. Here g is the reciprocal vector of length 1/d, r an atom's place, U its tensor of mean square displacements, and f its scattering strength. For X-rays f starts at the atomic number and falls with sin θ/λ, and for neutrons it's a fixed length, which doesn't grow with the atomic number. Both come from standard tables for neutral, natural atoms. The wavelength is set to λ = 1.5406 Å (copper Kα₁) throughout.

Polymorph F3 is an ensemble of orderings. Patterns were simulated for ordering F3-1213 (P1, 60 atoms), ordering F3-448 (P1, 60 atoms) and ordering F3-88 (P1, 60 atoms), which stand for 46%, 37% and 17% of its weight at 300 K, each for itself and for any uncalculated orderings that are assigned to it. The drawn pattern is their sum with those weights. Each is a periodic ordering, so disorder within a crystal isn't included.

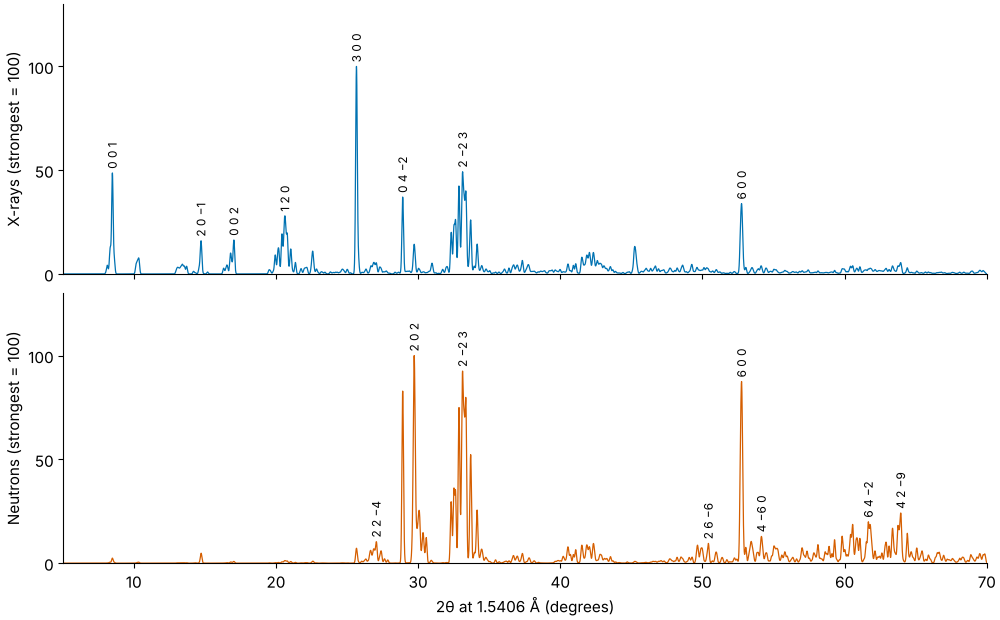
The calculated powder pattern of ordering F3-1213, ordering F3-448 and ordering F3-88, added by their weights as separate crystallites, for X-rays (top) and neutrons (bottom). Lines are given a full width of 0.12°, and some strong peaks are labelled, in the conventional cell of ordering F3-1213, by the reflection that adds the most at their top.

### Ordering F3-1213

DFT's static cell, in P1, has a = 11.830, b = 12.366 and c = 13.254 Å, with α = 116.9°, β = 116.1° and γ = 90.9°. The thermal strain comes from the learned potential's phonons in twelve strained cells. To first order it is the elastic compliance times Σ E·γ/V, where E is a mode's energy with its zero-point part, γ its Grüneisen tensor and V the volume. At 300 K that gives 1.68%, −0.19% and 1.31% along a, b and c. The cell then has a = 12.028, b = 12.344 and c = 13.425 Å, with α = 116.4°, β = 116.2° and γ = 91.1°, which is 3.2% larger in volume. The fractional coordinates are left as DFT's.

#### Thermal motion

An atom of mass m has U = Σ E·e·e*/(m·ω²), averaged over the mesh's wave vectors and summed over the branches, where E is a mode's energy with its zero-point part and e the atom's part of its eigenvector. These come from the learned potential's harmonic phonons, on a mesh of 6×6×6. A finite mesh misses a little of the longest waves' motion. At 300 K the distinct sites have the following, in Å², with B = 8π²U for the mean.

| Element and Wyckoff letter | x | y | z | Least U | Middle | Greatest | Mean U | B |
| --- | --- | --- | --- | --- | --- | --- | --- | --- |
| Cl a | 0.5050 | 0.0424 | 0.3343 | 0.0146 | 0.0196 | 0.0351 | 0.0231 | 1.83 |
| Cl a | 0.8320 | 0.1289 | 0.4991 | 0.0151 | 0.0205 | 0.0351 | 0.0236 | 1.86 |
| Cl a | 0.6692 | 0.9650 | 0.1697 | 0.0148 | 0.0195 | 0.0349 | 0.0231 | 1.82 |
| Cl a | 0.4985 | 0.2352 | 0.8358 | 0.0146 | 0.0253 | 0.0390 | 0.0263 | 2.08 |
| Cl a | 0.3379 | 0.0761 | 0.5073 | 0.0147 | 0.0257 | 0.0293 | 0.0232 | 1.83 |
| Cl a | 0.1725 | 0.1522 | 0.6730 | 0.0150 | 0.0248 | 0.0337 | 0.0245 | 1.94 |
| Cl a | 0.1686 | 0.8223 | 0.5031 | 0.0149 | 0.0253 | 0.0332 | 0.0245 | 1.93 |
| Cl a | 0.3349 | 0.9811 | 0.8318 | 0.0146 | 0.0233 | 0.0384 | 0.0254 | 2.01 |
| Cl a | 0.4968 | 0.9038 | 0.6668 | 0.0150 | 0.0249 | 0.0358 | 0.0252 | 1.99 |
| Cl a | 0.8298 | 0.7945 | 0.3319 | 0.0149 | 0.0189 | 0.0482 | 0.0273 | 2.16 |
| Cl a | 0.5035 | 0.7138 | 0.1712 | 0.0149 | 0.0191 | 0.0458 | 0.0266 | 2.10 |
| Cl a | 0.6691 | 0.8744 | 0.4988 | 0.0151 | 0.0207 | 0.0365 | 0.0241 | 1.90 |
| Cl a | 0.1641 | 0.5477 | 0.0017 | 0.0150 | 0.0274 | 0.0372 | 0.0265 | 2.09 |
| Cl a | 0.8350 | 0.9637 | 0.8354 | 0.0146 | 0.0264 | 0.0356 | 0.0255 | 2.01 |
| Cl a | 0.9959 | 0.6245 | 0.1623 | 0.0149 | 0.0260 | 0.0371 | 0.0260 | 2.05 |
| Cl a | 0.8361 | 0.7926 | 0.0019 | 0.0147 | 0.0262 | 0.0290 | 0.0233 | 1.84 |
| Cl a | 0.1641 | 0.8773 | 0.1637 | 0.0146 | 0.0265 | 0.0274 | 0.0228 | 1.80 |
| Cl a | 0.9967 | 0.2152 | 0.8345 | 0.0146 | 0.0276 | 0.0359 | 0.0260 | 2.05 |
| K a | 0.6636 | 0.0849 | 0.9970 | 0.0275 | 0.0385 | 0.0720 | 0.0460 | 3.63 |
| Rb a | 0.0067 | 0.0031 | 0.3396 | 0.0203 | 0.0268 | 0.0475 | 0.0315 | 2.49 |
| V a | 0.6687 | 0.9197 | 0.3347 | 0.0141 | 0.0161 | 0.0164 | 0.0156 | 1.23 |
| V a | 0.3349 | 0.0286 | 0.6692 | 0.0156 | 0.0161 | 0.0190 | 0.0169 | 1.33 |
| V a | 0.9979 | 0.9204 | 0.9992 | 0.0154 | 0.0158 | 0.0207 | 0.0173 | 1.37 |
| V a | 0.9996 | 0.6707 | 0.0000 | 0.0154 | 0.0157 | 0.0209 | 0.0173 | 1.37 |
| V a | 0.6677 | 0.1685 | 0.3323 | 0.0141 | 0.0157 | 0.0162 | 0.0153 | 1.21 |
| V a | 0.3357 | 0.2797 | 0.6719 | 0.0156 | 0.0163 | 0.0191 | 0.0170 | 1.34 |
| K a | 0.3317 | 0.3363 | 0.9992 | 0.0284 | 0.0399 | 0.0785 | 0.0489 | 3.86 |
| Tl a | 0.6668 | 0.1660 | 0.6685 | 0.0370 | 0.0433 | 0.0727 | 0.0510 | 4.02 |
| Tl a | 0.0015 | 0.9196 | 0.6681 | 0.0335 | 0.0433 | 0.0733 | 0.0501 | 3.95 |
| Tl a | 0.3335 | 0.7509 | 0.3356 | 0.0334 | 0.0433 | 0.0774 | 0.0514 | 4.06 |
| Cl a | 0.5008 | 0.5392 | 0.3286 | 0.0151 | 0.0203 | 0.0367 | 0.0240 | 1.90 |
| Cl a | 0.8310 | 0.6254 | 0.4959 | 0.0148 | 0.0197 | 0.0359 | 0.0235 | 1.85 |
| Cl a | 0.6671 | 0.4658 | 0.1674 | 0.0149 | 0.0196 | 0.0482 | 0.0276 | 2.18 |
| Cl a | 0.4955 | 0.7346 | 0.8312 | 0.0146 | 0.0246 | 0.0295 | 0.0229 | 1.81 |
| Cl a | 0.3306 | 0.5711 | 0.5018 | 0.0144 | 0.0252 | 0.0293 | 0.0230 | 1.81 |
| Cl a | 0.1662 | 0.6481 | 0.6640 | 0.0148 | 0.0256 | 0.0298 | 0.0234 | 1.85 |
| Cl a | 0.1678 | 0.3207 | 0.5078 | 0.0150 | 0.0238 | 0.0327 | 0.0238 | 1.88 |
| Cl a | 0.3352 | 0.4842 | 0.8351 | 0.0146 | 0.0256 | 0.0412 | 0.0272 | 2.14 |
| Cl a | 0.4988 | 0.4078 | 0.6714 | 0.0151 | 0.0257 | 0.0314 | 0.0241 | 1.90 |
| Cl a | 0.8306 | 0.2950 | 0.3297 | 0.0150 | 0.0195 | 0.0432 | 0.0259 | 2.05 |
| Cl a | 0.5032 | 0.2116 | 0.1664 | 0.0151 | 0.0199 | 0.0382 | 0.0244 | 1.93 |
| Cl a | 0.6702 | 0.3741 | 0.4965 | 0.0146 | 0.0196 | 0.0370 | 0.0237 | 1.87 |
| Cl a | 0.1619 | 0.0480 | 0.0000 | 0.0149 | 0.0263 | 0.0310 | 0.0240 | 1.90 |
| Cl a | 0.8363 | 0.4627 | 0.8343 | 0.0148 | 0.0270 | 0.0366 | 0.0261 | 2.06 |
| Cl a | 0.9950 | 0.1244 | 0.1611 | 0.0149 | 0.0254 | 0.0324 | 0.0243 | 1.92 |
| Cl a | 0.8358 | 0.2940 | 0.0022 | 0.0149 | 0.0266 | 0.0344 | 0.0253 | 2.00 |
| Cl a | 0.1639 | 0.3768 | 0.1615 | 0.0147 | 0.0258 | 0.0346 | 0.0250 | 1.98 |
| Cl a | 0.9969 | 0.7144 | 0.8345 | 0.0144 | 0.0266 | 0.0284 | 0.0231 | 1.83 |
| K a | 0.6634 | 0.5845 | 0.9966 | 0.0272 | 0.0396 | 0.0827 | 0.0498 | 3.93 |
| Tl a | 0.0028 | 0.5040 | 0.3356 | 0.0308 | 0.0413 | 0.0700 | 0.0473 | 3.74 |
| V a | 0.6673 | 0.4176 | 0.3304 | 0.0142 | 0.0160 | 0.0163 | 0.0155 | 1.23 |
| V a | 0.3320 | 0.5278 | 0.6681 | 0.0154 | 0.0157 | 0.0193 | 0.0168 | 1.33 |
| V a | 0.9984 | 0.4208 | 0.9997 | 0.0159 | 0.0161 | 0.0207 | 0.0176 | 1.39 |
| V a | 0.9983 | 0.1710 | 0.9993 | 0.0157 | 0.0158 | 0.0205 | 0.0173 | 1.37 |
| V a | 0.6668 | 0.6683 | 0.3328 | 0.0140 | 0.0160 | 0.0161 | 0.0154 | 1.22 |
| V a | 0.3314 | 0.7767 | 0.6657 | 0.0153 | 0.0161 | 0.0192 | 0.0169 | 1.33 |
| Rb a | 0.3309 | 0.8336 | 0.9973 | 0.0206 | 0.0257 | 0.0491 | 0.0318 | 2.51 |
| Rb a | 0.6628 | 0.6660 | 0.6656 | 0.0220 | 0.0263 | 0.0509 | 0.0330 | 2.61 |
| K a | 0.0005 | 0.4210 | 0.6669 | 0.0311 | 0.0410 | 0.0840 | 0.0520 | 4.11 |
| Rb a | 0.3326 | 0.2513 | 0.3375 | 0.0224 | 0.0274 | 0.0514 | 0.0337 | 2.66 |

| T (K) | Mean U of Cl | Mean U of K | Mean U of Rb | Mean U of V | Mean U of Tl |
| --- | --- | --- | --- | --- | --- |
| 0 | 0.0039 | 0.0065 | 0.0035 | 0.0024 | 0.0030 |
| 100 | 0.0091 | 0.0173 | 0.0113 | 0.0061 | 0.0168 |
| 200 | 0.0168 | 0.0331 | 0.0218 | 0.0113 | 0.0333 |
| 300 | 0.0247 | 0.0492 | 0.0325 | 0.0166 | 0.0499 |
| 400 | 0.0327 | 0.0654 | 0.0433 | 0.0220 | 0.0665 |
| 600 | 0.0488 | 0.0979 | 0.0648 | 0.0328 | 0.0998 |
| 900 | 0.0730 | 0.1467 | 0.0972 | 0.0490 | 0.1496 |

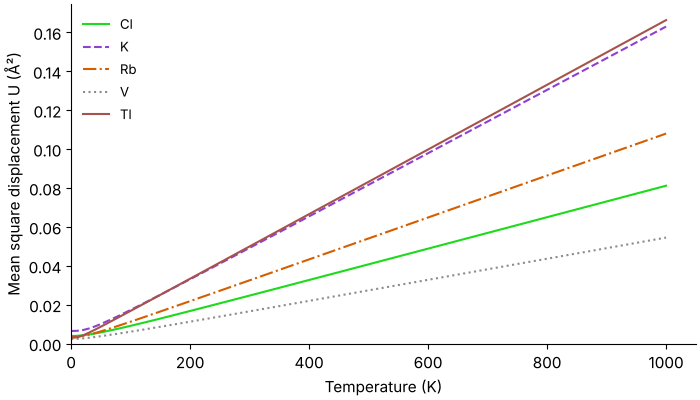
The harmonic mean square displacement along one direction in ordering F3-1213, averaged over directions and over each element's atoms. What remains at 0 K is zero-point motion.

#### The strongest X-ray line, worked through

For −2 2 3, d = 2.7204 Å, so 2θ = 32.90° and sin θ/λ = 0.1838 per Å. Each element's sum is over its atoms in the calculated cell of 60, and holds their phases and thermal factors.

| Element | f (electrons) | Sum, real part | Imaginary part |
| --- | --- | --- | --- |
| Cl | 12.49 | 22.689 | −14.016 |
| K | 14.22 | 2.176 | −2.160 |
| Rb | 30.13 | 3.310 | −0.686 |
| V | 17.53 | 0.008 | 0.021 |
| Tl | 70.11 | 2.738 | −1.431 |

Adding f times each sum gives |F| = 688.5 electrons. The line's strength is |F|² times the number of equivalent reflections, 2, times the Lorentz and polarisation factor (1 + cos²2θ)/(sin²θ·cos θ) = 22.2. Neutrons have the same form without the factor 1 + cos²2θ.

#### Lines

From 2θ = 3.1° to 70°, 455 distinct reflections reach 1% of the strongest for X-rays or for neutrons. These are the 150 strongest. Reflections that overlap are listed apart.

| h k l | d (Å) | 2θ (°) | Equivalents | X-ray F (electrons) | X-ray strength (strongest = 100) | Neutron F (fm) | Neutron strength (strongest = 100) |
| --- | --- | --- | --- | --- | --- | --- | --- |
| 0 1 0 | 10.6501 | 8.30 | 2 | 64.6 | 15.1 | 7.1 | 0.7 |
| 0 1 −1 | 10.5767 | 8.35 | 2 | 121.6 | 52.7 | 5.6 | 0.4 |
| 1 0 −1 | 10.4211 | 8.48 | 2 | 74.3 | 19.1 | 6.7 | 0.6 |
| 1 0 0 | 10.4008 | 8.49 | 2 | 55.1 | 10.4 | 4.2 | 0.2 |
| 0 0 1 | 10.3995 | 8.50 | 2 | 129.8 | 58.0 | 10.8 | 1.6 |
| 1 −1 0 | 8.6988 | 10.16 | 2 | 90.5 | 19.7 | 4.5 | 0.2 |
| 1 1 −1 | 8.5293 | 10.36 | 2 | 118.8 | 32.5 | 9.4 | 0.8 |
| −1 1 1 | 6.6960 | 13.21 | 2 | 76.9 | 8.3 | 6.6 | 0.2 |
| 1 −1 1 | 6.6489 | 13.31 | 2 | 100.2 | 13.9 | 5.6 | 0.2 |
| 1 1 0 | 6.6074 | 13.39 | 2 | 84.1 | 9.7 | 6.6 | 0.2 |
| 1 1 −2 | 6.5825 | 13.44 | 2 | 103.6 | 14.6 | 5.2 | 0.1 |
| 0 1 1 | 6.0649 | 14.59 | 2 | 102.9 | 12.2 | 7.4 | 0.3 |
| 0 1 −2 | 6.0242 | 14.69 | 2 | 102.8 | 12.0 | 6.6 | 0.2 |
| 2 0 −1 | 6.0130 | 14.72 | 2 | 106.1 | 12.7 | 20.9 | 2.0 |
| 1 0 −2 | 6.0122 | 14.72 | 2 | 103.9 | 12.2 | 20.3 | 1.9 |
| 1 0 1 | 6.0005 | 14.75 | 2 | 101.9 | 11.7 | 20.2 | 1.8 |
| 1 −2 0 | 5.3591 | 16.53 | 2 | 99.4 | 8.8 | 8.0 | 0.2 |
| 1 −2 1 | 5.3375 | 16.60 | 2 | 112.3 | 11.2 | 9.9 | 0.4 |
| −2 1 1 | 5.2772 | 16.79 | 2 | 101.2 | 8.9 | 4.4 | 0.1 |
| 1 2 −1 | 5.2766 | 16.79 | 2 | 109.8 | 10.4 | 9.5 | 0.3 |
| 2 −1 0 | 5.2630 | 16.83 | 2 | 78.7 | 5.3 | 6.4 | 0.1 |
| 1 2 −2 | 5.2612 | 16.84 | 2 | 102.8 | 9.1 | 9.1 | 0.3 |
| 0 0 2 | 5.1998 | 17.04 | 2 | 124.3 | 13.0 | 10.8 | 0.4 |
| 2 1 −1 | 5.1959 | 17.05 | 2 | 98.7 | 8.2 | 5.7 | 0.1 |
| −1 1 2 | 4.4774 | 19.81 | 2 | 95.0 | 5.6 | 5.5 | 0.1 |
| 1 1 1 | 4.4474 | 19.95 | 2 | 96.8 | 5.7 | 2.7 | 0.0 |
| 2 −2 0 | 4.3494 | 20.40 | 2 | 290.2 | 48.8 | 17.9 | 0.8 |
| −1 2 1 | 4.3425 | 20.44 | 2 | 287.8 | 47.8 | 16.8 | 0.7 |
| 1 −2 2 | 4.3083 | 20.60 | 2 | 281.4 | 45.0 | 19.5 | 0.9 |
| 1 2 0 | 4.2954 | 20.66 | 2 | 286.0 | 46.1 | 20.8 | 1.0 |
| −2 1 2 | 4.2951 | 20.66 | 2 | 112.0 | 7.1 | 10.1 | 0.2 |
| 2 −1 1 | 4.2722 | 20.78 | 2 | 108.5 | 6.6 | 9.4 | 0.2 |
| 1 2 −3 | 4.2707 | 20.78 | 2 | 279.7 | 43.6 | 23.2 | 1.2 |
| 2 2 −2 | 4.2646 | 20.81 | 2 | 280.4 | 43.7 | 21.0 | 1.0 |
| 2 −2 1 | 4.0024 | 22.19 | 2 | 113.6 | 6.3 | 11.5 | 0.3 |
| 2 2 −1 | 3.9511 | 22.48 | 2 | 111.3 | 5.9 | 10.9 | 0.2 |
| 3 0 −2 | 3.9378 | 22.56 | 2 | 123.6 | 7.2 | 12.3 | 0.3 |
| 3 0 −1 | 3.9346 | 22.58 | 2 | 116.4 | 6.4 | 12.9 | 0.3 |
| 1 −3 1 | 3.9159 | 22.69 | 2 | 108.0 | 5.4 | 10.2 | 0.2 |
| 3 0 −3 | 3.4737 | 25.62 | 2 | 507.8 | 92.8 | 44.9 | 3.1 |
| 3 0 0 | 3.4669 | 25.67 | 2 | 506.5 | 91.9 | 45.2 | 3.1 |
| 0 0 3 | 3.4665 | 25.68 | 2 | 507.7 | 92.3 | 45.1 | 3.1 |
| 2 −2 2 | 3.3244 | 26.80 | 2 | 144.9 | 6.9 | 61.3 | 5.3 |
| 1 −2 3 | 3.3124 | 26.89 | 2 | 148.7 | 7.2 | 53.8 | 4.0 |
| 1 2 −4 | 3.2965 | 27.03 | 2 | 169.2 | 9.2 | 61.3 | 5.2 |
| 2 2 −4 | 3.2912 | 27.07 | 2 | 165.0 | 8.7 | 67.8 | 6.3 |
| 3 2 −3 | 3.2886 | 27.09 | 2 | 88.8 | 2.5 | 64.8 | 5.8 |
| 0 4 −2 | 3.0852 | 28.92 | 2 | 576.3 | 92.4 | 286.7 | 100.0 |
| 4 0 −2 | 3.0065 | 29.69 | 2 | 231.8 | 14.1 | 204.4 | 48.4 |
| 2 0 −4 | 3.0061 | 29.69 | 2 | 226.7 | 13.5 | 203.1 | 47.7 |
| 2 0 2 | 3.0003 | 29.75 | 2 | 225.7 | 13.3 | 202.4 | 47.2 |
| 1 −4 1 | 2.9753 | 30.01 | 2 | 108.6 | 3.0 | 100.3 | 11.4 |
| 1 −4 2 | 2.9684 | 30.08 | 2 | 60.7 | 0.9 | 147.8 | 24.7 |
| 0 4 −1 | 2.9642 | 30.12 | 2 | 160.0 | 6.5 | 154.3 | 26.8 |
| 0 4 −3 | 2.9514 | 30.26 | 2 | 83.3 | 1.8 | 80.8 | 7.3 |
| 1 4 −2 | 2.9473 | 30.30 | 2 | 74.2 | 1.4 | 87.6 | 8.5 |
| 1 4 −3 | 2.9415 | 30.36 | 2 | 61.3 | 0.9 | 135.6 | 20.4 |
| 2 −4 1 | 2.7672 | 32.33 | 2 | 274.2 | 16.5 | 15.8 | 0.2 |
| 1 −4 0 | 2.7637 | 32.37 | 2 | 277.7 | 16.8 | 20.6 | 0.4 |
| 1 −4 3 | 2.7471 | 32.57 | 2 | 285.9 | 17.6 | 15.0 | 0.2 |
| 1 4 −1 | 2.7404 | 32.65 | 2 | 284.8 | 17.4 | 6.9 | 0.0 |
| 1 4 −4 | 2.7265 | 32.82 | 2 | 292.4 | 18.1 | 1.5 | 0.0 |
| −4 2 1 | 2.7239 | 32.85 | 2 | 683.8 | 98.9 | 315.6 | 95.4 |
| 2 4 −3 | 2.7233 | 32.86 | 2 | 291.3 | 17.9 | 10.9 | 0.1 |
| −2 2 3 | 2.7204 | 32.90 | 2 | 688.5 | 100.0 | 316.0 | 95.4 |
| 2 −2 3 | 2.7014 | 33.14 | 2 | 680.2 | 96.1 | 313.6 | 92.7 |
| 2 2 1 | 2.6950 | 33.22 | 2 | 680.1 | 95.6 | 312.3 | 91.5 |
| 2 2 −5 | 2.6849 | 33.35 | 2 | 673.7 | 93.0 | 310.1 | 89.6 |
| 4 2 −3 | 2.6820 | 33.38 | 2 | 670.3 | 91.8 | 308.5 | 88.5 |
| 0 4 0 | 2.6625 | 33.63 | 2 | 164.2 | 5.4 | 9.4 | 0.1 |
| 2 4 −2 | 2.6383 | 33.95 | 2 | 168.6 | 5.6 | 4.6 | 0.0 |
| 3 −4 0 | 2.4535 | 36.60 | 2 | 208.3 | 7.3 | 44.7 | 1.6 |
| −1 4 1 | 2.4442 | 36.74 | 2 | 229.9 | 8.8 | 62.9 | 3.1 |
| 2 −4 3 | 2.4346 | 36.89 | 2 | 240.2 | 9.5 | 68.6 | 3.6 |
| 1 4 0 | 2.4276 | 37.00 | 2 | 244.2 | 9.7 | 69.9 | 3.8 |
| 3 4 −3 | 2.4071 | 37.33 | 2 | 209.8 | 7.0 | 49.1 | 1.8 |
| 2 4 −5 | 2.4066 | 37.34 | 2 | 238.9 | 9.1 | 70.7 | 3.8 |
| 3 4 −4 | 2.4044 | 37.37 | 2 | 182.7 | 5.3 | 67.4 | 3.4 |
| 4 −4 0 | 2.1747 | 41.49 | 2 | 423.4 | 22.7 | 135.0 | 11.4 |
| −2 4 2 | 2.1712 | 41.56 | 2 | 418.4 | 22.1 | 132.9 | 11.0 |
| 2 −4 4 | 2.1541 | 41.90 | 2 | 409.4 | 20.8 | 130.7 | 10.5 |
| −5 2 3 | 2.1485 | 42.02 | 2 | 207.2 | 5.3 | 33.9 | 0.7 |
| 2 4 0 | 2.1477 | 42.04 | 2 | 407.7 | 20.4 | 129.7 | 10.3 |
| 2 4 −6 | 2.1353 | 42.29 | 2 | 398.3 | 19.2 | 127.0 | 9.8 |
| 4 4 −4 | 2.1323 | 42.35 | 2 | 403.7 | 19.7 | 128.0 | 9.9 |
| 1 −2 5 | 2.1264 | 42.48 | 2 | 211.0 | 5.3 | 24.3 | 0.4 |
| 4 2 0 | 2.1227 | 42.56 | 2 | 213.1 | 5.4 | 25.5 | 0.4 |
| 5 2 −2 | 2.1201 | 42.61 | 2 | 210.9 | 5.3 | 26.4 | 0.4 |
| 6 0 −3 | 2.0043 | 45.20 | 2 | 408.4 | 17.4 | 31.3 | 0.5 |
| 3 0 −6 | 2.0041 | 45.21 | 2 | 411.0 | 17.6 | 30.9 | 0.5 |
| 3 0 3 | 2.0002 | 45.30 | 2 | 409.2 | 17.4 | 31.1 | 0.5 |
| 2 −6 2 | 1.9579 | 46.34 | 2 | 253.5 | 6.3 | 35.0 | 0.6 |
| 1 −6 1 | 1.9561 | 46.38 | 2 | 250.3 | 6.2 | 31.4 | 0.5 |
| 1 −6 4 | 1.9475 | 46.60 | 2 | 243.6 | 5.8 | 29.4 | 0.4 |
| 1 6 −2 | 1.9439 | 46.69 | 2 | 252.0 | 6.2 | 34.0 | 0.6 |
| 1 6 −5 | 1.9362 | 46.89 | 2 | 245.0 | 5.8 | 33.2 | 0.6 |
| 2 6 −4 | 1.9345 | 46.93 | 2 | 245.1 | 5.8 | 30.7 | 0.5 |
| −4 4 3 | 1.8482 | 49.26 | 2 | 254.1 | 5.5 | 15.0 | 0.1 |
| 3 −6 2 | 1.8363 | 49.61 | 2 | 120.9 | 1.2 | 125.4 | 7.2 |
| 1 −6 0 | 1.8332 | 49.69 | 2 | 114.2 | 1.1 | 126.8 | 7.4 |
| 2 −6 4 | 1.8274 | 49.86 | 2 | 181.3 | 2.7 | 147.4 | 9.9 |
| 1 6 −1 | 1.8229 | 49.99 | 2 | 120.1 | 1.2 | 145.8 | 9.6 |
| 2 6 −6 | 1.8091 | 50.40 | 2 | 183.6 | 2.8 | 145.8 | 9.5 |
| 3 6 −5 | 1.8077 | 50.44 | 2 | 135.4 | 1.5 | 144.1 | 9.3 |
| 6 0 −6 | 1.7369 | 52.66 | 2 | 753.0 | 41.9 | 346.9 | 50.1 |
| 6 0 0 | 1.7335 | 52.77 | 2 | 749.8 | 41.3 | 346.1 | 49.7 |
| 0 0 6 | 1.7333 | 52.77 | 2 | 752.8 | 41.6 | 346.6 | 49.9 |
| 0 4 −7 | 1.7183 | 53.27 | 2 | 81.5 | 0.5 | 118.8 | 5.8 |
| 5 4 −2 | 1.7144 | 53.40 | 2 | 34.3 | 0.1 | 119.9 | 5.9 |
| 4 −6 1 | 1.7133 | 53.43 | 2 | 325.5 | 7.6 | 133.8 | 7.3 |
| −2 6 1 | 1.7108 | 53.52 | 2 | 329.6 | 7.7 | 133.1 | 7.2 |
| 2 −6 5 | 1.6988 | 53.93 | 2 | 316.6 | 7.0 | 129.6 | 6.7 |
| 2 6 −1 | 1.6941 | 54.09 | 2 | 319.6 | 7.1 | 126.9 | 6.4 |
| 4 −6 0 | 1.6927 | 54.14 | 2 | 205.1 | 2.9 | 154.1 | 9.5 |
| −3 6 1 | 1.6915 | 54.18 | 2 | 164.3 | 1.9 | 152.0 | 9.2 |
| 2 6 −7 | 1.6845 | 54.43 | 2 | 311.0 | 6.6 | 125.2 | 6.2 |
| 4 6 −5 | 1.6822 | 54.50 | 2 | 306.9 | 6.4 | 121.7 | 5.8 |
| 1 −6 6 | 1.6721 | 54.86 | 2 | 134.2 | 1.2 | 132.5 | 6.8 |
| 3 6 −2 | 1.6676 | 55.02 | 2 | 154.2 | 1.6 | 138.0 | 7.4 |
| 1 6 −7 | 1.6653 | 55.11 | 2 | 148.6 | 1.5 | 153.9 | 9.2 |
| 4 6 −4 | 1.6620 | 55.22 | 2 | 212.3 | 3.0 | 159.7 | 9.8 |
| 6 −4 1 | 1.6095 | 57.19 | 2 | 83.3 | 0.4 | 121.7 | 5.4 |
| −1 4 4 | 1.6060 | 57.32 | 2 | 25.8 | 0.0 | 122.9 | 5.5 |
| 5 4 −8 | 1.5859 | 58.12 | 2 | 32.3 | 0.1 | 127.7 | 5.8 |
| 6 4 −7 | 1.5853 | 58.14 | 2 | 89.0 | 0.5 | 131.5 | 6.2 |
| 5 −6 1 | 1.5732 | 58.63 | 2 | 144.2 | 1.2 | 154.9 | 8.4 |
| −2 6 2 | 1.5703 | 58.75 | 2 | 201.3 | 2.3 | 161.2 | 9.1 |
| 3 −6 5 | 1.5616 | 59.11 | 2 | 160.2 | 1.5 | 153.1 | 8.1 |
| 2 6 0 | 1.5570 | 59.30 | 2 | 202.0 | 2.3 | 160.0 | 8.8 |
| 3 6 −8 | 1.5451 | 59.81 | 2 | 142.3 | 1.1 | 136.6 | 6.4 |
| 5 6 −6 | 1.5434 | 59.88 | 2 | 125.7 | 0.9 | 137.2 | 6.4 |
| 1 −8 4 | 1.5288 | 60.51 | 2 | 286.9 | 4.4 | 178.1 | 10.6 |
| 0 8 −3 | 1.5277 | 60.56 | 2 | 341.9 | 6.3 | 182.4 | 11.1 |
| −6 4 4 | 1.5273 | 60.58 | 2 | 344.9 | 6.4 | 249.4 | 20.8 |
| 1 8 −5 | 1.5213 | 60.84 | 2 | 266.9 | 3.8 | 150.1 | 7.5 |
| 6 −4 2 | 1.5198 | 60.91 | 2 | 335.6 | 6.0 | 244.4 | 19.8 |
| 0 4 4 | 1.5162 | 61.07 | 2 | 341.6 | 6.2 | 241.1 | 19.2 |
| 0 4 −8 | 1.5061 | 61.52 | 2 | 328.2 | 5.6 | 233.9 | 17.9 |
| 8 0 −4 | 1.5032 | 61.65 | 2 | 116.6 | 0.7 | 165.7 | 8.9 |
| 4 0 −8 | 1.5031 | 61.66 | 2 | 126.2 | 0.8 | 168.5 | 9.2 |
| 6 4 −2 | 1.5029 | 61.67 | 2 | 329.9 | 5.6 | 230.1 | 17.2 |
| 4 0 4 | 1.5001 | 61.79 | 2 | 124.1 | 0.8 | 168.6 | 9.2 |
| 6 4 −8 | 1.5001 | 61.79 | 2 | 324.4 | 5.4 | 226.3 | 16.6 |
| −8 2 3 | 1.4672 | 63.34 | 2 | 421.7 | 8.7 | 267.6 | 22.4 |
| −4 2 7 | 1.4660 | 63.40 | 2 | 420.9 | 8.6 | 265.6 | 22.1 |
| 4 −2 5 | 1.4587 | 63.75 | 2 | 410.5 | 8.1 | 260.5 | 21.1 |
| 4 2 3 | 1.4567 | 63.85 | 2 | 410.6 | 8.1 | 258.3 | 20.6 |
| 4 2 −9 | 1.4548 | 63.94 | 2 | 405.2 | 7.8 | 254.9 | 20.1 |
| 8 2 −5 | 1.4540 | 63.98 | 2 | 406.7 | 7.9 | 255.0 | 20.1 |
| 6 4 −1 | 1.4042 | 66.54 | 2 | 102.5 | 0.5 | 139.2 | 5.7 |

### Ordering F3-448

DFT's static cell, in P1, has a = 11.820, b = 12.377 and c = 13.186 Å, with α = 116.3°, β = 116.5° and γ = 90.2°. The thermal strain comes from the learned potential's phonons in twelve strained cells. To first order it is the elastic compliance times Σ E·γ/V, where E is a mode's energy with its zero-point part, γ its Grüneisen tensor and V the volume. At 300 K that gives 1.48%, −0.13% and 0.72% along a, b and c. The cell then has a = 11.996, b = 12.363 and c = 13.280 Å, with α = 115.1°, β = 116.8° and γ = 90.4°, which is 3.1% larger in volume. The fractional coordinates are left as DFT's.

#### Thermal motion

An atom of mass m has U = Σ E·e·e*/(m·ω²), averaged over the mesh's wave vectors and summed over the branches, where E is a mode's energy with its zero-point part and e the atom's part of its eigenvector. These come from the learned potential's harmonic phonons, on a mesh of 6×6×6. A finite mesh misses a little of the longest waves' motion. At 300 K the distinct sites have the following, in Å², with B = 8π²U for the mean.

| Element and Wyckoff letter | x | y | z | Least U | Middle | Greatest | Mean U | B |
| --- | --- | --- | --- | --- | --- | --- | --- | --- |
| Cl a | 0.4979 | 0.7124 | 0.6646 | 0.0149 | 0.0203 | 0.0400 | 0.0251 | 1.98 |
| Cl a | 0.1699 | 0.6327 | 0.4983 | 0.0149 | 0.0199 | 0.0404 | 0.0251 | 1.98 |
| Cl a | 0.3330 | 0.7886 | 0.8283 | 0.0149 | 0.0217 | 0.0351 | 0.0239 | 1.89 |
| Cl a | 0.5011 | 0.4085 | 0.1700 | 0.0145 | 0.0298 | 0.0319 | 0.0254 | 2.00 |
| Cl a | 0.6628 | 0.5603 | 0.4962 | 0.0148 | 0.0280 | 0.0315 | 0.0248 | 1.95 |
| Cl a | 0.8310 | 0.4848 | 0.3351 | 0.0148 | 0.0273 | 0.0296 | 0.0239 | 1.89 |
| Cl a | 0.8303 | 0.3111 | 0.4945 | 0.0150 | 0.0273 | 0.0347 | 0.0257 | 2.03 |
| Cl a | 0.6635 | 0.1568 | 0.1667 | 0.0148 | 0.0299 | 0.0370 | 0.0272 | 2.15 |
| Cl a | 0.5011 | 0.2320 | 0.3312 | 0.0152 | 0.0285 | 0.0378 | 0.0271 | 2.14 |
| Cl a | 0.1691 | 0.4580 | 0.6607 | 0.0148 | 0.0199 | 0.0382 | 0.0243 | 1.92 |
| Cl a | 0.4988 | 0.5378 | 0.8255 | 0.0150 | 0.0209 | 0.0341 | 0.0233 | 1.84 |
| Cl a | 0.3327 | 0.3841 | 0.4975 | 0.0151 | 0.0201 | 0.0426 | 0.0259 | 2.05 |
| Cl a | 0.8373 | 0.5448 | 0.0013 | 0.0149 | 0.0244 | 0.0357 | 0.0250 | 1.97 |
| Cl a | 0.1625 | 0.1247 | 0.1679 | 0.0150 | 0.0240 | 0.0423 | 0.0271 | 2.14 |
| Cl a | 0.0022 | 0.4698 | 0.8391 | 0.0147 | 0.0246 | 0.0306 | 0.0233 | 1.84 |
| Cl a | 0.1635 | 0.7970 | 0.0018 | 0.0148 | 0.0243 | 0.0299 | 0.0230 | 1.82 |
| Cl a | 0.8344 | 0.7191 | 0.8404 | 0.0149 | 0.0254 | 0.0300 | 0.0235 | 1.85 |
| Cl a | 0.0059 | 0.3743 | 0.1688 | 0.0147 | 0.0245 | 0.0345 | 0.0246 | 1.94 |
| K a | 0.3340 | 0.0807 | 0.0015 | 0.0363 | 0.0419 | 0.0956 | 0.0579 | 4.57 |
| Rb a | 0.9966 | 0.6677 | 0.6673 | 0.0217 | 0.0262 | 0.0527 | 0.0335 | 2.65 |
| V a | 0.3332 | 0.5851 | 0.6628 | 0.0149 | 0.0162 | 0.0163 | 0.0158 | 1.25 |
| V a | 0.6647 | 0.3593 | 0.3323 | 0.0156 | 0.0159 | 0.0227 | 0.0181 | 1.43 |
| V a | 0.0001 | 0.9222 | 0.0034 | 0.0159 | 0.0161 | 0.0190 | 0.0170 | 1.34 |
| V a | 0.0007 | 0.6720 | 0.0030 | 0.0153 | 0.0160 | 0.0190 | 0.0168 | 1.32 |
| V a | 0.3330 | 0.8350 | 0.6639 | 0.0146 | 0.0159 | 0.0161 | 0.0155 | 1.23 |
| V a | 0.6675 | 0.6104 | 0.3348 | 0.0157 | 0.0158 | 0.0229 | 0.0181 | 1.43 |
| Rb a | 0.6668 | 0.3326 | 0.0022 | 0.0225 | 0.0269 | 0.0510 | 0.0335 | 2.64 |
| K a | 0.3391 | 0.5065 | 0.3342 | 0.0264 | 0.0386 | 0.0750 | 0.0466 | 3.68 |
| K a | 0.9936 | 0.2511 | 0.3315 | 0.0267 | 0.0403 | 0.0821 | 0.0497 | 3.93 |
| Tl a | 0.6670 | 0.4210 | 0.6659 | 0.0312 | 0.0459 | 0.0697 | 0.0489 | 3.86 |
| Cl a | 0.4971 | 0.2095 | 0.6615 | 0.0148 | 0.0206 | 0.0345 | 0.0233 | 1.84 |
| Cl a | 0.1697 | 0.1319 | 0.4963 | 0.0149 | 0.0202 | 0.0375 | 0.0242 | 1.91 |
| Cl a | 0.3319 | 0.2877 | 0.8247 | 0.0146 | 0.0203 | 0.0329 | 0.0226 | 1.78 |
| Cl a | 0.5032 | 0.9047 | 0.1673 | 0.0146 | 0.0287 | 0.0318 | 0.0250 | 1.98 |
| Cl a | 0.6654 | 0.0613 | 0.4957 | 0.0147 | 0.0278 | 0.0295 | 0.0240 | 1.90 |
| Cl a | 0.8307 | 0.9848 | 0.3323 | 0.0149 | 0.0284 | 0.0329 | 0.0254 | 2.00 |
| Cl a | 0.8326 | 0.8128 | 0.4973 | 0.0148 | 0.0282 | 0.0350 | 0.0260 | 2.05 |
| Cl a | 0.6693 | 0.6574 | 0.1710 | 0.0146 | 0.0281 | 0.0314 | 0.0247 | 1.95 |
| Cl a | 0.5051 | 0.7358 | 0.3372 | 0.0151 | 0.0286 | 0.0310 | 0.0249 | 1.96 |
| Cl a | 0.1695 | 0.9601 | 0.6645 | 0.0149 | 0.0202 | 0.0461 | 0.0271 | 2.14 |
| Cl a | 0.4962 | 0.0384 | 0.8264 | 0.0149 | 0.0203 | 0.0418 | 0.0257 | 2.03 |
| Cl a | 0.3303 | 0.8813 | 0.4983 | 0.0148 | 0.0195 | 0.0431 | 0.0258 | 2.04 |
| Cl a | 0.8356 | 0.0457 | 0.0012 | 0.0152 | 0.0253 | 0.0362 | 0.0256 | 2.02 |
| Cl a | 0.1635 | 0.6251 | 0.1683 | 0.0148 | 0.0245 | 0.0347 | 0.0247 | 1.95 |
| Cl a | 0.0041 | 0.9695 | 0.8406 | 0.0149 | 0.0247 | 0.0360 | 0.0252 | 1.99 |
| Cl a | 0.1663 | 0.2956 | 0.0027 | 0.0148 | 0.0265 | 0.0323 | 0.0245 | 1.94 |
| Cl a | 0.8368 | 0.2187 | 0.8394 | 0.0146 | 0.0245 | 0.0280 | 0.0224 | 1.77 |
| Cl a | 0.0023 | 0.8735 | 0.1676 | 0.0144 | 0.0247 | 0.0352 | 0.0248 | 1.96 |
| Rb a | 0.3366 | 0.5837 | 0.0021 | 0.0229 | 0.0269 | 0.0529 | 0.0342 | 2.70 |
| Rb a | 0.9977 | 0.1689 | 0.6668 | 0.0214 | 0.0268 | 0.0518 | 0.0333 | 2.63 |
| V a | 0.3319 | 0.0842 | 0.6616 | 0.0144 | 0.0162 | 0.0163 | 0.0156 | 1.23 |
| V a | 0.6674 | 0.8598 | 0.3334 | 0.0154 | 0.0159 | 0.0228 | 0.0180 | 1.42 |
| V a | 0.0022 | 0.4218 | 0.0031 | 0.0154 | 0.0161 | 0.0192 | 0.0169 | 1.33 |
| V a | 0.0015 | 0.1719 | 0.0027 | 0.0157 | 0.0159 | 0.0190 | 0.0169 | 1.33 |
| V a | 0.3335 | 0.3340 | 0.6607 | 0.0146 | 0.0158 | 0.0162 | 0.0155 | 1.23 |
| V a | 0.6657 | 0.1086 | 0.3311 | 0.0157 | 0.0163 | 0.0227 | 0.0182 | 1.44 |
| Tl a | 0.6673 | 0.8319 | 0.9998 | 0.0353 | 0.0437 | 0.0757 | 0.0516 | 4.07 |
| Tl a | 0.3394 | 0.0029 | 0.3333 | 0.0282 | 0.0388 | 0.0615 | 0.0428 | 3.38 |
| K a | 0.9951 | 0.7524 | 0.3330 | 0.0273 | 0.0387 | 0.0749 | 0.0470 | 3.71 |
| Tl a | 0.6668 | 0.9232 | 0.6673 | 0.0323 | 0.0432 | 0.0690 | 0.0482 | 3.80 |

| T (K) | Mean U of Cl | Mean U of K | Mean U of Rb | Mean U of V | Mean U of Tl |
| --- | --- | --- | --- | --- | --- |
| 0 | 0.0039 | 0.0065 | 0.0036 | 0.0024 | 0.0029 |
| 100 | 0.0092 | 0.0177 | 0.0116 | 0.0062 | 0.0161 |
| 200 | 0.0169 | 0.0338 | 0.0226 | 0.0115 | 0.0320 |
| 300 | 0.0248 | 0.0503 | 0.0336 | 0.0169 | 0.0479 |
| 400 | 0.0329 | 0.0669 | 0.0448 | 0.0223 | 0.0638 |
| 600 | 0.0491 | 0.1001 | 0.0670 | 0.0334 | 0.0956 |
| 900 | 0.0735 | 0.1501 | 0.1005 | 0.0499 | 0.1434 |

#### The strongest X-ray line, worked through

For 2 2 1, d = 2.7418 Å, so 2θ = 32.63° and sin θ/λ = 0.1824 per Å. Each element's sum is over its atoms in the calculated cell of 60, and holds their phases and thermal factors.

| Element | f (electrons) | Sum, real part | Imaginary part |
| --- | --- | --- | --- |
| Cl | 12.54 | 22.551 | −14.431 |
| K | 14.26 | 2.037 | −2.125 |
| Rb | 30.20 | 3.273 | −0.798 |
| V | 17.57 | 0.016 | 0.029 |
| Tl | 70.23 | 2.788 | −1.400 |

Adding f times each sum gives |F| = 692.1 electrons. The line's strength is |F|² times the number of equivalent reflections, 2, times the Lorentz and polarisation factor (1 + cos²2θ)/(sin²θ·cos θ) = 22.6. Neutrons have the same form without the factor 1 + cos²2θ.

#### Lines

From 2θ = 3.1° to 70°, 442 distinct reflections reach 1% of the strongest for X-rays or for neutrons. These are the 150 strongest. Reflections that overlap are listed apart.

| h k l | d (Å) | 2θ (°) | Equivalents | X-ray F (electrons) | X-ray strength (strongest = 100) | Neutron F (fm) | Neutron strength (strongest = 100) |
| --- | --- | --- | --- | --- | --- | --- | --- |
| 0 1 0 | 10.8545 | 8.14 | 2 | 82.6 | 24.9 | 4.7 | 0.3 |
| 0 0 1 | 10.4113 | 8.49 | 2 | 76.7 | 19.7 | 7.3 | 0.7 |
| 0 1 −1 | 10.4025 | 8.49 | 2 | 102.4 | 35.1 | 8.4 | 1.0 |
| 1 0 −1 | 10.4009 | 8.49 | 2 | 124.9 | 52.2 | 7.7 | 0.8 |
| 1 0 0 | 10.3875 | 8.51 | 2 | 152.5 | 77.7 | 11.0 | 1.6 |
| −1 1 1 | 6.7619 | 13.08 | 2 | 97.9 | 13.4 | 7.4 | 0.3 |
| 1 1 0 | 6.7286 | 13.15 | 2 | 73.8 | 7.5 | 3.3 | 0.1 |
| 1 −1 1 | 6.5336 | 13.54 | 2 | 105.2 | 14.4 | 8.6 | 0.4 |
| 1 1 −2 | 6.5167 | 13.58 | 2 | 83.3 | 9.0 | 6.1 | 0.2 |
| 1 0 −2 | 6.0116 | 14.72 | 2 | 105.1 | 12.1 | 20.7 | 1.9 |
| 1 0 1 | 6.0038 | 14.74 | 2 | 107.1 | 12.6 | 20.8 | 2.0 |
| 2 0 −1 | 5.9978 | 14.76 | 2 | 99.6 | 10.9 | 20.1 | 1.8 |
| 0 2 0 | 5.4273 | 16.32 | 2 | 137.6 | 16.9 | 8.0 | 0.2 |
| 1 −2 0 | 5.3797 | 16.46 | 2 | 102.1 | 9.1 | 8.3 | 0.2 |
| 1 −2 1 | 5.2643 | 16.83 | 2 | 81.4 | 5.5 | 8.0 | 0.2 |
| −2 1 1 | 5.2637 | 16.83 | 2 | 81.4 | 5.6 | 5.6 | 0.1 |
| 1 2 −2 | 5.2415 | 16.90 | 2 | 116.5 | 11.3 | 10.6 | 0.4 |
| 2 1 −1 | 5.2357 | 16.92 | 2 | 101.1 | 8.5 | 9.2 | 0.3 |
| 0 0 2 | 5.2056 | 17.02 | 2 | 84.5 | 5.8 | 8.3 | 0.2 |
| 0 2 −2 | 5.2012 | 17.03 | 2 | 144.3 | 17.0 | 8.8 | 0.3 |
| 2 0 −2 | 5.2004 | 17.04 | 2 | 110.5 | 10.0 | 6.3 | 0.1 |
| 2 0 0 | 5.1937 | 17.06 | 2 | 134.0 | 14.6 | 10.6 | 0.4 |
| 2 1 −2 | 5.1858 | 17.08 | 2 | 96.9 | 7.6 | 7.3 | 0.2 |
| −1 1 2 | 4.5282 | 19.59 | 2 | 99.1 | 6.0 | 9.3 | 0.2 |
| −1 2 1 | 4.4077 | 20.13 | 2 | 297.2 | 51.1 | 16.7 | 0.7 |
| 1 2 0 | 4.3902 | 20.21 | 2 | 290.4 | 48.4 | 14.8 | 0.5 |
| 2 −2 0 | 4.3157 | 20.56 | 2 | 276.9 | 42.5 | 18.9 | 0.8 |
| 2 2 −2 | 4.2887 | 20.69 | 2 | 289.4 | 45.8 | 19.9 | 0.9 |
| 1 −2 2 | 4.2233 | 21.02 | 2 | 282.8 | 42.3 | 24.0 | 1.3 |
| 1 2 −3 | 4.2132 | 21.07 | 2 | 275.9 | 40.1 | 22.8 | 1.2 |
| 0 2 1 | 4.0784 | 21.77 | 2 | 139.1 | 9.5 | 8.9 | 0.2 |
| −2 2 1 | 4.0369 | 22.00 | 2 | 118.6 | 6.8 | 11.5 | 0.3 |
| 1 0 −3 | 3.9360 | 22.57 | 2 | 139.8 | 8.9 | 5.9 | 0.1 |
| 2 0 −3 | 3.9343 | 22.58 | 2 | 122.1 | 6.8 | 11.5 | 0.3 |
| 2 0 1 | 3.9285 | 22.62 | 2 | 111.0 | 5.6 | 4.4 | 0.0 |
| 0 2 −3 | 3.8881 | 22.85 | 2 | 130.7 | 7.6 | 7.6 | 0.1 |
| 0 0 3 | 3.4704 | 25.65 | 2 | 508.7 | 90.3 | 44.6 | 3.0 |
| 3 0 −3 | 3.4670 | 25.67 | 2 | 507.4 | 89.7 | 45.2 | 3.1 |
| 3 0 0 | 3.4625 | 25.71 | 2 | 507.3 | 89.4 | 45.1 | 3.1 |
| −3 2 1 | 3.3373 | 26.69 | 2 | 194.4 | 12.1 | 64.3 | 5.9 |
| 3 −2 0 | 3.3083 | 26.93 | 2 | 192.5 | 11.7 | 54.3 | 4.1 |
| 2 −2 2 | 3.2668 | 27.28 | 2 | 184.3 | 10.4 | 65.1 | 5.8 |
| 1 −2 3 | 3.2530 | 27.40 | 2 | 182.5 | 10.1 | 76.6 | 7.9 |
| 1 2 −4 | 3.2492 | 27.43 | 2 | 91.3 | 2.5 | 72.7 | 7.1 |
| 0 4 −2 | 3.0871 | 28.90 | 2 | 570.7 | 88.3 | 280.3 | 96.0 |
| 2 0 −4 | 3.0058 | 29.70 | 2 | 231.0 | 13.6 | 202.9 | 47.8 |
| 2 0 2 | 3.0019 | 29.74 | 2 | 232.6 | 13.8 | 204.0 | 48.2 |
| 0 4 −1 | 2.9996 | 29.76 | 2 | 121.4 | 3.8 | 108.3 | 13.6 |
| 4 0 −2 | 2.9989 | 29.77 | 2 | 221.7 | 12.5 | 202.9 | 47.6 |
| 1 −4 1 | 2.9837 | 29.92 | 2 | 53.8 | 0.7 | 148.4 | 25.2 |
| 1 4 −2 | 2.9745 | 30.02 | 2 | 196.2 | 9.6 | 161.5 | 29.7 |
| 1 −4 2 | 2.9442 | 30.33 | 2 | 88.7 | 1.9 | 77.9 | 6.8 |
| 1 4 −3 | 2.9359 | 30.42 | 2 | 123.8 | 3.7 | 88.4 | 8.7 |
| 0 4 −3 | 2.9214 | 30.58 | 2 | 53.1 | 0.7 | 130.7 | 18.8 |
| 1 −4 0 | 2.7980 | 31.96 | 2 | 254.1 | 14.1 | 24.8 | 0.6 |
| 1 4 −1 | 2.7898 | 32.06 | 2 | 278.3 | 16.8 | 25.4 | 0.6 |
| 2 −4 1 | 2.7519 | 32.51 | 2 | 293.0 | 18.1 | 14.5 | 0.2 |
| −2 2 3 | 2.7518 | 32.51 | 2 | 688.7 | 99.8 | 319.5 | 100.0 |
| 2 2 1 | 2.7418 | 32.63 | 2 | 692.1 | 100.0 | 316.8 | 97.6 |
| 2 4 −3 | 2.7379 | 32.68 | 2 | 279.4 | 16.2 | 3.0 | 0.0 |
| −4 2 1 | 2.7042 | 33.10 | 2 | 684.3 | 94.8 | 314.4 | 93.6 |
| 1 −4 3 | 2.7032 | 33.11 | 2 | 281.9 | 16.1 | 6.1 | 0.0 |
| 1 4 −4 | 2.6972 | 33.19 | 2 | 304.2 | 18.6 | 15.3 | 0.2 |
| 4 2 −3 | 2.6909 | 33.27 | 2 | 676.6 | 91.7 | 308.1 | 89.1 |
| 2 4 −2 | 2.6758 | 33.46 | 2 | 189.5 | 7.1 | 3.2 | 0.0 |
| 2 −2 3 | 2.6595 | 33.67 | 2 | 659.3 | 84.8 | 305.2 | 85.5 |
| 2 2 −5 | 2.6558 | 33.72 | 2 | 665.2 | 86.0 | 302.9 | 83.9 |
| 2 4 −4 | 2.6208 | 34.19 | 2 | 242.1 | 11.1 | 7.8 | 0.1 |
| 3 2 −5 | 2.5774 | 34.78 | 2 | 229.8 | 9.6 | 86.1 | 6.4 |
| −1 4 1 | 2.4876 | 36.08 | 2 | 239.4 | 9.6 | 45.5 | 1.7 |
| 2 4 −1 | 2.4665 | 36.40 | 2 | 293.6 | 14.2 | 63.6 | 3.2 |
| 3 −4 0 | 2.4454 | 36.72 | 2 | 225.8 | 8.2 | 67.6 | 3.6 |
| 3 4 −3 | 2.4302 | 36.96 | 2 | 244.9 | 9.5 | 73.5 | 4.2 |
| 2 4 −5 | 2.3820 | 37.73 | 2 | 240.8 | 8.8 | 53.9 | 2.2 |
| 1 −4 4 | 2.3783 | 37.80 | 2 | 306.7 | 14.2 | 78.8 | 4.6 |
| −2 4 2 | 2.2039 | 40.92 | 2 | 434.8 | 24.0 | 135.9 | 11.9 |
| 2 4 0 | 2.1951 | 41.09 | 2 | 416.2 | 21.8 | 132.5 | 11.2 |
| −1 4 2 | 2.1621 | 41.74 | 2 | 259.8 | 8.2 | 68.0 | 2.9 |
| 4 −4 0 | 2.1578 | 41.83 | 2 | 397.0 | 19.0 | 130.6 | 10.6 |
| 4 2 0 | 2.1472 | 42.05 | 2 | 212.6 | 5.4 | 29.1 | 0.5 |
| 4 4 −4 | 2.1443 | 42.11 | 2 | 403.8 | 19.4 | 126.2 | 9.7 |
| −4 4 1 | 2.1278 | 42.45 | 2 | 227.7 | 6.1 | 53.2 | 1.7 |
| 5 2 −5 | 2.1145 | 42.73 | 2 | 222.6 | 5.7 | 20.2 | 0.2 |
| 2 −4 4 | 2.1116 | 42.79 | 2 | 395.4 | 18.0 | 122.7 | 9.0 |
| 2 4 −6 | 2.1066 | 42.90 | 2 | 375.6 | 16.1 | 118.4 | 8.3 |
| 4 2 −6 | 2.1065 | 42.90 | 2 | 217.6 | 5.4 | 23.1 | 0.3 |
| 1 −2 5 | 2.1002 | 43.03 | 2 | 219.1 | 5.4 | 22.3 | 0.3 |
| 4 −4 1 | 2.0984 | 43.07 | 2 | 245.9 | 6.8 | 59.0 | 2.0 |
| 3 4 −6 | 2.0694 | 43.71 | 2 | 223.6 | 5.5 | 72.1 | 3.0 |
| 3 0 −6 | 2.0039 | 45.21 | 2 | 411.5 | 17.2 | 30.6 | 0.5 |
| 3 0 3 | 2.0013 | 45.28 | 2 | 410.2 | 17.0 | 31.1 | 0.5 |
| 6 0 −3 | 1.9993 | 45.32 | 2 | 408.9 | 16.9 | 31.5 | 0.5 |
| 1 −6 1 | 1.9746 | 45.92 | 2 | 262.3 | 6.7 | 37.3 | 0.7 |
| 1 6 −2 | 1.9705 | 46.02 | 2 | 250.6 | 6.1 | 34.8 | 0.6 |
| 2 6 −4 | 1.9429 | 46.71 | 2 | 265.5 | 6.6 | 38.7 | 0.8 |
| 1 −6 4 | 1.9241 | 47.20 | 2 | 255.9 | 6.0 | 38.1 | 0.7 |
| 5 4 −4 | 1.8857 | 48.22 | 2 | 284.4 | 7.1 | 79.5 | 3.1 |
| −1 4 3 | 1.8742 | 48.54 | 2 | 252.6 | 5.5 | 14.9 | 0.1 |
| 1 4 2 | 1.8713 | 48.62 | 2 | 267.7 | 6.2 | 19.3 | 0.2 |
| 2 −6 0 | 1.8549 | 49.07 | 2 | 156.9 | 2.1 | 117.4 | 6.5 |
| 2 6 −2 | 1.8479 | 49.27 | 2 | 53.5 | 0.2 | 108.8 | 5.5 |
| 2 4 −7 | 1.8478 | 49.27 | 2 | 270.5 | 6.1 | 69.1 | 2.2 |
| −5 4 2 | 1.8473 | 49.29 | 2 | 258.6 | 5.6 | 16.3 | 0.1 |
| 3 −6 1 | 1.8346 | 49.65 | 2 | 232.2 | 4.4 | 154.6 | 11.0 |
| 3 6 −4 | 1.8250 | 49.93 | 2 | 53.1 | 0.2 | 146.3 | 9.8 |
| 1 −6 5 | 1.7916 | 50.93 | 2 | 198.1 | 3.0 | 152.0 | 10.2 |
| 1 6 −6 | 1.7890 | 51.01 | 2 | 123.6 | 1.2 | 151.3 | 10.1 |
| 0 0 6 | 1.7352 | 52.71 | 2 | 753.3 | 40.6 | 346.1 | 50.0 |
| −2 6 1 | 1.7350 | 52.71 | 2 | 319.8 | 7.3 | 134.6 | 7.6 |
| 6 0 −6 | 1.7335 | 52.77 | 2 | 751.8 | 40.4 | 346.0 | 49.9 |
| 6 0 0 | 1.7312 | 52.84 | 2 | 751.9 | 40.3 | 347.0 | 50.0 |
| 2 6 −1 | 1.7290 | 52.91 | 2 | 331.7 | 7.8 | 130.3 | 7.0 |
| −1 6 1 | 1.7159 | 53.35 | 2 | 207.5 | 3.0 | 151.2 | 9.4 |
| 1 6 0 | 1.7129 | 53.45 | 2 | 130.2 | 1.2 | 150.9 | 9.3 |
| 5 −4 2 | 1.7088 | 53.59 | 2 | 76.2 | 0.4 | 127.9 | 6.6 |
| 4 −6 1 | 1.7019 | 53.82 | 2 | 311.9 | 6.6 | 124.1 | 6.2 |
| 5 4 −7 | 1.7019 | 53.82 | 2 | 70.4 | 0.3 | 128.2 | 6.6 |
| 4 6 −5 | 1.6920 | 54.16 | 2 | 304.8 | 6.3 | 115.7 | 5.3 |
| 4 −6 2 | 1.6688 | 54.98 | 2 | 95.0 | 0.6 | 121.6 | 5.8 |
| 2 6 −7 | 1.6635 | 55.17 | 2 | 298.8 | 5.8 | 108.5 | 4.6 |
| 4 6 −6 | 1.6598 | 55.30 | 2 | 173.6 | 1.9 | 128.1 | 6.3 |
| 3 −6 4 | 1.6524 | 55.57 | 2 | 103.5 | 0.7 | 160.7 | 9.9 |
| 3 6 −7 | 1.6463 | 55.79 | 2 | 265.2 | 4.4 | 170.1 | 11.0 |
| −3 6 2 | 1.5930 | 57.83 | 2 | 90.0 | 0.5 | 154.4 | 8.6 |
| 3 6 −1 | 1.5859 | 58.12 | 2 | 252.1 | 3.6 | 163.9 | 9.6 |
| 5 −6 0 | 1.5670 | 58.89 | 2 | 137.4 | 1.1 | 156.8 | 8.6 |
| 1 −4 7 | 1.5669 | 58.89 | 2 | 49.5 | 0.1 | 141.4 | 7.0 |
| 1 4 −8 | 1.5661 | 58.93 | 2 | 108.7 | 0.7 | 148.9 | 7.8 |
| 5 6 −5 | 1.5570 | 59.30 | 2 | 222.2 | 2.7 | 162.6 | 9.2 |
| 0 4 4 | 1.5450 | 59.81 | 2 | 350.4 | 6.6 | 256.9 | 22.6 |
| 1 −8 3 | 1.5335 | 60.31 | 2 | 244.8 | 3.2 | 180.7 | 11.0 |
| −6 4 4 | 1.5310 | 60.42 | 2 | 336.2 | 5.9 | 251.7 | 21.3 |
| 1 8 −4 | 1.5310 | 60.42 | 2 | 371.8 | 7.3 | 183.8 | 11.4 |
| 2 −6 6 | 1.5272 | 60.58 | 2 | 164.1 | 1.4 | 132.0 | 5.8 |
| 6 4 −2 | 1.5222 | 60.80 | 2 | 343.8 | 6.1 | 237.0 | 18.7 |
| 0 8 −5 | 1.5163 | 61.06 | 2 | 252.3 | 3.3 | 130.9 | 5.7 |
| 4 0 −8 | 1.5029 | 61.67 | 2 | 121.7 | 0.7 | 167.7 | 9.2 |
| 4 0 4 | 1.5009 | 61.76 | 2 | 119.6 | 0.7 | 167.0 | 9.1 |
| 8 0 −4 | 1.4994 | 61.82 | 2 | 128.7 | 0.8 | 167.8 | 9.2 |
| 6 −4 2 | 1.4981 | 61.89 | 2 | 319.6 | 5.1 | 228.2 | 16.9 |
| 6 4 −8 | 1.4927 | 62.13 | 2 | 328.2 | 5.3 | 213.1 | 14.7 |
| 0 4 −8 | 1.4823 | 62.62 | 2 | 316.7 | 4.9 | 208.0 | 13.8 |
| −4 2 7 | 1.4756 | 62.94 | 2 | 430.7 | 8.9 | 273.1 | 23.6 |
| 4 2 3 | 1.4716 | 63.13 | 2 | 427.5 | 8.7 | 269.3 | 22.9 |
| −8 2 3 | 1.4592 | 63.73 | 2 | 407.0 | 7.7 | 264.4 | 21.8 |
| 8 2 −5 | 1.4550 | 63.93 | 2 | 408.4 | 7.7 | 254.3 | 20.0 |
| 4 −2 5 | 1.4457 | 64.39 | 2 | 402.9 | 7.4 | 249.8 | 19.1 |
| 4 2 −9 | 1.4453 | 64.41 | 2 | 398.1 | 7.2 | 242.8 | 18.1 |
| 7 −4 1 | 1.4021 | 66.65 | 2 | 40.4 | 0.1 | 136.8 | 5.5 |
| 7 4 −8 | 1.3967 | 66.94 | 2 | 137.0 | 0.8 | 153.5 | 6.8 |

### Ordering F3-88

DFT's static cell, in P1, has a = 11.835, b = 12.378 and c = 13.152 Å, with α = 116.0°, β = 116.7° and γ = 90.0°. The thermal strain comes from the learned potential's phonons in twelve strained cells. To first order it is the elastic compliance times Σ E·γ/V, where E is a mode's energy with its zero-point part, γ its Grüneisen tensor and V the volume. At 300 K that gives 1.82%, −0.19% and −0.15% along a, b and c. The cell then has a = 12.050, b = 12.358 and c = 13.130 Å, with α = 114.2°, β = 117.4° and γ = 89.8°, which is 2.9% larger in volume. The fractional coordinates are left as DFT's.

#### Thermal motion

An atom of mass m has U = Σ E·e·e*/(m·ω²), averaged over the mesh's wave vectors and summed over the branches, where E is a mode's energy with its zero-point part and e the atom's part of its eigenvector. These come from the learned potential's harmonic phonons, on a mesh of 6×6×6. A finite mesh misses a little of the longest waves' motion. At 300 K the distinct sites have the following, in Å², with B = 8π²U for the mean.

| Element and Wyckoff letter | x | y | z | Least U | Middle | Greatest | Mean U | B |
| --- | --- | --- | --- | --- | --- | --- | --- | --- |
| Cl a | 0.1734 | 0.9578 | 0.6748 | 0.0155 | 0.0223 | 0.0376 | 0.0251 | 1.98 |
| Cl a | 0.3357 | 0.8822 | 0.5078 | 0.0149 | 0.0221 | 0.0348 | 0.0240 | 1.89 |
| Cl a | 0.5008 | 0.0336 | 0.8364 | 0.0153 | 0.0215 | 0.0431 | 0.0266 | 2.10 |
| Cl a | 0.6639 | 0.7705 | 0.1674 | 0.0152 | 0.0298 | 0.0370 | 0.0273 | 2.16 |
| Cl a | 0.8303 | 0.9241 | 0.4968 | 0.0152 | 0.0285 | 0.0401 | 0.0279 | 2.21 |
| Cl a | 0.5024 | 0.8472 | 0.3333 | 0.0148 | 0.0306 | 0.0353 | 0.0269 | 2.13 |
| Cl a | 0.6652 | 0.1729 | 0.4960 | 0.0150 | 0.0286 | 0.0383 | 0.0273 | 2.16 |
| Cl a | 0.5029 | 0.0200 | 0.1660 | 0.0156 | 0.0326 | 0.0359 | 0.0280 | 2.21 |
| Cl a | 0.8289 | 0.0964 | 0.3308 | 0.0149 | 0.0336 | 0.0361 | 0.0282 | 2.23 |
| Cl a | 0.5001 | 0.2093 | 0.6749 | 0.0152 | 0.0218 | 0.0361 | 0.0244 | 1.92 |
| Cl a | 0.3351 | 0.2840 | 0.8370 | 0.0151 | 0.0217 | 0.0399 | 0.0256 | 2.02 |
| Cl a | 0.1716 | 0.1314 | 0.5089 | 0.0152 | 0.0224 | 0.0346 | 0.0241 | 1.90 |
| Cl a | 0.1586 | 0.4510 | 0.9914 | 0.0149 | 0.0248 | 0.0333 | 0.0243 | 1.92 |
| Cl a | 0.9975 | 0.0286 | 0.1596 | 0.0150 | 0.0261 | 0.0327 | 0.0246 | 1.94 |
| Cl a | 0.8316 | 0.3764 | 0.8310 | 0.0150 | 0.0263 | 0.0331 | 0.0248 | 1.96 |
| Cl a | 0.8324 | 0.2008 | 0.9923 | 0.0151 | 0.0249 | 0.0332 | 0.0244 | 1.93 |
| Cl a | 0.0002 | 0.1263 | 0.8327 | 0.0150 | 0.0252 | 0.0375 | 0.0259 | 2.04 |
| Cl a | 0.1605 | 0.7786 | 0.1595 | 0.0150 | 0.0258 | 0.0298 | 0.0235 | 1.86 |
| K a | 0.6659 | 0.9082 | 0.0008 | 0.0274 | 0.0410 | 0.0713 | 0.0466 | 3.68 |
| Tl a | 0.6671 | 0.0025 | 0.6628 | 0.0316 | 0.0423 | 0.0749 | 0.0496 | 3.92 |
| V a | 0.3362 | 0.0838 | 0.6736 | 0.0155 | 0.0165 | 0.0172 | 0.0164 | 1.29 |
| V a | 0.6655 | 0.9717 | 0.3319 | 0.0158 | 0.0162 | 0.0306 | 0.0209 | 1.65 |
| V a | 0.9974 | 0.0768 | 0.9952 | 0.0160 | 0.0161 | 0.0201 | 0.0174 | 1.37 |
| V a | 0.9965 | 0.3265 | 0.9941 | 0.0158 | 0.0160 | 0.0206 | 0.0174 | 1.38 |
| V a | 0.3366 | 0.8333 | 0.6717 | 0.0157 | 0.0164 | 0.0171 | 0.0164 | 1.29 |
| V a | 0.6666 | 0.7223 | 0.3332 | 0.0158 | 0.0162 | 0.0304 | 0.0208 | 1.64 |
| Tl a | 0.3340 | 0.6622 | 0.0023 | 0.0283 | 0.0410 | 0.0663 | 0.0452 | 3.57 |
| Rb a | 0.9984 | 0.8326 | 0.3320 | 0.0248 | 0.0275 | 0.0556 | 0.0360 | 2.84 |
| Rb a | 0.3327 | 0.0818 | 0.3320 | 0.0251 | 0.0276 | 0.0563 | 0.0364 | 2.87 |
| Tl a | 0.9939 | 0.2507 | 0.6613 | 0.0313 | 0.0432 | 0.0730 | 0.0492 | 3.88 |
| Cl a | 0.1727 | 0.4590 | 0.6737 | 0.0151 | 0.0218 | 0.0362 | 0.0244 | 1.92 |
| Cl a | 0.3361 | 0.3807 | 0.5083 | 0.0152 | 0.0225 | 0.0369 | 0.0249 | 1.96 |
| Cl a | 0.4999 | 0.5349 | 0.8350 | 0.0153 | 0.0211 | 0.0431 | 0.0265 | 2.09 |
| Cl a | 0.6623 | 0.2708 | 0.1671 | 0.0154 | 0.0317 | 0.0358 | 0.0276 | 2.18 |
| Cl a | 0.8294 | 0.4231 | 0.4975 | 0.0152 | 0.0309 | 0.0390 | 0.0284 | 2.24 |
| Cl a | 0.5022 | 0.3477 | 0.3337 | 0.0151 | 0.0350 | 0.0365 | 0.0289 | 2.28 |
| Cl a | 0.6684 | 0.6741 | 0.4985 | 0.0149 | 0.0313 | 0.0398 | 0.0287 | 2.26 |
| Cl a | 0.5037 | 0.5211 | 0.1687 | 0.0156 | 0.0296 | 0.0355 | 0.0269 | 2.12 |
| Cl a | 0.8319 | 0.5987 | 0.3359 | 0.0149 | 0.0323 | 0.0360 | 0.0277 | 2.19 |
| Cl a | 0.5010 | 0.7077 | 0.6734 | 0.0154 | 0.0222 | 0.0373 | 0.0250 | 1.97 |
| Cl a | 0.3350 | 0.7843 | 0.8347 | 0.0152 | 0.0212 | 0.0468 | 0.0277 | 2.19 |
| Cl a | 0.1713 | 0.6314 | 0.5073 | 0.0152 | 0.0225 | 0.0368 | 0.0248 | 1.96 |
| Cl a | 0.1595 | 0.9511 | 0.9916 | 0.0151 | 0.0256 | 0.0349 | 0.0252 | 1.99 |
| Cl a | 0.9979 | 0.5290 | 0.1590 | 0.0149 | 0.0262 | 0.0304 | 0.0238 | 1.88 |
| Cl a | 0.8325 | 0.8766 | 0.8325 | 0.0151 | 0.0254 | 0.0410 | 0.0272 | 2.14 |
| Cl a | 0.8311 | 0.7008 | 0.9905 | 0.0150 | 0.0255 | 0.0353 | 0.0253 | 2.00 |
| Cl a | 0.9980 | 0.6270 | 0.8309 | 0.0148 | 0.0263 | 0.0375 | 0.0262 | 2.07 |
| Cl a | 0.1614 | 0.2792 | 0.1591 | 0.0152 | 0.0269 | 0.0326 | 0.0249 | 1.96 |
| Tl a | 0.6679 | 0.4134 | 0.0032 | 0.0288 | 0.0393 | 0.0651 | 0.0444 | 3.51 |
| K a | 0.6674 | 0.5026 | 0.6619 | 0.0306 | 0.0413 | 0.0841 | 0.0520 | 4.11 |
| V a | 0.3355 | 0.5834 | 0.6714 | 0.0158 | 0.0163 | 0.0170 | 0.0164 | 1.29 |
| V a | 0.6664 | 0.4723 | 0.3334 | 0.0160 | 0.0162 | 0.0301 | 0.0208 | 1.64 |
| V a | 0.9962 | 0.5765 | 0.9936 | 0.0155 | 0.0160 | 0.0205 | 0.0174 | 1.37 |
| V a | 0.9974 | 0.8268 | 0.9948 | 0.0157 | 0.0163 | 0.0202 | 0.0174 | 1.37 |
| V a | 0.3356 | 0.3340 | 0.6734 | 0.0156 | 0.0163 | 0.0172 | 0.0164 | 1.29 |
| V a | 0.6654 | 0.2217 | 0.3321 | 0.0160 | 0.0162 | 0.0301 | 0.0208 | 1.64 |
| K a | 0.3354 | 0.1591 | 0.0024 | 0.0275 | 0.0405 | 0.0717 | 0.0466 | 3.68 |
| Rb a | 0.9981 | 0.3327 | 0.3319 | 0.0246 | 0.0284 | 0.0572 | 0.0367 | 2.90 |
| Rb a | 0.3335 | 0.5839 | 0.3322 | 0.0246 | 0.0284 | 0.0559 | 0.0363 | 2.87 |
| K a | 0.9949 | 0.7535 | 0.6630 | 0.0298 | 0.0409 | 0.0929 | 0.0545 | 4.31 |

| T (K) | Mean U of Cl | Mean U of K | Mean U of Tl | Mean U of V | Mean U of Rb |
| --- | --- | --- | --- | --- | --- |
| 0 | 0.0039 | 0.0064 | 0.0028 | 0.0024 | 0.0038 |
| 100 | 0.0096 | 0.0175 | 0.0159 | 0.0067 | 0.0125 |
| 200 | 0.0177 | 0.0336 | 0.0314 | 0.0123 | 0.0244 |
| 300 | 0.0260 | 0.0499 | 0.0471 | 0.0182 | 0.0364 |
| 400 | 0.0345 | 0.0664 | 0.0627 | 0.0241 | 0.0484 |
| 600 | 0.0515 | 0.0993 | 0.0941 | 0.0360 | 0.0725 |
| 900 | 0.0771 | 0.1489 | 0.1411 | 0.0539 | 0.1086 |

#### The strongest X-ray line, worked through

For 2 2 1, d = 2.7692 Å, so 2θ = 32.30° and sin θ/λ = 0.1806 per Å. Each element's sum is over its atoms in the calculated cell of 60, and holds their phases and thermal factors.

| Element | f (electrons) | Sum, real part | Imaginary part |
| --- | --- | --- | --- |
| Cl | 12.59 | 23.248 | 14.326 |
| K | 14.32 | 2.715 | 1.403 |
| Tl | 70.38 | 2.695 | 1.446 |
| V | 17.63 | 0.003 | 0.003 |
| Rb | 30.28 | 2.832 | 1.524 |

Adding f times each sum gives |F| = 700.0 electrons. The line's strength is |F|² times the number of equivalent reflections, 2, times the Lorentz and polarisation factor (1 + cos²2θ)/(sin²θ·cos θ) = 23.1. Neutrons have the same form without the factor 1 + cos²2θ.

#### Lines

From 2θ = 3.1° to 70°, 470 distinct reflections reach 1% of the strongest for X-rays or for neutrons. These are the 150 strongest. Reflections that overlap are listed apart.

| h k l | d (Å) | 2θ (°) | Equivalents | X-ray F (electrons) | X-ray strength (strongest = 100) | Neutron F (fm) | Neutron strength (strongest = 100) |
| --- | --- | --- | --- | --- | --- | --- | --- |
| 0 1 0 | 10.9704 | 8.05 | 2 | 46.0 | 7.6 | 3.4 | 0.2 |
| 0 0 1 | 10.3493 | 8.54 | 2 | 59.4 | 11.2 | 1.3 | 0.0 |
| 0 1 −1 | 10.2412 | 8.63 | 2 | 168.0 | 87.5 | 13.5 | 2.3 |
| 1 1 −1 | 8.6271 | 10.25 | 2 | 120.7 | 31.9 | 9.5 | 0.8 |
| 1 −1 0 | 8.6026 | 10.27 | 2 | 122.3 | 32.6 | 9.8 | 0.9 |
| 1 1 0 | 6.8128 | 12.98 | 2 | 91.9 | 11.5 | 7.4 | 0.3 |
| −1 1 1 | 6.8001 | 13.01 | 2 | 90.7 | 11.1 | 7.3 | 0.3 |
| 1 1 −2 | 6.4550 | 13.71 | 2 | 140.0 | 23.8 | 11.1 | 0.6 |
| 1 −1 1 | 6.4452 | 13.73 | 2 | 141.7 | 24.3 | 11.2 | 0.6 |
| 0 1 1 | 6.2310 | 14.20 | 2 | 118.7 | 15.9 | 9.6 | 0.4 |
| 2 0 −1 | 6.0251 | 14.69 | 2 | 105.8 | 11.8 | 20.9 | 1.9 |
| 1 0 1 | 5.9878 | 14.78 | 2 | 96.0 | 9.6 | 19.2 | 1.6 |
| 1 0 −2 | 5.9873 | 14.78 | 2 | 96.8 | 9.8 | 19.3 | 1.6 |
| 0 1 −2 | 5.8289 | 15.19 | 2 | 110.8 | 12.1 | 8.7 | 0.3 |
| 2 1 −1 | 5.2868 | 16.76 | 2 | 135.4 | 14.8 | 11.5 | 0.4 |
| −2 1 1 | 5.2753 | 16.79 | 2 | 140.6 | 15.9 | 11.7 | 0.5 |
| 2 1 −2 | 5.1983 | 17.04 | 2 | 85.4 | 5.7 | 7.5 | 0.2 |
| 2 −1 0 | 5.1878 | 17.08 | 2 | 83.6 | 5.4 | 7.1 | 0.2 |
| 1 1 1 | 4.5489 | 19.50 | 2 | 133.0 | 10.5 | 11.8 | 0.4 |
| −1 1 2 | 4.5449 | 19.52 | 2 | 136.6 | 11.0 | 11.9 | 0.4 |
| 1 2 0 | 4.4504 | 19.93 | 2 | 290.3 | 47.6 | 14.7 | 0.5 |
| −1 2 1 | 4.4434 | 19.97 | 2 | 291.0 | 47.7 | 14.5 | 0.5 |
| 2 1 0 | 4.3347 | 20.47 | 2 | 111.7 | 6.7 | 9.8 | 0.2 |
| −2 1 2 | 4.3280 | 20.50 | 2 | 114.4 | 7.0 | 9.9 | 0.2 |
| 2 2 −2 | 4.3135 | 20.57 | 2 | 287.3 | 43.7 | 18.6 | 0.8 |
| 2 −2 0 | 4.3013 | 20.63 | 2 | 287.2 | 43.4 | 18.3 | 0.8 |
| 2 1 −3 | 4.1919 | 21.18 | 2 | 115.4 | 6.6 | 10.1 | 0.2 |
| 2 −1 1 | 4.1867 | 21.20 | 2 | 119.6 | 7.1 | 10.5 | 0.2 |
| 1 2 −3 | 4.1578 | 21.35 | 2 | 274.9 | 37.0 | 24.0 | 1.2 |
| 1 −2 2 | 4.1525 | 21.38 | 2 | 274.5 | 36.8 | 23.9 | 1.2 |
| 0 3 −1 | 4.0898 | 21.71 | 2 | 145.4 | 10.0 | 12.4 | 0.3 |
| 0 1 2 | 4.0201 | 22.09 | 2 | 153.8 | 10.8 | 13.5 | 0.4 |
| 3 1 −2 | 3.8221 | 23.25 | 2 | 111.7 | 5.1 | 10.4 | 0.2 |
| 1 3 −1 | 3.7341 | 23.81 | 2 | 132.8 | 6.9 | 11.4 | 0.2 |
| 1 −3 0 | 3.7280 | 23.85 | 2 | 131.1 | 6.7 | 11.7 | 0.2 |
| 3 1 −1 | 3.6141 | 24.61 | 2 | 155.4 | 8.8 | 13.6 | 0.3 |
| −3 1 2 | 3.6085 | 24.65 | 2 | 145.2 | 7.7 | 12.9 | 0.3 |
| 3 0 0 | 3.4715 | 25.64 | 2 | 508.3 | 86.3 | 44.6 | 3.0 |
| 3 0 −3 | 3.4712 | 25.64 | 2 | 508.9 | 86.5 | 44.5 | 3.0 |
| 0 0 3 | 3.4498 | 25.80 | 2 | 506.7 | 84.6 | 45.0 | 3.0 |
| 2 3 −3 | 3.3190 | 26.84 | 2 | 135.6 | 5.6 | 11.4 | 0.2 |
| 2 −3 1 | 3.3107 | 26.91 | 2 | 129.3 | 5.0 | 11.6 | 0.2 |
| 2 −1 2 | 3.2339 | 27.56 | 2 | 132.6 | 5.0 | 13.7 | 0.2 |
| 2 2 −4 | 3.2275 | 27.62 | 2 | 38.0 | 0.4 | 73.5 | 7.0 |
| 2 −2 2 | 3.2226 | 27.66 | 2 | 37.8 | 0.4 | 73.6 | 7.0 |
| 0 4 −2 | 3.0801 | 28.97 | 2 | 569.0 | 83.5 | 280.8 | 93.2 |
| 3 1 −4 | 3.0393 | 29.36 | 2 | 150.4 | 5.7 | 14.5 | 0.2 |
| 0 4 −1 | 3.0173 | 29.58 | 2 | 20.8 | 0.1 | 156.3 | 27.8 |
| 4 0 −2 | 3.0126 | 29.63 | 2 | 236.0 | 13.7 | 204.7 | 47.4 |
| 2 0 2 | 2.9939 | 29.82 | 2 | 221.6 | 11.9 | 201.9 | 45.6 |
| 2 0 −4 | 2.9936 | 29.82 | 2 | 223.0 | 12.1 | 202.1 | 45.7 |
| 1 4 −2 | 2.9878 | 29.88 | 2 | 41.3 | 0.4 | 97.7 | 10.6 |
| 1 −4 1 | 2.9837 | 29.92 | 2 | 40.8 | 0.4 | 98.0 | 10.7 |
| 1 4 −3 | 2.9245 | 30.54 | 2 | 90.6 | 1.9 | 138.1 | 20.4 |
| 1 −4 2 | 2.9207 | 30.58 | 2 | 91.4 | 1.9 | 138.5 | 20.5 |
| 0 4 −3 | 2.8911 | 30.91 | 2 | 30.1 | 0.2 | 71.9 | 5.4 |
| 1 4 −1 | 2.8195 | 31.71 | 2 | 264.3 | 14.8 | 28.0 | 0.8 |
| 1 −4 0 | 2.8160 | 31.75 | 2 | 262.7 | 14.6 | 28.5 | 0.8 |
| 2 2 1 | 2.7692 | 32.30 | 2 | 700.0 | 100.0 | 322.3 | 100.0 |
| −2 2 3 | 2.7657 | 32.34 | 2 | 699.1 | 99.5 | 322.2 | 99.7 |
| 2 4 −3 | 2.7457 | 32.59 | 2 | 277.7 | 15.4 | 9.5 | 0.1 |
| 2 −4 1 | 2.7394 | 32.66 | 2 | 276.7 | 15.3 | 9.9 | 0.1 |
| 4 2 −3 | 2.7093 | 33.04 | 2 | 675.4 | 88.7 | 311.5 | 89.6 |
| −4 2 1 | 2.7032 | 33.11 | 2 | 673.7 | 87.8 | 311.0 | 88.9 |
| 1 4 −4 | 2.6679 | 33.56 | 2 | 299.1 | 16.8 | 13.9 | 0.2 |
| 1 −4 3 | 2.6650 | 33.60 | 2 | 298.6 | 16.7 | 13.8 | 0.2 |
| 2 2 −5 | 2.6249 | 34.13 | 2 | 657.9 | 78.4 | 299.5 | 78.0 |
| 2 −2 3 | 2.6223 | 34.16 | 2 | 656.9 | 78.0 | 299.1 | 77.6 |
| 0 4 −4 | 2.5603 | 35.02 | 2 | 232.7 | 9.3 | 12.9 | 0.1 |
| 1 2 −5 | 2.5309 | 35.44 | 2 | 162.9 | 4.4 | 78.3 | 5.0 |
| 3 4 −4 | 2.4132 | 37.23 | 2 | 275.8 | 11.4 | 67.6 | 3.4 |
| 3 −4 1 | 2.4068 | 37.33 | 2 | 275.1 | 11.3 | 67.2 | 3.3 |
| 2 4 −5 | 2.3583 | 38.13 | 2 | 192.1 | 5.2 | 77.2 | 4.2 |
| 2 −4 3 | 2.3544 | 38.19 | 2 | 192.2 | 5.2 | 77.2 | 4.2 |
| 2 4 0 | 2.2252 | 40.51 | 2 | 431.0 | 23.1 | 138.5 | 12.2 |
| −2 4 2 | 2.2217 | 40.57 | 2 | 431.7 | 23.1 | 138.4 | 12.2 |
| 3 4 −1 | 2.1667 | 41.65 | 2 | 216.6 | 5.5 | 57.3 | 2.0 |
| −3 4 2 | 2.1619 | 41.75 | 2 | 217.4 | 5.5 | 57.6 | 2.0 |
| 4 4 −4 | 2.1568 | 41.85 | 2 | 409.9 | 19.4 | 128.2 | 9.9 |
| 4 −4 0 | 2.1506 | 41.98 | 2 | 407.8 | 19.1 | 127.7 | 9.7 |
| 5 2 −5 | 2.1184 | 42.65 | 2 | 222.9 | 5.5 | 20.3 | 0.2 |
| 5 −2 0 | 2.1149 | 42.72 | 2 | 222.2 | 5.4 | 20.0 | 0.2 |
| 2 4 −6 | 2.0789 | 43.50 | 2 | 372.1 | 14.7 | 117.1 | 7.7 |
| 2 −4 4 | 2.0762 | 43.56 | 2 | 370.3 | 14.5 | 116.7 | 7.6 |
| 1 2 −6 | 2.0705 | 43.68 | 2 | 223.7 | 5.3 | 14.3 | 0.1 |
| 1 −2 5 | 2.0699 | 43.70 | 2 | 222.7 | 5.2 | 14.3 | 0.1 |
| 6 0 −3 | 2.0084 | 45.11 | 2 | 410.9 | 16.5 | 31.8 | 0.5 |
| 3 0 3 | 1.9959 | 45.40 | 2 | 409.1 | 16.1 | 30.3 | 0.5 |
| 3 0 −6 | 1.9958 | 45.41 | 2 | 410.2 | 16.2 | 30.3 | 0.5 |
| 1 6 −2 | 1.9850 | 45.67 | 2 | 249.9 | 5.9 | 33.5 | 0.6 |
| 1 −6 1 | 1.9832 | 45.71 | 2 | 250.1 | 5.9 | 33.4 | 0.6 |
| 2 6 −4 | 1.9453 | 46.65 | 2 | 247.9 | 5.6 | 32.3 | 0.5 |
| 2 −6 2 | 1.9420 | 46.74 | 2 | 247.1 | 5.5 | 32.3 | 0.5 |
| 1 6 −5 | 1.9040 | 47.73 | 2 | 243.2 | 5.1 | 32.6 | 0.5 |
| 1 −6 4 | 1.9024 | 47.77 | 2 | 242.9 | 5.1 | 32.6 | 0.5 |
| 1 4 2 | 1.8928 | 48.03 | 2 | 266.7 | 6.0 | 15.7 | 0.1 |
| −1 4 3 | 1.8917 | 48.06 | 2 | 265.1 | 5.9 | 15.5 | 0.1 |
| 1 6 −1 | 1.8772 | 48.45 | 2 | 170.9 | 2.4 | 125.8 | 7.4 |
| 1 −6 0 | 1.8756 | 48.50 | 2 | 170.3 | 2.4 | 125.0 | 7.3 |
| 4 4 −1 | 1.8755 | 48.50 | 2 | 254.0 | 5.3 | 7.4 | 0.0 |
| −4 4 3 | 1.8714 | 48.61 | 2 | 253.0 | 5.3 | 7.6 | 0.0 |
| 3 4 −7 | 1.8304 | 49.77 | 2 | 267.3 | 5.6 | 74.8 | 2.5 |
| 3 −4 4 | 1.8277 | 49.85 | 2 | 267.0 | 5.5 | 75.2 | 2.5 |
| 3 6 −5 | 1.8123 | 50.31 | 2 | 109.6 | 0.9 | 117.4 | 6.0 |
| 3 −6 2 | 1.8082 | 50.43 | 2 | 107.5 | 0.9 | 116.1 | 5.9 |
| 2 6 −6 | 1.7781 | 51.34 | 2 | 103.4 | 0.8 | 164.3 | 11.4 |
| 2 −6 4 | 1.7755 | 51.42 | 2 | 102.7 | 0.8 | 164.0 | 11.4 |
| 2 6 −1 | 1.7509 | 52.20 | 2 | 333.8 | 7.8 | 139.4 | 8.0 |
| −2 6 1 | 1.7483 | 52.28 | 2 | 332.6 | 7.7 | 139.1 | 7.9 |
| 6 0 0 | 1.7357 | 52.69 | 2 | 752.5 | 38.8 | 346.2 | 48.6 |
| 6 0 −6 | 1.7356 | 52.70 | 2 | 754.6 | 39.0 | 346.9 | 48.8 |
| 0 0 6 | 1.7249 | 53.05 | 2 | 744.3 | 37.4 | 342.2 | 47.0 |
| 3 6 −2 | 1.7190 | 53.24 | 2 | 136.9 | 1.3 | 121.6 | 5.9 |
| −3 6 1 | 1.7155 | 53.36 | 2 | 136.8 | 1.2 | 121.6 | 5.9 |
| 4 6 −5 | 1.6990 | 53.92 | 2 | 310.0 | 6.2 | 122.2 | 5.8 |
| 4 −6 1 | 1.6945 | 54.08 | 2 | 308.3 | 6.1 | 121.4 | 5.7 |
| 4 6 −4 | 1.6942 | 54.09 | 2 | 137.3 | 1.2 | 169.0 | 11.1 |
| 4 −6 0 | 1.6897 | 54.24 | 2 | 136.2 | 1.2 | 168.5 | 11.0 |
| 0 4 −7 | 1.6590 | 55.33 | 2 | 40.8 | 0.1 | 146.1 | 8.0 |
| 1 6 −7 | 1.6139 | 57.02 | 2 | 204.4 | 2.4 | 143.1 | 7.3 |
| 2 6 0 | 1.6133 | 57.04 | 2 | 133.4 | 1.0 | 164.7 | 9.7 |
| 1 −6 6 | 1.6130 | 57.05 | 2 | 202.7 | 2.3 | 141.8 | 7.2 |
| −2 6 2 | 1.6113 | 57.12 | 2 | 132.6 | 1.0 | 164.7 | 9.7 |
| 6 4 −7 | 1.5820 | 58.28 | 2 | 11.2 | 0.0 | 144.7 | 7.2 |
| 6 −4 1 | 1.5784 | 58.42 | 2 | 11.4 | 0.0 | 144.5 | 7.2 |
| 5 4 −8 | 1.5649 | 58.98 | 2 | 33.7 | 0.1 | 122.6 | 5.1 |
| 0 4 4 | 1.5577 | 59.27 | 2 | 352.4 | 6.5 | 269.8 | 24.5 |
| 5 6 −6 | 1.5538 | 59.44 | 2 | 189.5 | 1.9 | 140.3 | 6.6 |
| 5 −6 1 | 1.5495 | 59.62 | 2 | 189.6 | 1.9 | 140.3 | 6.6 |
| 0 8 −3 | 1.5409 | 59.99 | 2 | 270.4 | 3.7 | 202.3 | 13.5 |
| 6 4 −2 | 1.5399 | 60.03 | 2 | 344.7 | 6.1 | 253.5 | 21.2 |
| −6 4 4 | 1.5365 | 60.18 | 2 | 343.8 | 6.0 | 252.7 | 21.0 |
| 1 8 −5 | 1.5154 | 61.10 | 2 | 290.7 | 4.1 | 141.2 | 6.4 |
| 1 −8 4 | 1.5144 | 61.15 | 2 | 291.9 | 4.2 | 142.1 | 6.5 |
| 3 6 −8 | 1.5100 | 61.34 | 2 | 136.2 | 0.9 | 132.2 | 5.6 |
| 3 −6 5 | 1.5077 | 61.45 | 2 | 137.4 | 0.9 | 132.5 | 5.6 |
| 8 0 −4 | 1.5063 | 61.51 | 2 | 112.4 | 0.6 | 166.8 | 8.9 |
| 4 0 4 | 1.4970 | 61.94 | 2 | 127.0 | 0.8 | 166.3 | 8.7 |
| 4 0 −8 | 1.4968 | 61.94 | 2 | 126.5 | 0.8 | 166.6 | 8.7 |
| 6 4 −8 | 1.4888 | 62.32 | 2 | 323.3 | 4.9 | 214.3 | 14.3 |
| 6 −4 2 | 1.4859 | 62.45 | 2 | 319.9 | 4.8 | 212.6 | 14.1 |
| 4 2 3 | 1.4783 | 62.81 | 2 | 427.1 | 8.4 | 275.7 | 23.5 |
| −4 2 7 | 1.4772 | 62.86 | 2 | 428.9 | 8.5 | 276.0 | 23.5 |
| 8 2 −5 | 1.4641 | 63.49 | 2 | 421.1 | 8.0 | 261.8 | 20.8 |
| −8 2 3 | 1.4622 | 63.58 | 2 | 419.3 | 7.9 | 260.9 | 20.6 |
| 0 4 −8 | 1.4572 | 63.82 | 2 | 308.8 | 4.2 | 192.6 | 11.2 |
| 4 2 −9 | 1.4328 | 65.04 | 2 | 388.1 | 6.4 | 237.1 | 16.5 |
| 4 −2 5 | 1.4321 | 65.08 | 2 | 385.0 | 6.3 | 235.9 | 16.3 |
| 1 4 −9 | 1.3628 | 68.84 | 2 | 63.0 | 0.2 | 138.0 | 5.2 |
| 1 −4 8 | 1.3624 | 68.86 | 2 | 65.1 | 0.2 | 138.9 | 5.2 |

### Limits

As a test, six supercells were drawn from the harmonic phonons' own distribution of displacements, with zero-point motion. This is the rms force that the harmonic constants miss in them, as a share of the whole, at the first of 100, 300 and 600 K where it passes 40%. A large share need not shift an element's mean frequency much.

| T (K) | All atoms of ordering F3-1213 | Cl | K | Rb | V | Tl |
| --- | --- | --- | --- | --- | --- | --- |
| 100 | 20% | 19% | 40% | 27% | 18% | 35% |
| 600 | 55% | 53% | 82% | 63% | 37% | 83% |

| T (K) | All atoms of ordering F3-448 | Cl | K | Rb | V | Tl |
| --- | --- | --- | --- | --- | --- | --- |
| 300 | 35% | 34% | 68% | 48% | 26% | 61% |
| 600 | 52% | 50% | 80% | 72% | 33% | 72% |

| T (K) | All atoms of ordering F3-88 | Cl | K | Tl | V | Rb |
| --- | --- | --- | --- | --- | --- | --- |
| 300 | 33% | 32% | 63% | 58% | 25% | 49% |
| 600 | 54% | 52% | 80% | 80% | 33% | 71% |

Texture, absorption, anomalous scattering and diffuse scattering are left out. Each ordering is periodic, so lines that come only from its order would be weaker, broader or absent in a disordered sample. The neutron pattern is the nuclei's alone, with no magnetic lines. In ordering F3-1213 55% of the rms force at 600 K isn't harmonic, so its values at that temperature and above are rough. For K in ordering F3-1213 40% of the rms force isn't harmonic at 100 K, so that element's motion is rough from there. In ordering F3-448 52% of the rms force at 600 K isn't harmonic, so its values at that temperature and above are rough. For K in ordering F3-448 68% of the rms force isn't harmonic at 300 K, so that element's motion is rough from there. In ordering F3-88 54% of the rms force at 600 K isn't harmonic, so its values at that temperature and above are rough. For K in ordering F3-88 63% of the rms force isn't harmonic at 300 K, so that element's motion is rough from there. No separate long-range electric term is added to the phonons, so the splitting of longitudinal from transverse optical modes is missing at Γ and rough near it.

## Local structure and the atoms' vibrations of polymorph F3

The phonons here are calculated in the learned interatomic potential that was used for the structure search.

Total scattering and X-ray absorption fine structure see distances between atoms, blurred by vibration. Neighbours tend to move together, so the blur is less than their separate motions would give. For two atoms joined by the unit vector d, the mean square relative displacement is σ² = d·U₁·d + d·U₂·d − 2⟨(d·u₁)(d·u₂)⟩, where U is an atom's own mean square displacement and the last term is summed over all the phonons with their phases.

Polymorph F3 is an ensemble of orderings. This covers ordering F3-1213 (P1, 60 atoms), ordering F3-448 (P1, 60 atoms) and ordering F3-88 (P1, 60 atoms), which stand for 46%, 37% and 17% of its weight at 300 K, each for itself and for any uncalculated orderings that are assigned to it.

### Ordering F3-1213

The phonons are the learned potential's, from a supercell of 300 atoms and a mesh of 6×6×6 wave vectors. Distances are those of its static structure, with no thermal expansion.

#### Near contacts

Each row is a set of contacts that symmetry makes equal, in the first shell of its two elements. Two elements are listed if their shortest distance is within 1.25 times the larger of their nearest-neighbour distances. A shell ends at the widest gap in their distances that begins within 1.35 times the shortest. σ² is in Å². The last column is the share of the two atoms' separate motion at 300 K that their moving together removes.

| Pair | Length (Å) | In the primitive cell | σ² at 20 K | σ² at 100 K | σ² at 200 K | σ² at 300 K | σ² at 450 K | σ² at 600 K | Correlation |
| --- | --- | --- | --- | --- | --- | --- | --- | --- | --- |
| K–Cl | 3.176 | 1 | 0.0067 | 0.0105 | 0.0181 | 0.0263 | 0.0388 | 0.0514 | 43% |
| K–Cl | 3.199 | 1 | 0.0069 | 0.0110 | 0.0191 | 0.0278 | 0.0411 | 0.0545 | 40% |
| K–Cl | 3.218 | 1 | 0.0073 | 0.0120 | 0.0210 | 0.0307 | 0.0454 | 0.0603 | 38% |
| K–Cl | 3.238 | 1 | 0.0076 | 0.0129 | 0.0228 | 0.0333 | 0.0494 | 0.0656 | 36% |
| K–Cl | 3.257 | 1 | 0.0080 | 0.0146 | 0.0263 | 0.0386 | 0.0572 | 0.0760 | 36% |
| K–Cl | 3.259 | 1 | 0.0079 | 0.0144 | 0.0258 | 0.0378 | 0.0561 | 0.0746 | 34% |
| K–Cl | 3.275 | 1 | 0.0081 | 0.0149 | 0.0269 | 0.0394 | 0.0585 | 0.0777 | 35% |
| K–Cl | 3.278 | 1 | 0.0082 | 0.0151 | 0.0273 | 0.0401 | 0.0596 | 0.0792 | 35% |
| K–Cl | 3.287 | 1 | 0.0085 | 0.0162 | 0.0295 | 0.0434 | 0.0645 | 0.0857 | 33% |
| K–Cl | 3.294 | 1 | 0.0085 | 0.0163 | 0.0296 | 0.0436 | 0.0647 | 0.0860 | 30% |
| K–Cl | 3.358 | 1 | 0.0093 | 0.0193 | 0.0356 | 0.0526 | 0.0783 | 0.1041 | 20% |
| K–Cl | 3.379 | 1 | 0.0102 | 0.0197 | 0.0363 | 0.0535 | 0.0796 | 0.1059 | 27% |
| K–Cl | 3.382 | 1 | 0.0096 | 0.0202 | 0.0373 | 0.0551 | 0.0821 | 0.1091 | 18% |
| K–Cl | 3.400 | 1 | 0.0110 | 0.0232 | 0.0433 | 0.0641 | 0.0955 | 0.1271 | 24% |
| K–Cl | 3.404 | 1 | 0.0107 | 0.0213 | 0.0394 | 0.0582 | 0.0867 | 0.1153 | 25% |
| K–Cl | 3.409 | 1 | 0.0112 | 0.0238 | 0.0445 | 0.0659 | 0.0983 | 0.1307 | 23% |
| K–Cl | 3.414 | 1 | 0.0105 | 0.0205 | 0.0379 | 0.0560 | 0.0834 | 0.1109 | 24% |
| K–Cl | 3.417 | 1 | 0.0103 | 0.0201 | 0.0372 | 0.0548 | 0.0817 | 0.1086 | 22% |
| K–Cl | 3.420 | 1 | 0.0110 | 0.0225 | 0.0418 | 0.0618 | 0.0921 | 0.1225 | 23% |
| K–Cl | 3.423 | 1 | 0.0118 | 0.0258 | 0.0486 | 0.0720 | 0.1073 | 0.1429 | 22% |
| K–Cl | 3.424 | 1 | 0.0114 | 0.0243 | 0.0454 | 0.0672 | 0.1002 | 0.1334 | 20% |
| K–Cl | 3.428 | 1 | 0.0119 | 0.0261 | 0.0490 | 0.0726 | 0.1083 | 0.1441 | 20% |
| K–Cl | 3.432 | 1 | 0.0110 | 0.0223 | 0.0414 | 0.0613 | 0.0913 | 0.1214 | 21% |
| K–Cl | 3.435 | 1 | 0.0110 | 0.0224 | 0.0417 | 0.0617 | 0.0919 | 0.1222 | 21% |
| K–Cl | 3.439 | 1 | 0.0119 | 0.0263 | 0.0495 | 0.0734 | 0.1095 | 0.1457 | 16% |
| K–Cl | 3.440 | 1 | 0.0122 | 0.0276 | 0.0521 | 0.0772 | 0.1152 | 0.1533 | 18% |
| K–Cl | 3.442 | 1 | 0.0124 | 0.0280 | 0.0528 | 0.0783 | 0.1168 | 0.1555 | 18% |
| K–Cl | 3.443 | 1 | 0.0118 | 0.0260 | 0.0489 | 0.0724 | 0.1080 | 0.1437 | 19% |
| K–Cl | 3.456 | 1 | 0.0120 | 0.0264 | 0.0497 | 0.0736 | 0.1098 | 0.1461 | 16% |
| K–Cl | 3.460 | 1 | 0.0121 | 0.0268 | 0.0505 | 0.0748 | 0.1116 | 0.1486 | 14% |
| K–Cl | 3.465 | 1 | 0.0114 | 0.0240 | 0.0449 | 0.0664 | 0.0990 | 0.1317 | 16% |
| K–Cl | 3.477 | 1 | 0.0133 | 0.0318 | 0.0605 | 0.0899 | 0.1342 | 0.1786 | 12% |
| K–Cl | 3.483 | 1 | 0.0135 | 0.0325 | 0.0619 | 0.0919 | 0.1373 | 0.1827 | 9% |
| K–Cl | 3.501 | 1 | 0.0139 | 0.0342 | 0.0653 | 0.0971 | 0.1450 | 0.1931 | 7% |
| K–Cl | 3.503 | 1 | 0.0133 | 0.0318 | 0.0605 | 0.0899 | 0.1342 | 0.1786 | 9% |
| K–Cl | 3.509 | 1 | 0.0131 | 0.0311 | 0.0590 | 0.0876 | 0.1308 | 0.1742 | 9% |
| K–Cl | 3.865 | 1 | 0.0128 | 0.0330 | 0.0630 | 0.0936 | 0.1398 | 0.1862 | 0% |
| K–Cl | 3.888 | 1 | 0.0121 | 0.0301 | 0.0572 | 0.0849 | 0.1267 | 0.1687 | 3% |
| K–Cl | 3.968 | 1 | 0.0122 | 0.0306 | 0.0582 | 0.0864 | 0.1291 | 0.1718 | 5% |
| K–Cl | 3.970 | 1 | 0.0118 | 0.0291 | 0.0552 | 0.0819 | 0.1222 | 0.1627 | 5% |
| K–Cl | 4.001 | 1 | 0.0115 | 0.0277 | 0.0524 | 0.0777 | 0.1160 | 0.1544 | 6% |
| K–Cl | 4.006 | 1 | 0.0113 | 0.0264 | 0.0499 | 0.0739 | 0.1103 | 0.1468 | 8% |
| K–Cl | 4.016 | 1 | 0.0123 | 0.0306 | 0.0583 | 0.0865 | 0.1292 | 0.1720 | 6% |
| K–Cl | 4.024 | 1 | 0.0118 | 0.0286 | 0.0541 | 0.0803 | 0.1198 | 0.1595 | 8% |
| K–Cl | 4.029 | 1 | 0.0131 | 0.0338 | 0.0647 | 0.0961 | 0.1436 | 0.1912 | 5% |
| K–Cl | 4.085 | 1 | 0.0126 | 0.0320 | 0.0610 | 0.0907 | 0.1354 | 0.1803 | 5% |
| K–Cl | 4.096 | 1 | 0.0120 | 0.0293 | 0.0557 | 0.0826 | 0.1233 | 0.1642 | 6% |
| K–Cl | 4.115 | 1 | 0.0128 | 0.0328 | 0.0627 | 0.0931 | 0.1391 | 0.1851 | 5% |
| V–Cl | 2.462 | 1 | 0.0030 | 0.0032 | 0.0042 | 0.0056 | 0.0078 | 0.0102 | 82% |
| V–Cl | 2.462 | 1 | 0.0030 | 0.0032 | 0.0042 | 0.0055 | 0.0078 | 0.0101 | 83% |
| V–Cl | 2.462 | 1 | 0.0030 | 0.0032 | 0.0042 | 0.0055 | 0.0078 | 0.0101 | 82% |
| V–Cl | 2.462 | 1 | 0.0030 | 0.0032 | 0.0042 | 0.0056 | 0.0079 | 0.0103 | 82% |
| V–Cl | 2.462 | 1 | 0.0030 | 0.0032 | 0.0042 | 0.0056 | 0.0079 | 0.0103 | 84% |
| V–Cl | 2.463 | 1 | 0.0030 | 0.0032 | 0.0042 | 0.0056 | 0.0078 | 0.0102 | 84% |
| V–Cl | 2.463 | 1 | 0.0030 | 0.0032 | 0.0043 | 0.0057 | 0.0080 | 0.0104 | 83% |
| V–Cl | 2.464 | 1 | 0.0030 | 0.0033 | 0.0043 | 0.0057 | 0.0081 | 0.0105 | 84% |
| V–Cl | 2.464 | 1 | 0.0030 | 0.0033 | 0.0043 | 0.0057 | 0.0080 | 0.0105 | 84% |
| V–Cl | 2.464 | 1 | 0.0030 | 0.0032 | 0.0043 | 0.0057 | 0.0080 | 0.0104 | 82% |
| V–Cl | 2.464 | 1 | 0.0030 | 0.0033 | 0.0043 | 0.0057 | 0.0081 | 0.0105 | 84% |
| V–Cl | 2.465 | 1 | 0.0030 | 0.0032 | 0.0043 | 0.0057 | 0.0080 | 0.0104 | 84% |
| V–Cl | 2.465 | 1 | 0.0030 | 0.0033 | 0.0043 | 0.0057 | 0.0080 | 0.0105 | 84% |
| V–Cl | 2.465 | 1 | 0.0030 | 0.0032 | 0.0043 | 0.0057 | 0.0080 | 0.0104 | 83% |
| V–Cl | 2.465 | 1 | 0.0030 | 0.0032 | 0.0043 | 0.0056 | 0.0079 | 0.0104 | 82% |
| V–Cl | 2.466 | 1 | 0.0031 | 0.0033 | 0.0043 | 0.0057 | 0.0081 | 0.0105 | 84% |
| V–Cl | 2.466 | 1 | 0.0030 | 0.0032 | 0.0042 | 0.0056 | 0.0079 | 0.0102 | 84% |
| V–Cl | 2.467 | 1 | 0.0030 | 0.0033 | 0.0043 | 0.0057 | 0.0081 | 0.0105 | 82% |
| V–Cl | 2.467 | 1 | 0.0031 | 0.0033 | 0.0043 | 0.0058 | 0.0081 | 0.0106 | 84% |
| V–Cl | 2.467 | 1 | 0.0030 | 0.0033 | 0.0043 | 0.0057 | 0.0081 | 0.0105 | 82% |
| V–Cl | 2.467 | 1 | 0.0031 | 0.0033 | 0.0043 | 0.0058 | 0.0081 | 0.0106 | 84% |
| V–Cl | 2.467 | 1 | 0.0030 | 0.0032 | 0.0043 | 0.0057 | 0.0080 | 0.0104 | 84% |
| V–Cl | 2.468 | 1 | 0.0031 | 0.0033 | 0.0043 | 0.0058 | 0.0082 | 0.0106 | 82% |
| V–Cl | 2.468 | 1 | 0.0030 | 0.0032 | 0.0043 | 0.0057 | 0.0080 | 0.0104 | 82% |
| V–Cl | 2.468 | 1 | 0.0030 | 0.0033 | 0.0043 | 0.0057 | 0.0080 | 0.0105 | 84% |
| V–Cl | 2.468 | 1 | 0.0031 | 0.0033 | 0.0043 | 0.0058 | 0.0081 | 0.0106 | 83% |
| V–Cl | 2.468 | 1 | 0.0031 | 0.0033 | 0.0044 | 0.0058 | 0.0082 | 0.0107 | 84% |
| V–Cl | 2.468 | 1 | 0.0031 | 0.0033 | 0.0044 | 0.0058 | 0.0082 | 0.0107 | 84% |
| V–Cl | 2.468 | 1 | 0.0031 | 0.0033 | 0.0044 | 0.0058 | 0.0082 | 0.0107 | 85% |
| V–Cl | 2.468 | 1 | 0.0031 | 0.0033 | 0.0043 | 0.0058 | 0.0081 | 0.0106 | 84% |
| V–Cl | 2.468 | 1 | 0.0031 | 0.0033 | 0.0044 | 0.0058 | 0.0082 | 0.0106 | 84% |
| V–Cl | 2.468 | 1 | 0.0031 | 0.0033 | 0.0044 | 0.0058 | 0.0082 | 0.0107 | 84% |
| V–Cl | 2.469 | 1 | 0.0031 | 0.0033 | 0.0044 | 0.0059 | 0.0083 | 0.0108 | 85% |
| V–Cl | 2.469 | 1 | 0.0030 | 0.0032 | 0.0043 | 0.0056 | 0.0080 | 0.0104 | 81% |
| V–Cl | 2.469 | 1 | 0.0031 | 0.0033 | 0.0043 | 0.0058 | 0.0081 | 0.0106 | 82% |
| V–Cl | 2.469 | 1 | 0.0030 | 0.0032 | 0.0043 | 0.0057 | 0.0080 | 0.0104 | 84% |
| V–Cl | 2.470 | 1 | 0.0031 | 0.0033 | 0.0044 | 0.0058 | 0.0082 | 0.0107 | 82% |
| V–Cl | 2.470 | 1 | 0.0031 | 0.0033 | 0.0044 | 0.0058 | 0.0083 | 0.0108 | 84% |
| V–Cl | 2.470 | 1 | 0.0031 | 0.0033 | 0.0044 | 0.0059 | 0.0083 | 0.0109 | 84% |
| V–Cl | 2.470 | 1 | 0.0031 | 0.0033 | 0.0044 | 0.0058 | 0.0083 | 0.0108 | 85% |
| V–Cl | 2.470 | 1 | 0.0031 | 0.0033 | 0.0043 | 0.0058 | 0.0081 | 0.0106 | 84% |
| V–Cl | 2.470 | 1 | 0.0031 | 0.0033 | 0.0044 | 0.0058 | 0.0082 | 0.0107 | 84% |
| V–Cl | 2.470 | 1 | 0.0031 | 0.0033 | 0.0044 | 0.0058 | 0.0082 | 0.0108 | 84% |
| V–Cl | 2.470 | 1 | 0.0031 | 0.0033 | 0.0044 | 0.0058 | 0.0082 | 0.0107 | 84% |
| V–Cl | 2.470 | 1 | 0.0030 | 0.0033 | 0.0043 | 0.0057 | 0.0081 | 0.0105 | 84% |
| V–Cl | 2.471 | 1 | 0.0031 | 0.0033 | 0.0044 | 0.0059 | 0.0083 | 0.0108 | 82% |
| V–Cl | 2.471 | 1 | 0.0031 | 0.0033 | 0.0043 | 0.0058 | 0.0081 | 0.0106 | 83% |
| V–Cl | 2.472 | 1 | 0.0031 | 0.0033 | 0.0044 | 0.0058 | 0.0082 | 0.0107 | 84% |
| V–Cl | 2.472 | 1 | 0.0031 | 0.0033 | 0.0044 | 0.0059 | 0.0084 | 0.0109 | 84% |
| V–Cl | 2.472 | 1 | 0.0031 | 0.0033 | 0.0044 | 0.0058 | 0.0082 | 0.0107 | 85% |
| V–Cl | 2.473 | 1 | 0.0031 | 0.0033 | 0.0044 | 0.0059 | 0.0083 | 0.0108 | 84% |
| V–Cl | 2.473 | 1 | 0.0031 | 0.0033 | 0.0045 | 0.0059 | 0.0084 | 0.0110 | 84% |
| V–Cl | 2.473 | 1 | 0.0031 | 0.0034 | 0.0045 | 0.0060 | 0.0084 | 0.0110 | 84% |
| V–Cl | 2.474 | 1 | 0.0031 | 0.0033 | 0.0044 | 0.0059 | 0.0083 | 0.0108 | 84% |
| V–Cl | 2.474 | 1 | 0.0031 | 0.0033 | 0.0044 | 0.0059 | 0.0084 | 0.0109 | 84% |
| V–Cl | 2.474 | 1 | 0.0031 | 0.0033 | 0.0044 | 0.0058 | 0.0082 | 0.0107 | 82% |
| V–Cl | 2.475 | 1 | 0.0031 | 0.0034 | 0.0045 | 0.0060 | 0.0084 | 0.0110 | 83% |
| V–Cl | 2.475 | 1 | 0.0031 | 0.0033 | 0.0044 | 0.0059 | 0.0083 | 0.0108 | 84% |
| V–Cl | 2.475 | 1 | 0.0031 | 0.0033 | 0.0044 | 0.0059 | 0.0083 | 0.0109 | 82% |
| V–Cl | 2.475 | 1 | 0.0031 | 0.0033 | 0.0044 | 0.0059 | 0.0084 | 0.0109 | 81% |
| V–Cl | 2.475 | 1 | 0.0031 | 0.0033 | 0.0044 | 0.0059 | 0.0083 | 0.0109 | 84% |
| V–Cl | 2.476 | 1 | 0.0031 | 0.0034 | 0.0045 | 0.0060 | 0.0084 | 0.0110 | 83% |
| V–Cl | 2.477 | 1 | 0.0031 | 0.0034 | 0.0045 | 0.0060 | 0.0085 | 0.0111 | 83% |
| V–Cl | 2.477 | 1 | 0.0031 | 0.0034 | 0.0045 | 0.0060 | 0.0084 | 0.0110 | 84% |
| V–Cl | 2.477 | 1 | 0.0031 | 0.0033 | 0.0044 | 0.0059 | 0.0084 | 0.0109 | 84% |
| V–Cl | 2.478 | 1 | 0.0031 | 0.0034 | 0.0045 | 0.0060 | 0.0085 | 0.0110 | 84% |
| V–Cl | 2.479 | 1 | 0.0031 | 0.0034 | 0.0045 | 0.0060 | 0.0084 | 0.0110 | 82% |
| V–Cl | 2.479 | 1 | 0.0032 | 0.0034 | 0.0045 | 0.0061 | 0.0086 | 0.0112 | 83% |
| V–Cl | 2.480 | 1 | 0.0031 | 0.0034 | 0.0045 | 0.0060 | 0.0085 | 0.0111 | 82% |
| V–Cl | 2.480 | 1 | 0.0032 | 0.0034 | 0.0045 | 0.0061 | 0.0086 | 0.0112 | 81% |
| V–Cl | 2.481 | 1 | 0.0032 | 0.0034 | 0.0046 | 0.0061 | 0.0086 | 0.0113 | 81% |
| V–Cl | 2.483 | 1 | 0.0031 | 0.0034 | 0.0045 | 0.0061 | 0.0086 | 0.0112 | 81% |
| Rb–Cl | 3.215 | 1 | 0.0047 | 0.0075 | 0.0128 | 0.0186 | 0.0274 | 0.0364 | 52% |
| Rb–Cl | 3.229 | 1 | 0.0048 | 0.0078 | 0.0135 | 0.0196 | 0.0290 | 0.0384 | 50% |
| Rb–Cl | 3.283 | 1 | 0.0052 | 0.0090 | 0.0159 | 0.0232 | 0.0344 | 0.0456 | 44% |
| Rb–Cl | 3.293 | 1 | 0.0053 | 0.0092 | 0.0164 | 0.0239 | 0.0354 | 0.0471 | 43% |
| Rb–Cl | 3.296 | 1 | 0.0054 | 0.0099 | 0.0177 | 0.0259 | 0.0384 | 0.0510 | 46% |
| Rb–Cl | 3.326 | 1 | 0.0056 | 0.0107 | 0.0193 | 0.0284 | 0.0421 | 0.0560 | 43% |
| Rb–Cl | 3.352 | 1 | 0.0058 | 0.0114 | 0.0208 | 0.0305 | 0.0453 | 0.0602 | 37% |
| Rb–Cl | 3.365 | 1 | 0.0060 | 0.0122 | 0.0223 | 0.0327 | 0.0487 | 0.0647 | 37% |
| Rb–Cl | 3.379 | 1 | 0.0061 | 0.0124 | 0.0226 | 0.0332 | 0.0494 | 0.0656 | 35% |
| Rb–Cl | 3.388 | 1 | 0.0062 | 0.0127 | 0.0233 | 0.0343 | 0.0510 | 0.0678 | 35% |
| Rb–Cl | 3.395 | 1 | 0.0062 | 0.0129 | 0.0237 | 0.0349 | 0.0519 | 0.0690 | 32% |
| Rb–Cl | 3.400 | 1 | 0.0063 | 0.0129 | 0.0237 | 0.0350 | 0.0520 | 0.0691 | 32% |
| Rb–Cl | 3.406 | 1 | 0.0066 | 0.0119 | 0.0215 | 0.0316 | 0.0470 | 0.0624 | 39% |
| Rb–Cl | 3.424 | 1 | 0.0068 | 0.0125 | 0.0228 | 0.0335 | 0.0498 | 0.0661 | 37% |
| Rb–Cl | 3.427 | 1 | 0.0073 | 0.0143 | 0.0262 | 0.0387 | 0.0576 | 0.0766 | 36% |
| Rb–Cl | 3.428 | 1 | 0.0071 | 0.0138 | 0.0253 | 0.0374 | 0.0556 | 0.0739 | 36% |
| Rb–Cl | 3.433 | 1 | 0.0071 | 0.0139 | 0.0255 | 0.0375 | 0.0559 | 0.0743 | 35% |
| Rb–Cl | 3.444 | 1 | 0.0075 | 0.0152 | 0.0281 | 0.0415 | 0.0618 | 0.0821 | 33% |
| Rb–Cl | 3.445 | 1 | 0.0073 | 0.0142 | 0.0261 | 0.0385 | 0.0573 | 0.0762 | 34% |
| Rb–Cl | 3.449 | 1 | 0.0074 | 0.0149 | 0.0274 | 0.0405 | 0.0603 | 0.0802 | 34% |
| Rb–Cl | 3.449 | 1 | 0.0072 | 0.0136 | 0.0248 | 0.0366 | 0.0545 | 0.0724 | 34% |
| Rb–Cl | 3.451 | 1 | 0.0071 | 0.0134 | 0.0245 | 0.0360 | 0.0536 | 0.0713 | 34% |
| Rb–Cl | 3.452 | 1 | 0.0074 | 0.0147 | 0.0271 | 0.0400 | 0.0596 | 0.0792 | 33% |
| Rb–Cl | 3.457 | 1 | 0.0078 | 0.0158 | 0.0294 | 0.0434 | 0.0647 | 0.0860 | 34% |
| Rb–Cl | 3.459 | 1 | 0.0075 | 0.0148 | 0.0272 | 0.0402 | 0.0599 | 0.0796 | 33% |
| Rb–Cl | 3.460 | 1 | 0.0072 | 0.0138 | 0.0253 | 0.0373 | 0.0555 | 0.0738 | 32% |
| Rb–Cl | 3.467 | 1 | 0.0079 | 0.0163 | 0.0303 | 0.0448 | 0.0667 | 0.0887 | 32% |
| Rb–Cl | 3.473 | 1 | 0.0075 | 0.0148 | 0.0273 | 0.0403 | 0.0600 | 0.0798 | 31% |
| Rb–Cl | 3.488 | 1 | 0.0082 | 0.0175 | 0.0327 | 0.0484 | 0.0722 | 0.0960 | 30% |
| Rb–Cl | 3.489 | 1 | 0.0082 | 0.0176 | 0.0328 | 0.0486 | 0.0724 | 0.0964 | 28% |
| Rb–Cl | 3.509 | 1 | 0.0083 | 0.0181 | 0.0339 | 0.0502 | 0.0748 | 0.0995 | 27% |
| Rb–Cl | 3.517 | 1 | 0.0085 | 0.0186 | 0.0350 | 0.0518 | 0.0772 | 0.1028 | 25% |
| Rb–Cl | 3.517 | 1 | 0.0085 | 0.0188 | 0.0353 | 0.0523 | 0.0780 | 0.1038 | 27% |
| Rb–Cl | 3.525 | 1 | 0.0084 | 0.0185 | 0.0347 | 0.0513 | 0.0766 | 0.1019 | 24% |
| Rb–Cl | 3.531 | 1 | 0.0085 | 0.0187 | 0.0352 | 0.0521 | 0.0777 | 0.1035 | 23% |
| Rb–Cl | 3.534 | 1 | 0.0088 | 0.0200 | 0.0376 | 0.0558 | 0.0832 | 0.1107 | 23% |
| Rb–Cl | 3.841 | 1 | 0.0085 | 0.0218 | 0.0414 | 0.0614 | 0.0917 | 0.1221 | 8% |
| Rb–Cl | 3.849 | 1 | 0.0083 | 0.0211 | 0.0401 | 0.0594 | 0.0887 | 0.1181 | 9% |
| Rb–Cl | 3.862 | 1 | 0.0083 | 0.0208 | 0.0394 | 0.0585 | 0.0873 | 0.1162 | 9% |
| Rb–Cl | 3.876 | 1 | 0.0084 | 0.0216 | 0.0410 | 0.0608 | 0.0908 | 0.1208 | 11% |
| Rb–Cl | 3.889 | 1 | 0.0084 | 0.0213 | 0.0405 | 0.0601 | 0.0897 | 0.1194 | 10% |
| Rb–Cl | 3.919 | 1 | 0.0086 | 0.0223 | 0.0424 | 0.0629 | 0.0940 | 0.1251 | 8% |
| Rb–Cl | 3.962 | 1 | 0.0081 | 0.0202 | 0.0383 | 0.0567 | 0.0847 | 0.1127 | 11% |
| Rb–Cl | 3.974 | 1 | 0.0083 | 0.0210 | 0.0397 | 0.0590 | 0.0880 | 0.1171 | 10% |
| Rb–Cl | 4.026 | 1 | 0.0088 | 0.0232 | 0.0442 | 0.0656 | 0.0980 | 0.1305 | 7% |
| Rb–Cl | 4.067 | 1 | 0.0088 | 0.0231 | 0.0440 | 0.0654 | 0.0977 | 0.1300 | 7% |
| Rb–Cl | 4.118 | 1 | 0.0086 | 0.0223 | 0.0423 | 0.0629 | 0.0939 | 0.1249 | 7% |
| Rb–Cl | 4.149 | 1 | 0.0084 | 0.0212 | 0.0402 | 0.0597 | 0.0891 | 0.1186 | 10% |
| Tl–Cl | 3.216 | 1 | 0.0050 | 0.0112 | 0.0206 | 0.0303 | 0.0451 | 0.0600 | 38% |
| Tl–Cl | 3.259 | 1 | 0.0055 | 0.0131 | 0.0244 | 0.0361 | 0.0538 | 0.0716 | 32% |
| Tl–Cl | 3.269 | 1 | 0.0056 | 0.0135 | 0.0253 | 0.0374 | 0.0557 | 0.0742 | 31% |
| Tl–Cl | 3.276 | 1 | 0.0058 | 0.0145 | 0.0273 | 0.0405 | 0.0603 | 0.0803 | 30% |
| Tl–Cl | 3.282 | 1 | 0.0057 | 0.0139 | 0.0260 | 0.0385 | 0.0574 | 0.0764 | 35% |
| Tl–Cl | 3.311 | 1 | 0.0060 | 0.0153 | 0.0288 | 0.0427 | 0.0637 | 0.0847 | 30% |
| Tl–Cl | 3.338 | 1 | 0.0063 | 0.0165 | 0.0312 | 0.0463 | 0.0691 | 0.0919 | 25% |
| Tl–Cl | 3.357 | 1 | 0.0064 | 0.0170 | 0.0322 | 0.0477 | 0.0712 | 0.0948 | 25% |
| Tl–Cl | 3.377 | 1 | 0.0067 | 0.0187 | 0.0356 | 0.0529 | 0.0789 | 0.1051 | 24% |
| Tl–Cl | 3.392 | 1 | 0.0081 | 0.0213 | 0.0407 | 0.0605 | 0.0903 | 0.1203 | 25% |
| Tl–Cl | 3.399 | 1 | 0.0084 | 0.0218 | 0.0417 | 0.0620 | 0.0926 | 0.1232 | 21% |
| Tl–Cl | 3.399 | 1 | 0.0070 | 0.0201 | 0.0384 | 0.0570 | 0.0852 | 0.1134 | 18% |
| Tl–Cl | 3.400 | 1 | 0.0083 | 0.0222 | 0.0425 | 0.0632 | 0.0945 | 0.1258 | 23% |
| Tl–Cl | 3.403 | 1 | 0.0083 | 0.0215 | 0.0411 | 0.0611 | 0.0913 | 0.1215 | 22% |
| Tl–Cl | 3.404 | 1 | 0.0071 | 0.0202 | 0.0385 | 0.0573 | 0.0855 | 0.1139 | 18% |
| Tl–Cl | 3.407 | 1 | 0.0070 | 0.0197 | 0.0377 | 0.0560 | 0.0836 | 0.1113 | 18% |
| Tl–Cl | 3.415 | 1 | 0.0078 | 0.0198 | 0.0377 | 0.0560 | 0.0836 | 0.1113 | 21% |
| Tl–Cl | 3.416 | 1 | 0.0079 | 0.0201 | 0.0384 | 0.0570 | 0.0852 | 0.1134 | 22% |
| Tl–Cl | 3.433 | 1 | 0.0085 | 0.0225 | 0.0430 | 0.0640 | 0.0956 | 0.1274 | 18% |
| Tl–Cl | 3.444 | 1 | 0.0083 | 0.0214 | 0.0409 | 0.0608 | 0.0908 | 0.1209 | 20% |
| Tl–Cl | 3.446 | 1 | 0.0084 | 0.0219 | 0.0419 | 0.0624 | 0.0932 | 0.1241 | 18% |
| Tl–Cl | 3.447 | 1 | 0.0088 | 0.0240 | 0.0461 | 0.0686 | 0.1025 | 0.1364 | 18% |
| Tl–Cl | 3.450 | 1 | 0.0090 | 0.0250 | 0.0481 | 0.0716 | 0.1070 | 0.1425 | 21% |
| Tl–Cl | 3.452 | 1 | 0.0087 | 0.0237 | 0.0456 | 0.0678 | 0.1013 | 0.1350 | 18% |
| Tl–Cl | 3.456 | 1 | 0.0090 | 0.0249 | 0.0478 | 0.0712 | 0.1064 | 0.1417 | 20% |
| Tl–Cl | 3.457 | 1 | 0.0090 | 0.0252 | 0.0484 | 0.0721 | 0.1078 | 0.1435 | 16% |
| Tl–Cl | 3.465 | 1 | 0.0091 | 0.0255 | 0.0491 | 0.0731 | 0.1092 | 0.1455 | 16% |
| Tl–Cl | 3.466 | 1 | 0.0094 | 0.0265 | 0.0512 | 0.0762 | 0.1140 | 0.1518 | 16% |
| Tl–Cl | 3.472 | 1 | 0.0094 | 0.0268 | 0.0517 | 0.0770 | 0.1152 | 0.1534 | 16% |
| Tl–Cl | 3.473 | 1 | 0.0089 | 0.0242 | 0.0464 | 0.0691 | 0.1032 | 0.1374 | 15% |
| Tl–Cl | 3.476 | 1 | 0.0094 | 0.0265 | 0.0510 | 0.0759 | 0.1135 | 0.1512 | 17% |
| Tl–Cl | 3.477 | 1 | 0.0101 | 0.0296 | 0.0574 | 0.0855 | 0.1279 | 0.1703 | 12% |
| Tl–Cl | 3.484 | 1 | 0.0094 | 0.0269 | 0.0519 | 0.0772 | 0.1155 | 0.1538 | 13% |
| Tl–Cl | 3.484 | 1 | 0.0097 | 0.0278 | 0.0536 | 0.0798 | 0.1194 | 0.1590 | 13% |
| Tl–Cl | 3.499 | 1 | 0.0112 | 0.0347 | 0.0675 | 0.1008 | 0.1508 | 0.2009 | 0% |
| Tl–Cl | 3.535 | 1 | 0.0113 | 0.0349 | 0.0679 | 0.1012 | 0.1515 | 0.2018 | 0% |
| Tl–Cl | 3.846 | 1 | 0.0087 | 0.0280 | 0.0542 | 0.0807 | 0.1207 | 0.1608 | 4% |
| Tl–Cl | 3.864 | 1 | 0.0087 | 0.0276 | 0.0535 | 0.0797 | 0.1192 | 0.1588 | 8% |
| Tl–Cl | 3.877 | 1 | 0.0088 | 0.0282 | 0.0546 | 0.0814 | 0.1217 | 0.1621 | 4% |
| Tl–Cl | 3.896 | 1 | 0.0088 | 0.0283 | 0.0548 | 0.0816 | 0.1220 | 0.1625 | 7% |
| Tl–Cl | 3.946 | 1 | 0.0082 | 0.0254 | 0.0490 | 0.0730 | 0.1091 | 0.1453 | 7% |
| Tl–Cl | 3.950 | 1 | 0.0092 | 0.0304 | 0.0591 | 0.0881 | 0.1318 | 0.1755 | 4% |
| Tl–Cl | 3.982 | 1 | 0.0087 | 0.0281 | 0.0543 | 0.0810 | 0.1211 | 0.1613 | 7% |
| Tl–Cl | 3.996 | 1 | 0.0083 | 0.0260 | 0.0501 | 0.0747 | 0.1116 | 0.1487 | 8% |
| Tl–Cl | 4.039 | 1 | 0.0092 | 0.0307 | 0.0596 | 0.0888 | 0.1329 | 0.1770 | 6% |
| Tl–Cl | 4.048 | 1 | 0.0091 | 0.0301 | 0.0583 | 0.0870 | 0.1301 | 0.1733 | 5% |
| Tl–Cl | 4.067 | 1 | 0.0091 | 0.0299 | 0.0581 | 0.0866 | 0.1295 | 0.1725 | 5% |
| Tl–Cl | 4.090 | 1 | 0.0087 | 0.0280 | 0.0542 | 0.0808 | 0.1209 | 0.1610 | 6% |
| V–V | 3.019 | 1 | 0.0033 | 0.0043 | 0.0067 | 0.0094 | 0.0137 | 0.0180 | 67% |
| V–V | 3.025 | 1 | 0.0033 | 0.0044 | 0.0068 | 0.0096 | 0.0140 | 0.0185 | 75% |
| V–V | 3.026 | 1 | 0.0033 | 0.0044 | 0.0069 | 0.0097 | 0.0141 | 0.0186 | 77% |
| V–V | 3.026 | 1 | 0.0033 | 0.0044 | 0.0069 | 0.0097 | 0.0141 | 0.0186 | 76% |
| V–V | 3.027 | 1 | 0.0033 | 0.0044 | 0.0068 | 0.0096 | 0.0140 | 0.0184 | 75% |
| V–V | 3.030 | 1 | 0.0033 | 0.0043 | 0.0066 | 0.0093 | 0.0135 | 0.0179 | 67% |
| V–V | 3.030 | 1 | 0.0033 | 0.0044 | 0.0069 | 0.0097 | 0.0141 | 0.0186 | 77% |
| V–V | 3.031 | 1 | 0.0033 | 0.0043 | 0.0067 | 0.0094 | 0.0136 | 0.0180 | 67% |
| V–V | 3.032 | 1 | 0.0033 | 0.0044 | 0.0068 | 0.0096 | 0.0140 | 0.0185 | 75% |
| V–V | 3.034 | 1 | 0.0033 | 0.0044 | 0.0068 | 0.0096 | 0.0140 | 0.0184 | 75% |
| V–V | 3.035 | 1 | 0.0033 | 0.0044 | 0.0068 | 0.0097 | 0.0141 | 0.0185 | 76% |
| V–V | 3.038 | 1 | 0.0033 | 0.0043 | 0.0066 | 0.0093 | 0.0136 | 0.0179 | 67% |

Where a shell is narrow, a measurement sees its thermal σ² and the static variance of its lengths added together. By kind, and split at any gap of over 0.2 Å, these are:

| Pair | Contacts in the primitive cell | Mean length (Å) | Static variance (Å²) | Thermal σ² at 20 K (Å²) | At 300 K | Range of lengths (Å) | Range of σ² at 300 K |
| --- | --- | --- | --- | --- | --- | --- | --- |
| K–Cl from 3.18 Å | 36 | 3.384 | 0.0085 | 0.0105 | 0.0608 | 3.176 to 3.509 | 0.0263 to 0.0971 |
| K–Cl from 3.87 Å | 12 | 4.005 | 0.0053 | 0.0122 | 0.0857 | 3.865 to 4.115 | 0.0739 to 0.0961 |
| V–Cl | 72 | 2.470 | 0.0000 | 0.0031 | 0.0058 | 2.462 to 2.483 | 0.0055 to 0.0061 |
| Rb–Cl from 3.21 Å | 36 | 3.421 | 0.0066 | 0.0070 | 0.0380 | 3.215 to 3.534 | 0.0186 to 0.0558 |
| Rb–Cl from 3.84 Å | 12 | 3.961 | 0.0105 | 0.0084 | 0.0610 | 3.841 to 4.149 | 0.0567 to 0.0656 |
| Tl–Cl from 3.22 Å | 36 | 3.409 | 0.0057 | 0.0081 | 0.0627 | 3.216 to 3.535 | 0.0303 to 0.1012 |
| Tl–Cl from 3.85 Å | 12 | 3.967 | 0.0064 | 0.0088 | 0.0819 | 3.846 to 4.090 | 0.0730 to 0.0888 |
| V–V | 12 | 3.029 | 0.0000 | 0.0033 | 0.0096 | 3.019 to 3.038 | 0.0093 to 0.0097 |

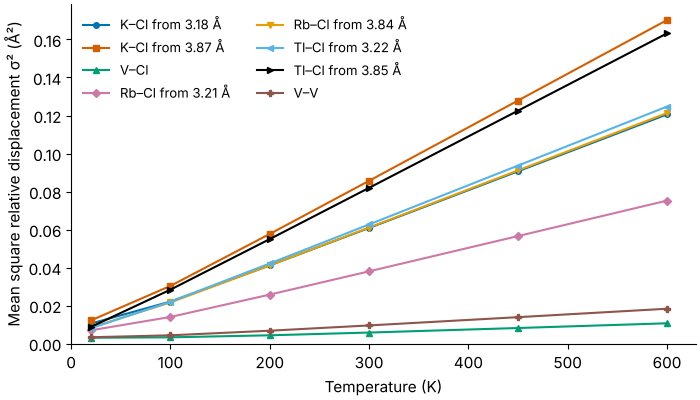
The mean σ² of each kind of near contact in ordering F3-1213. A stiff bond has a small value that rises slowly.

#### Pair distribution

Every pair within 13.5 Å adds a Gaussian of variance σ² at its distance. With ρᵢⱼ(r) the pairs of two elements per Å and per atom, each counted from both of its atoms, ρ the atoms per Å³ and w an element's weight, G(r) = Σ wᵢ·wⱼ·ρᵢⱼ(r)/(⟨w⟩²·r) − 4πr·ρ. Here ρ = 1/24.674. For X-rays w is taken as the atomic number, and for neutrons it is the natural element's scattering length in pymatgen's table. That length is negative for V, whose pairs with the other elements give negative peaks. At 300 K, in 1/Å²:

| r (Å) | X-rays | neutrons |
| --- | --- | --- |
| 1.20 | −0.61 | −0.61 |
| 1.30 | −0.66 | −0.66 |
| 1.40 | −0.71 | −0.71 |
| 1.50 | −0.76 | −0.76 |
| 1.60 | −0.81 | −0.81 |
| 1.70 | −0.87 | −0.87 |
| 1.80 | −0.92 | −0.92 |
| 1.90 | −0.97 | −0.97 |
| 2.00 | −1.02 | −1.02 |
| 2.10 | −1.07 | −1.07 |
| 2.20 | −1.11 | −1.12 |
| 2.30 | −0.86 | −1.21 |
| 2.40 | 1.12 | −1.48 |
| 2.50 | 1.90 | −1.62 |
| 2.60 | −0.54 | −1.40 |
| 2.70 | −1.30 | −1.35 |
| 2.80 | −1.28 | −1.33 |
| 2.90 | −0.97 | −1.22 |
| 3.00 | −0.39 | −0.92 |
| 3.10 | 0.05 | −0.29 |
| 3.20 | 0.57 | 1.06 |
| 3.30 | 1.39 | 3.36 |
| 3.40 | 1.97 | 5.37 |
| 3.50 | 1.93 | 5.93 |
| 3.60 | 1.43 | 5.19 |
| 3.70 | 0.63 | 3.15 |
| 3.80 | −0.06 | 0.79 |
| 3.90 | −0.29 | −0.67 |
| 4.00 | −0.13 | −1.26 |
| 4.10 | 0.05 | −1.47 |
| 4.20 | 0.00 | −1.56 |
| 4.30 | −0.26 | −1.58 |
| 4.40 | −0.60 | −1.58 |
| 4.50 | −0.87 | −1.57 |
| 4.60 | −1.00 | −1.57 |
| 4.70 | −0.87 | −1.50 |
| 4.80 | −0.26 | −0.94 |
| 4.90 | 0.53 | 0.05 |
| 5.00 | 0.44 | −0.21 |
| 5.10 | −0.36 | −1.32 |
| 5.20 | −0.89 | −1.81 |
| 5.30 | −1.01 | −1.85 |
| 5.40 | −0.90 | −1.60 |
| 5.50 | −0.52 | −1.05 |
| 5.60 | 0.11 | −0.22 |
| 5.70 | 0.86 | 0.81 |
| 5.80 | 1.43 | 1.88 |
| 5.90 | 1.66 | 2.70 |
| 6.00 | 1.53 | 2.94 |
| 6.10 | 1.07 | 2.42 |
| 6.20 | 0.48 | 1.42 |
| 6.30 | 0.02 | 0.43 |
| 6.40 | −0.25 | −0.18 |
| 6.50 | −0.39 | −0.40 |
| 6.60 | −0.41 | −0.25 |
| 6.70 | −0.22 | 0.34 |
| 6.80 | 0.12 | 1.22 |
| 6.90 | 0.28 | 1.64 |
| 7.00 | 0.03 | 0.99 |
| 7.10 | −0.44 | −0.31 |
| 7.20 | −0.80 | −1.30 |
| 7.30 | −0.93 | −1.61 |
| 7.40 | −0.93 | −1.49 |
| 7.50 | −0.88 | −1.21 |
| 7.60 | −0.78 | −0.91 |
| 7.70 | −0.54 | −0.68 |
| 7.80 | −0.22 | −0.58 |
| 7.90 | −0.02 | −0.59 |
| 8.00 | 0.01 | −0.66 |

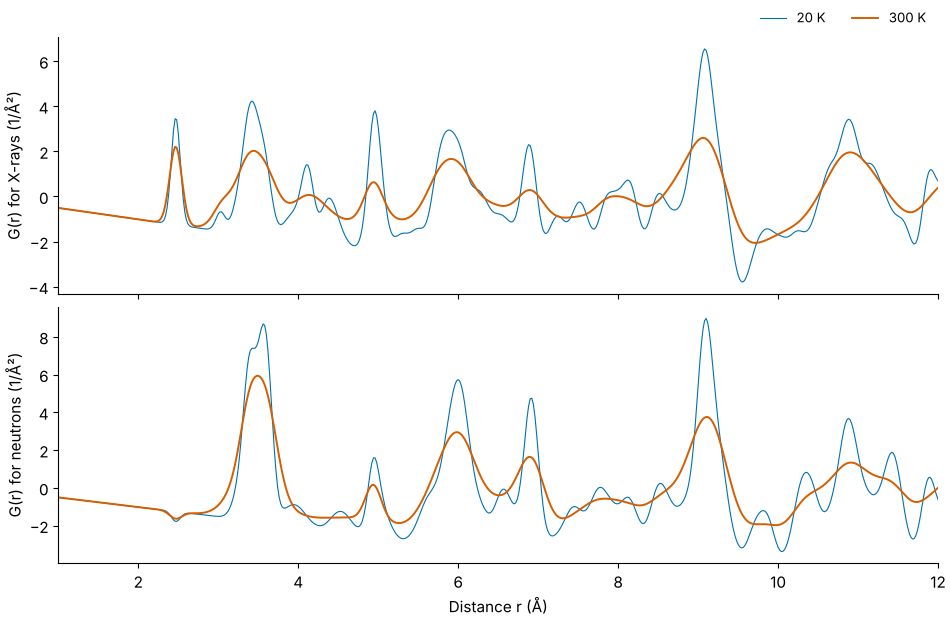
The reduced pair distribution function of ordering F3-1213 at 20 and 300 K, weighted for X-rays and for neutrons. The peaks' widths come from harmonic vibration alone, with no instrument's blur.

#### Kinetic energies and isotopes

An atom's kinetic energy K is half of its share of every mode's energy, and its mean force constant is its mass times its mean square angular frequency. K exceeds the classical 3kT/2 by an amount that, when hot, goes as the force constant over the mass, so among one element's sites the stiffest draws the heavy isotopes most. Modes too soft to count elsewhere are given their classical energy here. For a nominal isotope one unit heavier than the element's mean mass m, whether or not it has one, ln β = (K/kT − 3/2)/(m + 1), to first order in the mass. For the first site below at 300 K that is (41.438/25.852 − 1.5)/(35.45 + 1) = 2.82×10⁻³. Between two phases at equilibrium the difference of their 1000 ln β is the vibrational part of the fractionation, per thousand. In the heaviest elements the nucleus's size matters more.

| Element | Atoms | Nearest neighbour (Å) | K at 20 K (meV) | K at 300 K | K at 600 K | Force constant (N/m) | 1000 ln β at 300 K | At 600 K |
| --- | --- | --- | --- | --- | --- | --- | --- | --- |
| Cl | 1 | 2.468 | 16.209 | 41.438 | 78.908 | 76 | 2.82 | 0.72 |
| Cl | 1 | 2.470 | 15.943 | 41.346 | 78.860 | 74 | 2.72 | 0.69 |
| Cl | 1 | 2.462 | 16.145 | 41.412 | 78.895 | 76 | 2.80 | 0.71 |
| Cl | 1 | 2.464 | 15.982 | 41.395 | 78.886 | 75 | 2.78 | 0.71 |
| Cl | 1 | 2.470 | 16.019 | 41.343 | 78.859 | 74 | 2.72 | 0.69 |
| Cl | 1 | 2.464 | 16.116 | 41.399 | 78.888 | 75 | 2.78 | 0.71 |
| Cl | 1 | 2.472 | 15.835 | 41.314 | 78.844 | 73 | 2.69 | 0.68 |
| Cl | 1 | 2.463 | 16.253 | 41.486 | 78.934 | 78 | 2.87 | 0.73 |
| Cl | 1 | 2.468 | 16.048 | 41.400 | 78.889 | 75 | 2.78 | 0.71 |
| Cl | 1 | 2.462 | 16.145 | 41.476 | 78.928 | 78 | 2.86 | 0.73 |
| Cl | 1 | 2.462 | 16.205 | 41.484 | 78.933 | 78 | 2.87 | 0.73 |
| Cl | 1 | 2.471 | 15.758 | 41.293 | 78.833 | 72 | 2.67 | 0.68 |
| Cl | 1 | 2.470 | 15.850 | 41.344 | 78.860 | 74 | 2.72 | 0.69 |
| Cl | 1 | 2.468 | 16.052 | 41.401 | 78.889 | 75 | 2.78 | 0.71 |
| Cl | 1 | 2.468 | 15.890 | 41.354 | 78.865 | 74 | 2.73 | 0.69 |
| Cl | 1 | 2.465 | 16.351 | 41.448 | 78.913 | 77 | 2.83 | 0.72 |
| Cl | 1 | 2.470 | 16.231 | 41.382 | 78.879 | 75 | 2.76 | 0.70 |
| Cl | 1 | 2.468 | 15.858 | 41.337 | 78.856 | 73 | 2.72 | 0.69 |
| Cl | 1 | 2.467 | 15.890 | 41.331 | 78.853 | 73 | 2.71 | 0.69 |
| Cl | 1 | 2.462 | 16.016 | 41.373 | 78.875 | 75 | 2.75 | 0.70 |
| Cl | 1 | 2.464 | 15.894 | 41.388 | 78.883 | 75 | 2.77 | 0.70 |
| Cl | 1 | 2.462 | 16.370 | 41.453 | 78.916 | 77 | 2.84 | 0.72 |
| Cl | 1 | 2.471 | 16.207 | 41.403 | 78.890 | 75 | 2.79 | 0.71 |
| Cl | 1 | 2.466 | 16.163 | 41.397 | 78.887 | 75 | 2.78 | 0.71 |
| Cl | 1 | 2.466 | 16.252 | 41.444 | 78.911 | 77 | 2.83 | 0.72 |
| Cl | 1 | 2.465 | 15.918 | 41.379 | 78.878 | 75 | 2.76 | 0.70 |
| Cl | 1 | 2.468 | 16.023 | 41.361 | 78.868 | 74 | 2.74 | 0.70 |
| Cl | 1 | 2.465 | 15.859 | 41.358 | 78.867 | 74 | 2.74 | 0.70 |
| Cl | 1 | 2.465 | 15.936 | 41.361 | 78.869 | 74 | 2.74 | 0.70 |
| Cl | 1 | 2.469 | 16.210 | 41.444 | 78.911 | 77 | 2.83 | 0.72 |
| Cl | 1 | 2.469 | 16.201 | 41.418 | 78.898 | 76 | 2.80 | 0.71 |
| Cl | 1 | 2.467 | 15.885 | 41.353 | 78.864 | 74 | 2.73 | 0.69 |
| Cl | 1 | 2.468 | 16.312 | 41.461 | 78.920 | 77 | 2.85 | 0.72 |
| Cl | 1 | 2.464 | 16.028 | 41.389 | 78.883 | 75 | 2.77 | 0.70 |
| Cl | 1 | 2.467 | 16.118 | 41.418 | 78.898 | 76 | 2.80 | 0.71 |
| Cl | 1 | 2.467 | 16.309 | 41.418 | 78.897 | 76 | 2.80 | 0.71 |
| K | 1 | 3.199 | 7.292 | 39.266 | 77.801 | 15 | 0.47 | 0.12 |
| K | 1 | 3.218 | 7.104 | 39.240 | 77.788 | 14 | 0.45 | 0.11 |
| K | 1 | 3.176 | 7.193 | 39.258 | 77.797 | 15 | 0.46 | 0.12 |
| K | 1 | 3.238 | 6.854 | 39.206 | 77.770 | 13 | 0.41 | 0.10 |
| V | 1 | 2.467 | 19.801 | 42.673 | 79.546 | 162 | 2.90 | 0.74 |
| V | 1 | 2.463 | 19.983 | 42.747 | 79.585 | 165 | 2.96 | 0.76 |
| V | 1 | 2.468 | 19.838 | 42.683 | 79.551 | 162 | 2.91 | 0.74 |
| V | 1 | 2.465 | 19.917 | 42.718 | 79.570 | 164 | 2.93 | 0.75 |
| V | 1 | 2.462 | 19.878 | 42.700 | 79.560 | 163 | 2.92 | 0.75 |
| V | 1 | 2.465 | 19.878 | 42.703 | 79.562 | 163 | 2.92 | 0.75 |
| V | 1 | 2.465 | 19.845 | 42.688 | 79.554 | 163 | 2.91 | 0.74 |
| V | 1 | 2.462 | 19.932 | 42.725 | 79.573 | 164 | 2.94 | 0.75 |
| V | 1 | 2.467 | 19.885 | 42.712 | 79.566 | 164 | 2.93 | 0.75 |
| V | 1 | 2.464 | 19.969 | 42.742 | 79.582 | 165 | 2.95 | 0.75 |
| V | 1 | 2.462 | 20.015 | 42.758 | 79.590 | 166 | 2.96 | 0.76 |
| V | 1 | 2.463 | 19.840 | 42.689 | 79.554 | 163 | 2.91 | 0.74 |
| Rb | 1 | 3.215 | 6.292 | 39.138 | 77.737 | 25 | 0.16 | 0.04 |
| Rb | 1 | 3.229 | 6.284 | 39.138 | 77.736 | 24 | 0.16 | 0.04 |
| Rb | 1 | 3.293 | 6.054 | 39.105 | 77.720 | 22 | 0.15 | 0.04 |
| Rb | 1 | 3.283 | 5.958 | 39.094 | 77.714 | 21 | 0.14 | 0.04 |
| Tl | 1 | 3.276 | 3.600 | 38.858 | 77.596 | 13 | 0.02 | 0.00 |
| Tl | 1 | 3.259 | 3.647 | 38.862 | 77.598 | 14 | 0.02 | 0.00 |
| Tl | 1 | 3.269 | 3.628 | 38.861 | 77.597 | 13 | 0.02 | 0.00 |
| Tl | 1 | 3.216 | 3.737 | 38.871 | 77.602 | 15 | 0.02 | 0.00 |

### Ordering F3-448

The phonons are the learned potential's, from a supercell of 300 atoms and a mesh of 6×6×6 wave vectors. Distances are those of its static structure, with no thermal expansion.

#### Near contacts

Each row is a set of contacts that symmetry makes equal, in the first shell of its two elements. Two elements are listed if their shortest distance is within 1.25 times the larger of their nearest-neighbour distances. A shell ends at the widest gap in their distances that begins within 1.35 times the shortest. σ² is in Å². The last column is the share of the two atoms' separate motion at 300 K that their moving together removes.

| Pair | Length (Å) | In the primitive cell | σ² at 20 K | σ² at 100 K | σ² at 200 K | σ² at 300 K | σ² at 450 K | σ² at 600 K | Correlation |
| --- | --- | --- | --- | --- | --- | --- | --- | --- | --- |
| K–Cl | 3.168 | 1 | 0.0066 | 0.0102 | 0.0175 | 0.0254 | 0.0375 | 0.0497 | 45% |
| K–Cl | 3.179 | 1 | 0.0068 | 0.0106 | 0.0184 | 0.0267 | 0.0394 | 0.0523 | 43% |
| K–Cl | 3.190 | 1 | 0.0069 | 0.0109 | 0.0189 | 0.0275 | 0.0407 | 0.0539 | 41% |
| K–Cl | 3.226 | 1 | 0.0076 | 0.0133 | 0.0237 | 0.0347 | 0.0514 | 0.0683 | 40% |
| K–Cl | 3.227 | 1 | 0.0075 | 0.0132 | 0.0234 | 0.0342 | 0.0508 | 0.0674 | 39% |
| K–Cl | 3.231 | 1 | 0.0077 | 0.0136 | 0.0243 | 0.0356 | 0.0528 | 0.0702 | 40% |
| K–Cl | 3.289 | 1 | 0.0085 | 0.0158 | 0.0287 | 0.0422 | 0.0627 | 0.0833 | 30% |
| K–Cl | 3.313 | 1 | 0.0086 | 0.0167 | 0.0305 | 0.0448 | 0.0667 | 0.0886 | 31% |
| K–Cl | 3.332 | 1 | 0.0089 | 0.0179 | 0.0329 | 0.0484 | 0.0720 | 0.0957 | 25% |
| K–Cl | 3.342 | 1 | 0.0095 | 0.0197 | 0.0365 | 0.0538 | 0.0801 | 0.1065 | 25% |
| K–Cl | 3.345 | 1 | 0.0090 | 0.0183 | 0.0337 | 0.0497 | 0.0739 | 0.0982 | 24% |
| K–Cl | 3.381 | 1 | 0.0099 | 0.0185 | 0.0339 | 0.0500 | 0.0744 | 0.0989 | 28% |
| K–Cl | 3.394 | 1 | 0.0108 | 0.0223 | 0.0415 | 0.0613 | 0.0913 | 0.1215 | 25% |
| K–Cl | 3.400 | 1 | 0.0115 | 0.0245 | 0.0458 | 0.0678 | 0.1011 | 0.1345 | 24% |
| K–Cl | 3.401 | 1 | 0.0107 | 0.0212 | 0.0393 | 0.0581 | 0.0865 | 0.1150 | 26% |
| K–Cl | 3.405 | 1 | 0.0105 | 0.0206 | 0.0382 | 0.0564 | 0.0839 | 0.1116 | 24% |
| K–Cl | 3.409 | 1 | 0.0106 | 0.0207 | 0.0383 | 0.0566 | 0.0843 | 0.1121 | 23% |
| K–Cl | 3.414 | 1 | 0.0109 | 0.0226 | 0.0420 | 0.0622 | 0.0927 | 0.1233 | 22% |
| K–Cl | 3.420 | 1 | 0.0110 | 0.0221 | 0.0412 | 0.0608 | 0.0907 | 0.1206 | 23% |
| K–Cl | 3.425 | 1 | 0.0119 | 0.0264 | 0.0496 | 0.0735 | 0.1097 | 0.1459 | 20% |
| K–Cl | 3.433 | 1 | 0.0119 | 0.0263 | 0.0494 | 0.0732 | 0.1092 | 0.1453 | 21% |
| K–Cl | 3.433 | 1 | 0.0119 | 0.0261 | 0.0491 | 0.0728 | 0.1086 | 0.1445 | 18% |
| K–Cl | 3.435 | 1 | 0.0115 | 0.0252 | 0.0472 | 0.0699 | 0.1042 | 0.1387 | 18% |
| K–Cl | 3.440 | 1 | 0.0107 | 0.0215 | 0.0399 | 0.0589 | 0.0878 | 0.1168 | 20% |
| K–Cl | 3.443 | 1 | 0.0110 | 0.0257 | 0.0484 | 0.0717 | 0.1070 | 0.1424 | 12% |
| K–Cl | 3.443 | 1 | 0.0119 | 0.0263 | 0.0495 | 0.0734 | 0.1095 | 0.1457 | 16% |
| K–Cl | 3.444 | 1 | 0.0114 | 0.0237 | 0.0443 | 0.0655 | 0.0977 | 0.1299 | 20% |
| K–Cl | 3.444 | 1 | 0.0125 | 0.0287 | 0.0543 | 0.0805 | 0.1202 | 0.1599 | 18% |
| K–Cl | 3.449 | 1 | 0.0108 | 0.0217 | 0.0403 | 0.0596 | 0.0888 | 0.1181 | 19% |
| K–Cl | 3.458 | 1 | 0.0125 | 0.0284 | 0.0537 | 0.0797 | 0.1189 | 0.1582 | 15% |
| K–Cl | 3.459 | 1 | 0.0122 | 0.0273 | 0.0514 | 0.0762 | 0.1137 | 0.1513 | 16% |
| K–Cl | 3.475 | 1 | 0.0133 | 0.0319 | 0.0607 | 0.0902 | 0.1347 | 0.1793 | 12% |
| K–Cl | 3.479 | 1 | 0.0133 | 0.0319 | 0.0607 | 0.0902 | 0.1347 | 0.1793 | 11% |
| K–Cl | 3.505 | 1 | 0.0133 | 0.0316 | 0.0601 | 0.0893 | 0.1334 | 0.1776 | 8% |
| K–Cl | 3.513 | 1 | 0.0136 | 0.0330 | 0.0628 | 0.0934 | 0.1394 | 0.1856 | 8% |
| K–Cl | 3.530 | 1 | 0.0139 | 0.0341 | 0.0651 | 0.0968 | 0.1446 | 0.1926 | 4% |
| K–Cl | 3.811 | 1 | 0.0133 | 0.0351 | 0.0671 | 0.0998 | 0.1490 | 0.1984 | 2% |
| K–Cl | 3.890 | 1 | 0.0124 | 0.0316 | 0.0602 | 0.0894 | 0.1335 | 0.1777 | 3% |
| K–Cl | 3.918 | 1 | 0.0118 | 0.0292 | 0.0554 | 0.0821 | 0.1226 | 0.1632 | 4% |
| K–Cl | 3.939 | 1 | 0.0135 | 0.0356 | 0.0682 | 0.1015 | 0.1516 | 0.2019 | 4% |
| K–Cl | 3.942 | 1 | 0.0116 | 0.0281 | 0.0532 | 0.0789 | 0.1177 | 0.1567 | 6% |
| K–Cl | 4.029 | 1 | 0.0118 | 0.0285 | 0.0541 | 0.0802 | 0.1198 | 0.1594 | 8% |
| K–Cl | 4.055 | 1 | 0.0141 | 0.0384 | 0.0739 | 0.1099 | 0.1642 | 0.2187 | 4% |
| K–Cl | 4.058 | 1 | 0.0115 | 0.0276 | 0.0521 | 0.0773 | 0.1154 | 0.1536 | 8% |
| K–Cl | 4.068 | 1 | 0.0117 | 0.0284 | 0.0538 | 0.0798 | 0.1191 | 0.1585 | 6% |
| K–Cl | 4.075 | 1 | 0.0121 | 0.0298 | 0.0566 | 0.0840 | 0.1254 | 0.1670 | 7% |
| K–Cl | 4.105 | 1 | 0.0125 | 0.0313 | 0.0596 | 0.0886 | 0.1323 | 0.1761 | 4% |
| K–Cl | 4.133 | 1 | 0.0129 | 0.0332 | 0.0633 | 0.0941 | 0.1405 | 0.1871 | 4% |
| V–Cl | 2.461 | 1 | 0.0030 | 0.0032 | 0.0042 | 0.0056 | 0.0079 | 0.0103 | 83% |
| V–Cl | 2.462 | 1 | 0.0030 | 0.0032 | 0.0042 | 0.0056 | 0.0078 | 0.0102 | 83% |
| V–Cl | 2.462 | 1 | 0.0030 | 0.0032 | 0.0042 | 0.0056 | 0.0079 | 0.0103 | 84% |
| V–Cl | 2.462 | 1 | 0.0030 | 0.0032 | 0.0042 | 0.0056 | 0.0079 | 0.0103 | 82% |
| V–Cl | 2.463 | 1 | 0.0030 | 0.0032 | 0.0043 | 0.0057 | 0.0080 | 0.0104 | 84% |
| V–Cl | 2.464 | 1 | 0.0030 | 0.0032 | 0.0043 | 0.0057 | 0.0080 | 0.0104 | 83% |
| V–Cl | 2.464 | 1 | 0.0030 | 0.0032 | 0.0043 | 0.0057 | 0.0080 | 0.0104 | 83% |
| V–Cl | 2.465 | 1 | 0.0030 | 0.0032 | 0.0043 | 0.0057 | 0.0080 | 0.0104 | 82% |
| V–Cl | 2.465 | 1 | 0.0030 | 0.0033 | 0.0043 | 0.0057 | 0.0081 | 0.0105 | 84% |
| V–Cl | 2.466 | 1 | 0.0031 | 0.0033 | 0.0043 | 0.0057 | 0.0081 | 0.0106 | 85% |
| V–Cl | 2.466 | 1 | 0.0031 | 0.0033 | 0.0043 | 0.0058 | 0.0082 | 0.0106 | 85% |
| V–Cl | 2.466 | 1 | 0.0030 | 0.0033 | 0.0043 | 0.0057 | 0.0080 | 0.0105 | 83% |
| V–Cl | 2.466 | 1 | 0.0030 | 0.0032 | 0.0042 | 0.0056 | 0.0079 | 0.0103 | 84% |
| V–Cl | 2.466 | 1 | 0.0031 | 0.0033 | 0.0043 | 0.0058 | 0.0081 | 0.0106 | 85% |
| V–Cl | 2.466 | 1 | 0.0030 | 0.0033 | 0.0043 | 0.0057 | 0.0081 | 0.0105 | 82% |
| V–Cl | 2.467 | 1 | 0.0031 | 0.0033 | 0.0043 | 0.0057 | 0.0081 | 0.0105 | 83% |
| V–Cl | 2.467 | 1 | 0.0031 | 0.0033 | 0.0044 | 0.0058 | 0.0082 | 0.0107 | 84% |
| V–Cl | 2.467 | 1 | 0.0031 | 0.0033 | 0.0044 | 0.0058 | 0.0082 | 0.0107 | 84% |
| V–Cl | 2.467 | 1 | 0.0031 | 0.0033 | 0.0043 | 0.0058 | 0.0082 | 0.0106 | 84% |
| V–Cl | 2.467 | 1 | 0.0031 | 0.0033 | 0.0043 | 0.0058 | 0.0081 | 0.0106 | 84% |
| V–Cl | 2.468 | 1 | 0.0031 | 0.0033 | 0.0044 | 0.0058 | 0.0082 | 0.0106 | 85% |
| V–Cl | 2.468 | 1 | 0.0031 | 0.0033 | 0.0043 | 0.0058 | 0.0082 | 0.0106 | 85% |
| V–Cl | 2.468 | 1 | 0.0030 | 0.0032 | 0.0043 | 0.0057 | 0.0080 | 0.0104 | 85% |
| V–Cl | 2.468 | 1 | 0.0031 | 0.0033 | 0.0044 | 0.0058 | 0.0082 | 0.0107 | 85% |
| V–Cl | 2.468 | 1 | 0.0031 | 0.0033 | 0.0043 | 0.0057 | 0.0081 | 0.0105 | 83% |
| V–Cl | 2.468 | 1 | 0.0031 | 0.0033 | 0.0043 | 0.0058 | 0.0081 | 0.0106 | 84% |
| V–Cl | 2.468 | 1 | 0.0030 | 0.0032 | 0.0043 | 0.0057 | 0.0080 | 0.0104 | 82% |
| V–Cl | 2.468 | 1 | 0.0030 | 0.0032 | 0.0043 | 0.0057 | 0.0080 | 0.0104 | 82% |
| V–Cl | 2.468 | 1 | 0.0031 | 0.0033 | 0.0044 | 0.0058 | 0.0083 | 0.0108 | 85% |
| V–Cl | 2.468 | 1 | 0.0031 | 0.0033 | 0.0044 | 0.0058 | 0.0082 | 0.0107 | 84% |
| V–Cl | 2.469 | 1 | 0.0031 | 0.0033 | 0.0043 | 0.0058 | 0.0082 | 0.0106 | 85% |
| V–Cl | 2.469 | 1 | 0.0030 | 0.0032 | 0.0043 | 0.0057 | 0.0080 | 0.0104 | 82% |
| V–Cl | 2.469 | 1 | 0.0031 | 0.0033 | 0.0044 | 0.0058 | 0.0083 | 0.0108 | 85% |
| V–Cl | 2.469 | 1 | 0.0031 | 0.0033 | 0.0044 | 0.0059 | 0.0083 | 0.0109 | 85% |
| V–Cl | 2.469 | 1 | 0.0031 | 0.0033 | 0.0043 | 0.0058 | 0.0081 | 0.0106 | 83% |
| V–Cl | 2.470 | 1 | 0.0031 | 0.0033 | 0.0044 | 0.0059 | 0.0083 | 0.0108 | 85% |
| V–Cl | 2.470 | 1 | 0.0031 | 0.0033 | 0.0044 | 0.0058 | 0.0082 | 0.0107 | 82% |
| V–Cl | 2.470 | 1 | 0.0030 | 0.0033 | 0.0043 | 0.0057 | 0.0081 | 0.0105 | 83% |
| V–Cl | 2.470 | 1 | 0.0031 | 0.0033 | 0.0044 | 0.0058 | 0.0082 | 0.0106 | 82% |
| V–Cl | 2.470 | 1 | 0.0031 | 0.0033 | 0.0044 | 0.0058 | 0.0083 | 0.0108 | 85% |
| V–Cl | 2.470 | 1 | 0.0031 | 0.0033 | 0.0044 | 0.0058 | 0.0082 | 0.0107 | 83% |
| V–Cl | 2.470 | 1 | 0.0030 | 0.0033 | 0.0043 | 0.0057 | 0.0080 | 0.0105 | 82% |
| V–Cl | 2.470 | 1 | 0.0031 | 0.0033 | 0.0043 | 0.0058 | 0.0082 | 0.0106 | 84% |
| V–Cl | 2.470 | 1 | 0.0030 | 0.0033 | 0.0043 | 0.0057 | 0.0081 | 0.0105 | 85% |
| V–Cl | 2.470 | 1 | 0.0031 | 0.0033 | 0.0043 | 0.0057 | 0.0081 | 0.0106 | 84% |
| V–Cl | 2.470 | 1 | 0.0031 | 0.0033 | 0.0044 | 0.0058 | 0.0082 | 0.0107 | 83% |
| V–Cl | 2.470 | 1 | 0.0030 | 0.0033 | 0.0043 | 0.0057 | 0.0080 | 0.0105 | 83% |
| V–Cl | 2.471 | 1 | 0.0031 | 0.0033 | 0.0044 | 0.0059 | 0.0084 | 0.0109 | 84% |
| V–Cl | 2.472 | 1 | 0.0031 | 0.0033 | 0.0043 | 0.0058 | 0.0081 | 0.0106 | 83% |
| V–Cl | 2.472 | 1 | 0.0031 | 0.0033 | 0.0044 | 0.0058 | 0.0082 | 0.0107 | 84% |
| V–Cl | 2.472 | 1 | 0.0031 | 0.0033 | 0.0044 | 0.0059 | 0.0084 | 0.0109 | 84% |
| V–Cl | 2.473 | 1 | 0.0031 | 0.0033 | 0.0044 | 0.0059 | 0.0083 | 0.0108 | 82% |
| V–Cl | 2.474 | 1 | 0.0031 | 0.0033 | 0.0044 | 0.0059 | 0.0084 | 0.0109 | 85% |
| V–Cl | 2.474 | 1 | 0.0031 | 0.0033 | 0.0044 | 0.0059 | 0.0083 | 0.0108 | 85% |
| V–Cl | 2.474 | 1 | 0.0031 | 0.0034 | 0.0045 | 0.0060 | 0.0084 | 0.0110 | 84% |
| V–Cl | 2.474 | 1 | 0.0031 | 0.0033 | 0.0044 | 0.0058 | 0.0082 | 0.0107 | 84% |
| V–Cl | 2.474 | 1 | 0.0031 | 0.0033 | 0.0044 | 0.0058 | 0.0083 | 0.0108 | 84% |
| V–Cl | 2.474 | 1 | 0.0031 | 0.0033 | 0.0045 | 0.0059 | 0.0084 | 0.0110 | 85% |
| V–Cl | 2.474 | 1 | 0.0031 | 0.0033 | 0.0044 | 0.0059 | 0.0083 | 0.0108 | 85% |
| V–Cl | 2.474 | 1 | 0.0031 | 0.0033 | 0.0044 | 0.0059 | 0.0083 | 0.0108 | 85% |
| V–Cl | 2.474 | 1 | 0.0031 | 0.0033 | 0.0044 | 0.0059 | 0.0083 | 0.0109 | 83% |
| V–Cl | 2.475 | 1 | 0.0031 | 0.0033 | 0.0044 | 0.0059 | 0.0083 | 0.0108 | 82% |
| V–Cl | 2.475 | 1 | 0.0031 | 0.0033 | 0.0044 | 0.0059 | 0.0083 | 0.0108 | 82% |
| V–Cl | 2.475 | 1 | 0.0031 | 0.0034 | 0.0045 | 0.0060 | 0.0085 | 0.0110 | 83% |
| V–Cl | 2.476 | 1 | 0.0031 | 0.0034 | 0.0045 | 0.0060 | 0.0085 | 0.0110 | 84% |
| V–Cl | 2.476 | 1 | 0.0031 | 0.0034 | 0.0045 | 0.0060 | 0.0084 | 0.0110 | 84% |
| V–Cl | 2.477 | 1 | 0.0031 | 0.0034 | 0.0045 | 0.0060 | 0.0085 | 0.0111 | 85% |
| V–Cl | 2.477 | 1 | 0.0031 | 0.0034 | 0.0045 | 0.0060 | 0.0084 | 0.0110 | 82% |
| V–Cl | 2.478 | 1 | 0.0031 | 0.0033 | 0.0045 | 0.0059 | 0.0084 | 0.0109 | 82% |
| V–Cl | 2.479 | 1 | 0.0031 | 0.0034 | 0.0045 | 0.0060 | 0.0085 | 0.0111 | 83% |
| V–Cl | 2.481 | 1 | 0.0032 | 0.0034 | 0.0045 | 0.0061 | 0.0086 | 0.0112 | 81% |
| V–Cl | 2.484 | 1 | 0.0032 | 0.0034 | 0.0046 | 0.0061 | 0.0087 | 0.0113 | 81% |
| Rb–Cl | 3.257 | 1 | 0.0050 | 0.0085 | 0.0148 | 0.0216 | 0.0319 | 0.0424 | 47% |
| Rb–Cl | 3.264 | 1 | 0.0050 | 0.0086 | 0.0150 | 0.0219 | 0.0324 | 0.0430 | 46% |
| Rb–Cl | 3.287 | 1 | 0.0052 | 0.0092 | 0.0164 | 0.0239 | 0.0354 | 0.0471 | 44% |
| Rb–Cl | 3.307 | 1 | 0.0054 | 0.0096 | 0.0172 | 0.0251 | 0.0372 | 0.0494 | 41% |
| Rb–Cl | 3.338 | 1 | 0.0058 | 0.0114 | 0.0206 | 0.0302 | 0.0449 | 0.0596 | 43% |
| Rb–Cl | 3.340 | 1 | 0.0058 | 0.0114 | 0.0207 | 0.0303 | 0.0451 | 0.0599 | 43% |
| Rb–Cl | 3.340 | 1 | 0.0058 | 0.0112 | 0.0203 | 0.0298 | 0.0443 | 0.0588 | 40% |
| Rb–Cl | 3.363 | 1 | 0.0060 | 0.0119 | 0.0216 | 0.0317 | 0.0471 | 0.0626 | 37% |
| Rb–Cl | 3.398 | 1 | 0.0062 | 0.0128 | 0.0235 | 0.0346 | 0.0515 | 0.0685 | 32% |
| Rb–Cl | 3.402 | 1 | 0.0063 | 0.0130 | 0.0239 | 0.0352 | 0.0524 | 0.0697 | 32% |
| Rb–Cl | 3.418 | 1 | 0.0071 | 0.0138 | 0.0254 | 0.0374 | 0.0557 | 0.0741 | 38% |
| Rb–Cl | 3.433 | 1 | 0.0071 | 0.0134 | 0.0246 | 0.0362 | 0.0539 | 0.0716 | 37% |
| Rb–Cl | 3.433 | 1 | 0.0072 | 0.0140 | 0.0257 | 0.0379 | 0.0564 | 0.0750 | 35% |
| Rb–Cl | 3.433 | 1 | 0.0066 | 0.0145 | 0.0269 | 0.0397 | 0.0591 | 0.0786 | 30% |
| Rb–Cl | 3.434 | 1 | 0.0075 | 0.0149 | 0.0275 | 0.0406 | 0.0604 | 0.0804 | 35% |
| Rb–Cl | 3.435 | 1 | 0.0072 | 0.0135 | 0.0247 | 0.0364 | 0.0542 | 0.0720 | 37% |
| Rb–Cl | 3.437 | 1 | 0.0072 | 0.0135 | 0.0247 | 0.0364 | 0.0542 | 0.0721 | 35% |
| Rb–Cl | 3.440 | 1 | 0.0070 | 0.0132 | 0.0241 | 0.0355 | 0.0527 | 0.0701 | 34% |
| Rb–Cl | 3.440 | 1 | 0.0070 | 0.0131 | 0.0239 | 0.0352 | 0.0524 | 0.0697 | 36% |
| Rb–Cl | 3.442 | 1 | 0.0075 | 0.0150 | 0.0276 | 0.0408 | 0.0607 | 0.0807 | 35% |
| Rb–Cl | 3.448 | 1 | 0.0075 | 0.0150 | 0.0276 | 0.0408 | 0.0607 | 0.0808 | 33% |
| Rb–Cl | 3.450 | 1 | 0.0073 | 0.0139 | 0.0256 | 0.0377 | 0.0561 | 0.0745 | 34% |
| Rb–Cl | 3.452 | 1 | 0.0074 | 0.0144 | 0.0265 | 0.0390 | 0.0581 | 0.0772 | 34% |
| Rb–Cl | 3.454 | 1 | 0.0068 | 0.0153 | 0.0284 | 0.0420 | 0.0626 | 0.0832 | 25% |
| Rb–Cl | 3.456 | 1 | 0.0074 | 0.0143 | 0.0263 | 0.0387 | 0.0577 | 0.0767 | 33% |
| Rb–Cl | 3.459 | 1 | 0.0077 | 0.0158 | 0.0294 | 0.0434 | 0.0646 | 0.0860 | 33% |
| Rb–Cl | 3.480 | 1 | 0.0081 | 0.0170 | 0.0318 | 0.0470 | 0.0700 | 0.0931 | 30% |
| Rb–Cl | 3.483 | 1 | 0.0079 | 0.0166 | 0.0308 | 0.0456 | 0.0679 | 0.0904 | 31% |
| Rb–Cl | 3.492 | 1 | 0.0080 | 0.0171 | 0.0320 | 0.0473 | 0.0705 | 0.0937 | 29% |
| Rb–Cl | 3.493 | 1 | 0.0083 | 0.0177 | 0.0331 | 0.0491 | 0.0731 | 0.0973 | 28% |
| Rb–Cl | 3.500 | 1 | 0.0083 | 0.0180 | 0.0337 | 0.0498 | 0.0743 | 0.0989 | 28% |
| Rb–Cl | 3.505 | 1 | 0.0083 | 0.0180 | 0.0337 | 0.0499 | 0.0744 | 0.0990 | 28% |
| Rb–Cl | 3.523 | 1 | 0.0084 | 0.0181 | 0.0340 | 0.0503 | 0.0750 | 0.0998 | 25% |
| Rb–Cl | 3.541 | 1 | 0.0087 | 0.0195 | 0.0367 | 0.0543 | 0.0811 | 0.1079 | 24% |
| Rb–Cl | 3.564 | 1 | 0.0092 | 0.0214 | 0.0404 | 0.0600 | 0.0895 | 0.1191 | 20% |
| Rb–Cl | 3.570 | 1 | 0.0091 | 0.0209 | 0.0394 | 0.0585 | 0.0872 | 0.1161 | 19% |
| Rb–Cl | 3.784 | 1 | 0.0086 | 0.0225 | 0.0428 | 0.0635 | 0.0948 | 0.1262 | 8% |
| Rb–Cl | 3.797 | 1 | 0.0086 | 0.0225 | 0.0427 | 0.0635 | 0.0948 | 0.1261 | 10% |
| Rb–Cl | 3.846 | 1 | 0.0084 | 0.0215 | 0.0408 | 0.0605 | 0.0903 | 0.1202 | 10% |
| Rb–Cl | 3.866 | 1 | 0.0084 | 0.0216 | 0.0410 | 0.0608 | 0.0908 | 0.1208 | 10% |
| Rb–Cl | 3.926 | 1 | 0.0085 | 0.0220 | 0.0417 | 0.0619 | 0.0925 | 0.1231 | 9% |
| Rb–Cl | 3.933 | 1 | 0.0084 | 0.0215 | 0.0409 | 0.0606 | 0.0905 | 0.1205 | 12% |
| Rb–Cl | 3.936 | 1 | 0.0087 | 0.0227 | 0.0431 | 0.0640 | 0.0956 | 0.1273 | 9% |
| Rb–Cl | 3.941 | 1 | 0.0084 | 0.0215 | 0.0409 | 0.0606 | 0.0905 | 0.1205 | 13% |
| Rb–Cl | 4.034 | 1 | 0.0090 | 0.0243 | 0.0463 | 0.0688 | 0.1028 | 0.1369 | 5% |
| Rb–Cl | 4.053 | 1 | 0.0088 | 0.0230 | 0.0437 | 0.0649 | 0.0970 | 0.1291 | 8% |
| Rb–Cl | 4.099 | 1 | 0.0086 | 0.0225 | 0.0429 | 0.0637 | 0.0951 | 0.1266 | 10% |
| Rb–Cl | 4.113 | 1 | 0.0087 | 0.0229 | 0.0437 | 0.0649 | 0.0969 | 0.1290 | 10% |
| Tl–Cl | 3.186 | 1 | 0.0047 | 0.0100 | 0.0182 | 0.0267 | 0.0398 | 0.0528 | 43% |
| Tl–Cl | 3.229 | 1 | 0.0052 | 0.0117 | 0.0216 | 0.0319 | 0.0474 | 0.0630 | 39% |
| Tl–Cl | 3.230 | 1 | 0.0052 | 0.0118 | 0.0219 | 0.0323 | 0.0481 | 0.0640 | 38% |
| Tl–Cl | 3.255 | 1 | 0.0054 | 0.0128 | 0.0238 | 0.0351 | 0.0523 | 0.0696 | 36% |
| Tl–Cl | 3.282 | 1 | 0.0058 | 0.0144 | 0.0271 | 0.0401 | 0.0598 | 0.0795 | 31% |
| Tl–Cl | 3.299 | 1 | 0.0058 | 0.0145 | 0.0273 | 0.0403 | 0.0602 | 0.0800 | 36% |
| Tl–Cl | 3.311 | 1 | 0.0060 | 0.0155 | 0.0292 | 0.0433 | 0.0646 | 0.0859 | 34% |
| Tl–Cl | 3.333 | 1 | 0.0060 | 0.0153 | 0.0288 | 0.0426 | 0.0636 | 0.0846 | 31% |
| Tl–Cl | 3.333 | 1 | 0.0063 | 0.0166 | 0.0314 | 0.0466 | 0.0695 | 0.0926 | 28% |
| Tl–Cl | 3.362 | 1 | 0.0063 | 0.0168 | 0.0318 | 0.0472 | 0.0705 | 0.0938 | 24% |
| Tl–Cl | 3.370 | 1 | 0.0066 | 0.0179 | 0.0340 | 0.0505 | 0.0754 | 0.1004 | 23% |
| Tl–Cl | 3.393 | 1 | 0.0073 | 0.0177 | 0.0335 | 0.0497 | 0.0741 | 0.0986 | 26% |
| Tl–Cl | 3.399 | 1 | 0.0078 | 0.0198 | 0.0378 | 0.0561 | 0.0837 | 0.1115 | 23% |
| Tl–Cl | 3.412 | 1 | 0.0080 | 0.0203 | 0.0386 | 0.0574 | 0.0857 | 0.1141 | 22% |
| Tl–Cl | 3.422 | 1 | 0.0080 | 0.0208 | 0.0397 | 0.0590 | 0.0882 | 0.1174 | 21% |
| Tl–Cl | 3.426 | 1 | 0.0087 | 0.0238 | 0.0456 | 0.0679 | 0.1014 | 0.1351 | 19% |
| Tl–Cl | 3.426 | 1 | 0.0082 | 0.0212 | 0.0404 | 0.0601 | 0.0898 | 0.1195 | 20% |
| Tl–Cl | 3.428 | 1 | 0.0085 | 0.0226 | 0.0432 | 0.0642 | 0.0960 | 0.1278 | 19% |
| Tl–Cl | 3.438 | 1 | 0.0086 | 0.0229 | 0.0438 | 0.0652 | 0.0974 | 0.1297 | 17% |
| Tl–Cl | 3.441 | 1 | 0.0086 | 0.0234 | 0.0449 | 0.0668 | 0.0998 | 0.1329 | 18% |
| Tl–Cl | 3.441 | 1 | 0.0081 | 0.0212 | 0.0406 | 0.0603 | 0.0901 | 0.1200 | 18% |
| Tl–Cl | 3.447 | 1 | 0.0083 | 0.0222 | 0.0424 | 0.0631 | 0.0942 | 0.1254 | 20% |
| Tl–Cl | 3.453 | 1 | 0.0095 | 0.0270 | 0.0521 | 0.0777 | 0.1161 | 0.1546 | 15% |
| Tl–Cl | 3.453 | 1 | 0.0089 | 0.0242 | 0.0465 | 0.0692 | 0.1035 | 0.1378 | 19% |
| Tl–Cl | 3.454 | 1 | 0.0086 | 0.0231 | 0.0442 | 0.0657 | 0.0982 | 0.1308 | 18% |
| Tl–Cl | 3.455 | 1 | 0.0076 | 0.0227 | 0.0437 | 0.0650 | 0.0972 | 0.1294 | 13% |
| Tl–Cl | 3.470 | 1 | 0.0089 | 0.0242 | 0.0464 | 0.0691 | 0.1033 | 0.1375 | 16% |
| Tl–Cl | 3.470 | 1 | 0.0090 | 0.0246 | 0.0473 | 0.0703 | 0.1051 | 0.1400 | 17% |
| Tl–Cl | 3.472 | 1 | 0.0096 | 0.0275 | 0.0532 | 0.0792 | 0.1184 | 0.1577 | 14% |
| Tl–Cl | 3.473 | 1 | 0.0089 | 0.0249 | 0.0478 | 0.0711 | 0.1063 | 0.1416 | 17% |
| Tl–Cl | 3.473 | 1 | 0.0089 | 0.0241 | 0.0463 | 0.0689 | 0.1029 | 0.1371 | 18% |
| Tl–Cl | 3.473 | 1 | 0.0095 | 0.0270 | 0.0520 | 0.0775 | 0.1159 | 0.1543 | 15% |
| Tl–Cl | 3.474 | 1 | 0.0089 | 0.0242 | 0.0465 | 0.0692 | 0.1035 | 0.1378 | 19% |
| Tl–Cl | 3.479 | 1 | 0.0100 | 0.0290 | 0.0562 | 0.0837 | 0.1252 | 0.1667 | 12% |
| Tl–Cl | 3.480 | 1 | 0.0088 | 0.0239 | 0.0459 | 0.0683 | 0.1021 | 0.1359 | 16% |
| Tl–Cl | 3.481 | 1 | 0.0082 | 0.0209 | 0.0400 | 0.0594 | 0.0887 | 0.1181 | 19% |
| Tl–Cl | 3.825 | 1 | 0.0090 | 0.0292 | 0.0567 | 0.0845 | 0.1264 | 0.1684 | 3% |
| Tl–Cl | 3.890 | 1 | 0.0079 | 0.0238 | 0.0459 | 0.0683 | 0.1020 | 0.1358 | 9% |
| Tl–Cl | 3.906 | 1 | 0.0083 | 0.0257 | 0.0496 | 0.0739 | 0.1104 | 0.1471 | 7% |
| Tl–Cl | 3.909 | 1 | 0.0086 | 0.0272 | 0.0527 | 0.0785 | 0.1174 | 0.1564 | 6% |
| Tl–Cl | 3.950 | 1 | 0.0088 | 0.0286 | 0.0555 | 0.0827 | 0.1237 | 0.1648 | 7% |
| Tl–Cl | 3.981 | 1 | 0.0085 | 0.0268 | 0.0518 | 0.0772 | 0.1155 | 0.1538 | 10% |
| Tl–Cl | 4.000 | 1 | 0.0083 | 0.0260 | 0.0503 | 0.0749 | 0.1120 | 0.1492 | 11% |
| Tl–Cl | 4.018 | 1 | 0.0079 | 0.0242 | 0.0466 | 0.0694 | 0.1037 | 0.1381 | 7% |
| Tl–Cl | 4.032 | 1 | 0.0091 | 0.0300 | 0.0582 | 0.0868 | 0.1298 | 0.1730 | 6% |
| Tl–Cl | 4.037 | 1 | 0.0088 | 0.0284 | 0.0550 | 0.0820 | 0.1227 | 0.1634 | 6% |
| Tl–Cl | 4.065 | 1 | 0.0086 | 0.0277 | 0.0536 | 0.0799 | 0.1195 | 0.1591 | 7% |
| Tl–Cl | 4.147 | 1 | 0.0080 | 0.0248 | 0.0478 | 0.0712 | 0.1064 | 0.1417 | 9% |
| V–V | 3.018 | 1 | 0.0033 | 0.0043 | 0.0067 | 0.0094 | 0.0137 | 0.0181 | 68% |
| V–V | 3.026 | 1 | 0.0034 | 0.0044 | 0.0069 | 0.0097 | 0.0142 | 0.0187 | 79% |
| V–V | 3.026 | 1 | 0.0033 | 0.0044 | 0.0068 | 0.0096 | 0.0139 | 0.0184 | 75% |
| V–V | 3.028 | 1 | 0.0033 | 0.0044 | 0.0068 | 0.0097 | 0.0141 | 0.0185 | 74% |
| V–V | 3.029 | 1 | 0.0034 | 0.0044 | 0.0069 | 0.0098 | 0.0142 | 0.0188 | 79% |
| V–V | 3.030 | 1 | 0.0033 | 0.0044 | 0.0068 | 0.0096 | 0.0139 | 0.0184 | 75% |
| V–V | 3.030 | 1 | 0.0033 | 0.0044 | 0.0069 | 0.0097 | 0.0142 | 0.0187 | 79% |
| V–V | 3.031 | 1 | 0.0034 | 0.0044 | 0.0069 | 0.0098 | 0.0142 | 0.0188 | 79% |
| V–V | 3.031 | 1 | 0.0033 | 0.0043 | 0.0067 | 0.0094 | 0.0137 | 0.0180 | 68% |
| V–V | 3.032 | 1 | 0.0033 | 0.0044 | 0.0068 | 0.0096 | 0.0140 | 0.0185 | 75% |
| V–V | 3.033 | 1 | 0.0033 | 0.0043 | 0.0066 | 0.0093 | 0.0136 | 0.0179 | 68% |
| V–V | 3.035 | 1 | 0.0033 | 0.0043 | 0.0067 | 0.0094 | 0.0136 | 0.0180 | 68% |

Where a shell is narrow, a measurement sees its thermal σ² and the static variance of its lengths added together. By kind, and split at any gap of over 0.2 Å, these are:

| Pair | Contacts in the primitive cell | Mean length (Å) | Static variance (Å²) | Thermal σ² at 20 K (Å²) | At 300 K | Range of lengths (Å) | Range of σ² at 300 K |
| --- | --- | --- | --- | --- | --- | --- | --- |
| K–Cl from 3.17 Å | 36 | 3.385 | 0.0093 | 0.0106 | 0.0614 | 3.168 to 3.530 | 0.0254 to 0.0968 |
| K–Cl from 3.81 Å | 12 | 4.002 | 0.0090 | 0.0124 | 0.0888 | 3.811 to 4.133 | 0.0773 to 0.1099 |
| V–Cl | 72 | 2.470 | 0.0000 | 0.0031 | 0.0058 | 2.461 to 2.484 | 0.0056 to 0.0061 |
| Rb–Cl from 3.26 Å | 36 | 3.431 | 0.0058 | 0.0071 | 0.0393 | 3.257 to 3.570 | 0.0216 to 0.0600 |
| Rb–Cl from 3.78 Å | 12 | 3.944 | 0.0113 | 0.0086 | 0.0632 | 3.784 to 4.113 | 0.0605 to 0.0688 |
| Tl–Cl from 3.19 Å | 36 | 3.401 | 0.0068 | 0.0077 | 0.0584 | 3.186 to 3.481 | 0.0267 to 0.0837 |
| Tl–Cl from 3.83 Å | 12 | 3.980 | 0.0072 | 0.0085 | 0.0774 | 3.825 to 4.147 | 0.0683 to 0.0868 |
| V–V | 12 | 3.029 | 0.0000 | 0.0033 | 0.0096 | 3.018 to 3.035 | 0.0093 to 0.0098 |

#### Pair distribution

Every pair within 13.5 Å adds a Gaussian of variance σ² at its distance. With ρᵢⱼ(r) the pairs of two elements per Å and per atom, each counted from both of its atoms, ρ the atoms per Å³ and w an element's weight, G(r) = Σ wᵢ·wⱼ·ρᵢⱼ(r)/(⟨w⟩²·r) − 4πr·ρ. Here ρ = 1/24.674. For X-rays w is taken as the atomic number, and for neutrons it is the natural element's scattering length in pymatgen's table. That length is negative for V, whose pairs with the other elements give negative peaks. At 300 K, in 1/Å²:

| r (Å) | X-rays | neutrons |
| --- | --- | --- |
| 1.20 | −0.61 | −0.61 |
| 1.30 | −0.66 | −0.66 |
| 1.40 | −0.71 | −0.71 |
| 1.50 | −0.76 | −0.76 |
| 1.60 | −0.81 | −0.81 |
| 1.70 | −0.87 | −0.87 |
| 1.80 | −0.92 | −0.92 |
| 1.90 | −0.97 | −0.97 |
| 2.00 | −1.02 | −1.02 |
| 2.10 | −1.07 | −1.07 |
| 2.20 | −1.11 | −1.12 |
| 2.30 | −0.86 | −1.21 |
| 2.40 | 1.12 | −1.48 |
| 2.50 | 1.90 | −1.62 |
| 2.60 | −0.54 | −1.40 |
| 2.70 | −1.30 | −1.35 |
| 2.80 | −1.28 | −1.33 |
| 2.90 | −0.97 | −1.22 |
| 3.00 | −0.38 | −0.91 |
| 3.10 | 0.07 | −0.29 |
| 3.20 | 0.58 | 1.05 |
| 3.30 | 1.40 | 3.35 |
| 3.40 | 1.97 | 5.37 |
| 3.50 | 1.93 | 5.95 |
| 3.60 | 1.43 | 5.21 |
| 3.70 | 0.62 | 3.16 |
| 3.80 | −0.07 | 0.79 |
| 3.90 | −0.29 | −0.68 |
| 4.00 | −0.13 | −1.26 |
| 4.10 | 0.05 | −1.47 |
| 4.20 | 0.01 | −1.56 |
| 4.30 | −0.27 | −1.59 |
| 4.40 | −0.61 | −1.59 |
| 4.50 | −0.88 | −1.58 |
| 4.60 | −1.01 | −1.58 |
| 4.70 | −0.87 | −1.50 |
| 4.80 | −0.25 | −0.94 |
| 4.90 | 0.54 | 0.05 |
| 5.00 | 0.45 | −0.21 |
| 5.10 | −0.35 | −1.31 |
| 5.20 | −0.88 | −1.80 |
| 5.30 | −1.01 | −1.83 |
| 5.40 | −0.89 | −1.59 |
| 5.50 | −0.50 | −1.06 |
| 5.60 | 0.14 | −0.24 |
| 5.70 | 0.89 | 0.79 |
| 5.80 | 1.47 | 1.88 |
| 5.90 | 1.70 | 2.72 |
| 6.00 | 1.57 | 2.95 |
| 6.10 | 1.11 | 2.42 |
| 6.20 | 0.51 | 1.40 |
| 6.30 | 0.04 | 0.43 |
| 6.40 | −0.23 | −0.18 |
| 6.50 | −0.37 | −0.38 |
| 6.60 | −0.40 | −0.23 |
| 6.70 | −0.22 | 0.36 |
| 6.80 | 0.10 | 1.22 |
| 6.90 | 0.25 | 1.63 |
| 7.00 | 0.00 | 0.98 |
| 7.10 | −0.47 | −0.31 |
| 7.20 | −0.82 | −1.29 |
| 7.30 | −0.94 | −1.61 |
| 7.40 | −0.94 | −1.48 |
| 7.50 | −0.89 | −1.21 |
| 7.60 | −0.78 | −0.92 |
| 7.70 | −0.54 | −0.70 |
| 7.80 | −0.21 | −0.60 |
| 7.90 | −0.01 | −0.60 |
| 8.00 | 0.03 | −0.64 |

#### Kinetic energies and isotopes

An atom's kinetic energy K is half of its share of every mode's energy, and its mean force constant is its mass times its mean square angular frequency. K exceeds the classical 3kT/2 by an amount that, when hot, goes as the force constant over the mass, so among one element's sites the stiffest draws the heavy isotopes most. Modes too soft to count elsewhere are given their classical energy here. For a nominal isotope one unit heavier than the element's mean mass m, whether or not it has one, ln β = (K/kT − 3/2)/(m + 1), to first order in the mass. For the first site below at 300 K that is (41.359/25.852 − 1.5)/(35.45 + 1) = 2.74×10⁻³. Between two phases at equilibrium the difference of their 1000 ln β is the vibrational part of the fractionation, per thousand. In the heaviest elements the nucleus's size matters more.

| Element | Atoms | Nearest neighbour (Å) | K at 20 K (meV) | K at 300 K | K at 600 K | Force constant (N/m) | 1000 ln β at 300 K | At 600 K |
| --- | --- | --- | --- | --- | --- | --- | --- | --- |
| Cl | 1 | 2.465 | 15.901 | 41.359 | 78.868 | 74 | 2.74 | 0.70 |
| Cl | 1 | 2.462 | 16.057 | 41.413 | 78.896 | 76 | 2.80 | 0.71 |
| Cl | 1 | 2.467 | 15.866 | 41.321 | 78.848 | 73 | 2.70 | 0.69 |
| Cl | 1 | 2.468 | 16.067 | 41.375 | 78.875 | 75 | 2.76 | 0.70 |
| Cl | 1 | 2.468 | 16.117 | 41.385 | 78.881 | 75 | 2.77 | 0.70 |
| Cl | 1 | 2.466 | 16.310 | 41.428 | 78.902 | 76 | 2.81 | 0.71 |
| Cl | 1 | 2.468 | 16.129 | 41.424 | 78.901 | 76 | 2.81 | 0.71 |
| Cl | 1 | 2.470 | 15.820 | 41.330 | 78.853 | 73 | 2.71 | 0.69 |
| Cl | 1 | 2.466 | 15.939 | 41.371 | 78.874 | 75 | 2.75 | 0.70 |
| Cl | 1 | 2.468 | 16.194 | 41.447 | 78.913 | 77 | 2.83 | 0.72 |
| Cl | 1 | 2.470 | 15.851 | 41.310 | 78.842 | 73 | 2.69 | 0.68 |
| Cl | 1 | 2.466 | 15.971 | 41.395 | 78.886 | 75 | 2.78 | 0.71 |
| Cl | 1 | 2.466 | 16.136 | 41.434 | 78.906 | 76 | 2.82 | 0.72 |
| Cl | 1 | 2.463 | 15.965 | 41.400 | 78.889 | 75 | 2.78 | 0.71 |
| Cl | 1 | 2.472 | 16.099 | 41.379 | 78.878 | 75 | 2.76 | 0.70 |
| Cl | 1 | 2.467 | 16.298 | 41.441 | 78.909 | 76 | 2.83 | 0.72 |
| Cl | 1 | 2.471 | 16.027 | 41.346 | 78.861 | 74 | 2.73 | 0.69 |
| Cl | 1 | 2.462 | 16.210 | 41.441 | 78.910 | 77 | 2.83 | 0.72 |
| Cl | 1 | 2.466 | 15.973 | 41.354 | 78.865 | 74 | 2.73 | 0.69 |
| Cl | 1 | 2.464 | 16.038 | 41.395 | 78.886 | 75 | 2.78 | 0.71 |
| Cl | 1 | 2.470 | 16.310 | 41.449 | 78.913 | 77 | 2.83 | 0.72 |
| Cl | 1 | 2.469 | 16.041 | 41.378 | 78.878 | 75 | 2.76 | 0.70 |
| Cl | 1 | 2.465 | 16.169 | 41.391 | 78.884 | 75 | 2.77 | 0.70 |
| Cl | 1 | 2.468 | 16.074 | 41.382 | 78.879 | 75 | 2.76 | 0.70 |
| Cl | 1 | 2.470 | 16.083 | 41.411 | 78.894 | 76 | 2.79 | 0.71 |
| Cl | 1 | 2.469 | 16.217 | 41.420 | 78.899 | 76 | 2.80 | 0.71 |
| Cl | 1 | 2.466 | 16.150 | 41.400 | 78.888 | 75 | 2.78 | 0.71 |
| Cl | 1 | 2.468 | 16.049 | 41.433 | 78.906 | 76 | 2.82 | 0.72 |
| Cl | 1 | 2.468 | 16.049 | 41.417 | 78.898 | 76 | 2.80 | 0.71 |
| Cl | 1 | 2.462 | 15.967 | 41.397 | 78.888 | 75 | 2.78 | 0.71 |
| Cl | 1 | 2.467 | 15.843 | 41.332 | 78.854 | 73 | 2.71 | 0.69 |
| Cl | 1 | 2.464 | 16.162 | 41.427 | 78.903 | 76 | 2.81 | 0.71 |
| Cl | 1 | 2.470 | 15.955 | 41.371 | 78.874 | 74 | 2.75 | 0.70 |
| Cl | 1 | 2.467 | 16.026 | 41.369 | 78.872 | 74 | 2.75 | 0.70 |
| Cl | 1 | 2.468 | 16.246 | 41.397 | 78.886 | 75 | 2.78 | 0.71 |
| Cl | 1 | 2.461 | 16.154 | 41.432 | 78.905 | 76 | 2.82 | 0.72 |
| K | 1 | 3.289 | 6.474 | 39.156 | 77.745 | 12 | 0.36 | 0.09 |
| K | 1 | 3.168 | 7.414 | 39.289 | 77.812 | 16 | 0.49 | 0.12 |
| K | 1 | 3.179 | 7.213 | 39.261 | 77.798 | 15 | 0.47 | 0.12 |
| K | 1 | 3.190 | 7.272 | 39.266 | 77.801 | 15 | 0.47 | 0.12 |
| V | 1 | 2.466 | 19.791 | 42.668 | 79.543 | 162 | 2.90 | 0.74 |
| V | 1 | 2.466 | 19.943 | 42.731 | 79.576 | 164 | 2.94 | 0.75 |
| V | 1 | 2.463 | 19.880 | 42.706 | 79.563 | 163 | 2.93 | 0.75 |
| V | 1 | 2.461 | 19.951 | 42.733 | 79.578 | 165 | 2.95 | 0.75 |
| V | 1 | 2.462 | 20.016 | 42.757 | 79.590 | 166 | 2.96 | 0.76 |
| V | 1 | 2.466 | 19.859 | 42.694 | 79.557 | 163 | 2.92 | 0.74 |
| V | 1 | 2.462 | 19.858 | 42.693 | 79.556 | 163 | 2.92 | 0.74 |
| V | 1 | 2.465 | 19.920 | 42.722 | 79.572 | 164 | 2.94 | 0.75 |
| V | 1 | 2.464 | 19.845 | 42.688 | 79.554 | 163 | 2.91 | 0.74 |
| V | 1 | 2.462 | 19.962 | 42.736 | 79.579 | 165 | 2.95 | 0.75 |
| V | 1 | 2.464 | 19.861 | 42.694 | 79.557 | 163 | 2.92 | 0.75 |
| V | 1 | 2.466 | 19.868 | 42.702 | 79.561 | 163 | 2.92 | 0.75 |
| Rb | 1 | 3.264 | 6.080 | 39.110 | 77.723 | 23 | 0.15 | 0.04 |
| Rb | 1 | 3.287 | 6.018 | 39.102 | 77.718 | 22 | 0.14 | 0.04 |
| Rb | 1 | 3.307 | 5.920 | 39.089 | 77.712 | 21 | 0.14 | 0.03 |
| Rb | 1 | 3.257 | 6.101 | 39.113 | 77.724 | 23 | 0.15 | 0.04 |
| Tl | 1 | 3.229 | 3.704 | 38.867 | 77.601 | 15 | 0.02 | 0.00 |
| Tl | 1 | 3.282 | 3.624 | 38.860 | 77.597 | 13 | 0.02 | 0.00 |
| Tl | 1 | 3.186 | 3.863 | 38.882 | 77.608 | 17 | 0.02 | 0.00 |
| Tl | 1 | 3.230 | 3.691 | 38.866 | 77.600 | 14 | 0.02 | 0.00 |

### Ordering F3-88

The phonons are the learned potential's, from a supercell of 300 atoms and a mesh of 6×6×6 wave vectors. Distances are those of its static structure, with no thermal expansion.

#### Near contacts

Each row is a set of contacts that symmetry makes equal, in the first shell of its two elements. Two elements are listed if their shortest distance is within 1.25 times the larger of their nearest-neighbour distances. A shell ends at the widest gap in their distances that begins within 1.35 times the shortest. σ² is in Å². The last column is the share of the two atoms' separate motion at 300 K that their moving together removes.

| Pair | Length (Å) | In the primitive cell | σ² at 20 K | σ² at 100 K | σ² at 200 K | σ² at 300 K | σ² at 450 K | σ² at 600 K | Correlation |
| --- | --- | --- | --- | --- | --- | --- | --- | --- | --- |
| K–Cl | 3.162 | 1 | 0.0065 | 0.0100 | 0.0171 | 0.0248 | 0.0365 | 0.0484 | 49% |
| K–Cl | 3.163 | 1 | 0.0066 | 0.0100 | 0.0172 | 0.0249 | 0.0368 | 0.0488 | 49% |
| K–Cl | 3.215 | 1 | 0.0074 | 0.0124 | 0.0218 | 0.0319 | 0.0473 | 0.0627 | 42% |
| K–Cl | 3.218 | 1 | 0.0076 | 0.0132 | 0.0234 | 0.0343 | 0.0508 | 0.0675 | 45% |
| K–Cl | 3.220 | 1 | 0.0076 | 0.0132 | 0.0234 | 0.0343 | 0.0508 | 0.0675 | 45% |
| K–Cl | 3.222 | 1 | 0.0075 | 0.0127 | 0.0226 | 0.0330 | 0.0489 | 0.0649 | 41% |
| K–Cl | 3.242 | 1 | 0.0077 | 0.0136 | 0.0243 | 0.0355 | 0.0527 | 0.0700 | 39% |
| K–Cl | 3.254 | 1 | 0.0078 | 0.0141 | 0.0252 | 0.0370 | 0.0548 | 0.0728 | 37% |
| K–Cl | 3.268 | 1 | 0.0081 | 0.0151 | 0.0272 | 0.0400 | 0.0593 | 0.0788 | 43% |
| K–Cl | 3.276 | 1 | 0.0082 | 0.0156 | 0.0283 | 0.0416 | 0.0618 | 0.0821 | 41% |
| K–Cl | 3.367 | 1 | 0.0099 | 0.0186 | 0.0340 | 0.0501 | 0.0746 | 0.0992 | 31% |
| K–Cl | 3.371 | 1 | 0.0101 | 0.0192 | 0.0352 | 0.0519 | 0.0773 | 0.1027 | 31% |
| K–Cl | 3.377 | 1 | 0.0105 | 0.0208 | 0.0386 | 0.0570 | 0.0849 | 0.1129 | 29% |
| K–Cl | 3.377 | 1 | 0.0106 | 0.0214 | 0.0396 | 0.0585 | 0.0872 | 0.1160 | 29% |
| K–Cl | 3.421 | 1 | 0.0105 | 0.0206 | 0.0380 | 0.0561 | 0.0835 | 0.1111 | 23% |
| K–Cl | 3.422 | 1 | 0.0112 | 0.0236 | 0.0440 | 0.0652 | 0.0972 | 0.1293 | 21% |
| K–Cl | 3.427 | 1 | 0.0115 | 0.0247 | 0.0462 | 0.0684 | 0.1021 | 0.1358 | 21% |
| K–Cl | 3.429 | 1 | 0.0116 | 0.0251 | 0.0470 | 0.0696 | 0.1038 | 0.1382 | 21% |
| K–Cl | 3.432 | 1 | 0.0106 | 0.0213 | 0.0396 | 0.0584 | 0.0871 | 0.1158 | 20% |
| K–Cl | 3.432 | 1 | 0.0108 | 0.0220 | 0.0409 | 0.0605 | 0.0902 | 0.1200 | 22% |
| K–Cl | 3.433 | 1 | 0.0113 | 0.0239 | 0.0446 | 0.0661 | 0.0985 | 0.1310 | 19% |
| K–Cl | 3.433 | 1 | 0.0113 | 0.0242 | 0.0452 | 0.0670 | 0.0999 | 0.1329 | 20% |
| K–Cl | 3.439 | 1 | 0.0119 | 0.0264 | 0.0497 | 0.0736 | 0.1099 | 0.1462 | 20% |
| K–Cl | 3.442 | 1 | 0.0109 | 0.0223 | 0.0415 | 0.0614 | 0.0915 | 0.1217 | 21% |
| K–Cl | 3.444 | 1 | 0.0115 | 0.0247 | 0.0464 | 0.0686 | 0.1024 | 0.1362 | 19% |
| K–Cl | 3.452 | 1 | 0.0112 | 0.0230 | 0.0430 | 0.0635 | 0.0947 | 0.1260 | 19% |
| K–Cl | 3.457 | 1 | 0.0124 | 0.0285 | 0.0538 | 0.0799 | 0.1192 | 0.1587 | 17% |
| K–Cl | 3.458 | 1 | 0.0125 | 0.0286 | 0.0540 | 0.0801 | 0.1196 | 0.1591 | 14% |
| K–Cl | 3.459 | 1 | 0.0128 | 0.0296 | 0.0561 | 0.0832 | 0.1242 | 0.1653 | 15% |
| K–Cl | 3.459 | 1 | 0.0116 | 0.0248 | 0.0464 | 0.0688 | 0.1026 | 0.1365 | 17% |
| K–Cl | 3.461 | 1 | 0.0130 | 0.0308 | 0.0584 | 0.0867 | 0.1294 | 0.1723 | 13% |
| K–Cl | 3.470 | 1 | 0.0127 | 0.0294 | 0.0557 | 0.0827 | 0.1234 | 0.1643 | 12% |
| K–Cl | 3.504 | 1 | 0.0116 | 0.0288 | 0.0546 | 0.0810 | 0.1209 | 0.1609 | 3% |
| K–Cl | 3.525 | 1 | 0.0119 | 0.0305 | 0.0580 | 0.0861 | 0.1285 | 0.1710 | −1% |
| K–Cl | 3.533 | 1 | 0.0133 | 0.0315 | 0.0598 | 0.0889 | 0.1327 | 0.1766 | 7% |
| K–Cl | 3.534 | 1 | 0.0137 | 0.0333 | 0.0635 | 0.0943 | 0.1409 | 0.1876 | 8% |
| K–Cl | 3.707 | 1 | 0.0133 | 0.0360 | 0.0690 | 0.1026 | 0.1533 | 0.2041 | −4% |
| K–Cl | 3.710 | 1 | 0.0138 | 0.0387 | 0.0744 | 0.1107 | 0.1654 | 0.2203 | −7% |
| K–Cl | 3.992 | 1 | 0.0115 | 0.0276 | 0.0521 | 0.0773 | 0.1154 | 0.1536 | 12% |
| K–Cl | 4.005 | 1 | 0.0114 | 0.0273 | 0.0517 | 0.0766 | 0.1144 | 0.1522 | 11% |
| K–Cl | 4.028 | 1 | 0.0115 | 0.0275 | 0.0519 | 0.0770 | 0.1150 | 0.1530 | 9% |
| K–Cl | 4.029 | 1 | 0.0113 | 0.0268 | 0.0507 | 0.0752 | 0.1121 | 0.1492 | 11% |
| K–Cl | 4.047 | 1 | 0.0129 | 0.0332 | 0.0633 | 0.0941 | 0.1406 | 0.1872 | 10% |
| K–Cl | 4.071 | 1 | 0.0124 | 0.0310 | 0.0591 | 0.0877 | 0.1310 | 0.1744 | 10% |
| K–Cl | 4.081 | 1 | 0.0118 | 0.0284 | 0.0537 | 0.0797 | 0.1190 | 0.1584 | 10% |
| K–Cl | 4.085 | 1 | 0.0134 | 0.0355 | 0.0681 | 0.1012 | 0.1512 | 0.2013 | 9% |
| K–Cl | 4.089 | 1 | 0.0130 | 0.0334 | 0.0638 | 0.0949 | 0.1417 | 0.1887 | 8% |
| K–Cl | 4.099 | 1 | 0.0119 | 0.0287 | 0.0545 | 0.0809 | 0.1207 | 0.1607 | 10% |
| V–Cl | 2.461 | 1 | 0.0030 | 0.0032 | 0.0042 | 0.0056 | 0.0079 | 0.0102 | 84% |
| V–Cl | 2.461 | 1 | 0.0030 | 0.0032 | 0.0042 | 0.0056 | 0.0079 | 0.0102 | 84% |
| V–Cl | 2.462 | 1 | 0.0030 | 0.0032 | 0.0043 | 0.0056 | 0.0080 | 0.0104 | 83% |
| V–Cl | 2.462 | 1 | 0.0030 | 0.0032 | 0.0043 | 0.0057 | 0.0080 | 0.0104 | 84% |
| V–Cl | 2.462 | 1 | 0.0030 | 0.0032 | 0.0042 | 0.0056 | 0.0079 | 0.0103 | 83% |
| V–Cl | 2.463 | 1 | 0.0030 | 0.0032 | 0.0042 | 0.0056 | 0.0079 | 0.0102 | 83% |
| V–Cl | 2.463 | 1 | 0.0030 | 0.0032 | 0.0043 | 0.0057 | 0.0080 | 0.0104 | 83% |
| V–Cl | 2.464 | 1 | 0.0030 | 0.0032 | 0.0043 | 0.0056 | 0.0079 | 0.0104 | 83% |
| V–Cl | 2.464 | 1 | 0.0030 | 0.0033 | 0.0043 | 0.0057 | 0.0081 | 0.0105 | 84% |
| V–Cl | 2.464 | 1 | 0.0030 | 0.0033 | 0.0043 | 0.0057 | 0.0080 | 0.0105 | 87% |
| V–Cl | 2.464 | 1 | 0.0030 | 0.0033 | 0.0043 | 0.0057 | 0.0080 | 0.0105 | 83% |
| V–Cl | 2.464 | 1 | 0.0030 | 0.0033 | 0.0043 | 0.0057 | 0.0080 | 0.0105 | 87% |
| V–Cl | 2.464 | 1 | 0.0030 | 0.0032 | 0.0043 | 0.0056 | 0.0079 | 0.0104 | 83% |
| V–Cl | 2.465 | 1 | 0.0030 | 0.0033 | 0.0043 | 0.0057 | 0.0081 | 0.0105 | 87% |
| V–Cl | 2.465 | 1 | 0.0030 | 0.0033 | 0.0043 | 0.0057 | 0.0080 | 0.0105 | 85% |
| V–Cl | 2.466 | 1 | 0.0030 | 0.0033 | 0.0043 | 0.0057 | 0.0080 | 0.0105 | 87% |
| V–Cl | 2.466 | 1 | 0.0031 | 0.0033 | 0.0043 | 0.0058 | 0.0081 | 0.0106 | 85% |
| V–Cl | 2.467 | 1 | 0.0030 | 0.0033 | 0.0043 | 0.0057 | 0.0080 | 0.0105 | 84% |
| V–Cl | 2.467 | 1 | 0.0031 | 0.0033 | 0.0043 | 0.0058 | 0.0081 | 0.0106 | 83% |
| V–Cl | 2.467 | 1 | 0.0031 | 0.0033 | 0.0043 | 0.0057 | 0.0081 | 0.0105 | 84% |
| V–Cl | 2.468 | 1 | 0.0031 | 0.0033 | 0.0043 | 0.0057 | 0.0081 | 0.0105 | 83% |
| V–Cl | 2.468 | 1 | 0.0031 | 0.0033 | 0.0043 | 0.0058 | 0.0081 | 0.0106 | 84% |
| V–Cl | 2.469 | 1 | 0.0031 | 0.0033 | 0.0044 | 0.0058 | 0.0082 | 0.0106 | 83% |
| V–Cl | 2.469 | 1 | 0.0031 | 0.0033 | 0.0043 | 0.0057 | 0.0081 | 0.0106 | 84% |
| V–Cl | 2.469 | 1 | 0.0031 | 0.0033 | 0.0044 | 0.0059 | 0.0083 | 0.0108 | 88% |
| V–Cl | 2.470 | 1 | 0.0031 | 0.0033 | 0.0044 | 0.0059 | 0.0083 | 0.0108 | 87% |
| V–Cl | 2.470 | 1 | 0.0031 | 0.0033 | 0.0044 | 0.0059 | 0.0083 | 0.0108 | 87% |
| V–Cl | 2.470 | 1 | 0.0031 | 0.0033 | 0.0044 | 0.0058 | 0.0082 | 0.0107 | 87% |
| V–Cl | 2.470 | 1 | 0.0031 | 0.0033 | 0.0044 | 0.0058 | 0.0082 | 0.0107 | 84% |
| V–Cl | 2.470 | 1 | 0.0031 | 0.0033 | 0.0044 | 0.0059 | 0.0083 | 0.0108 | 87% |
| V–Cl | 2.470 | 1 | 0.0031 | 0.0033 | 0.0044 | 0.0058 | 0.0082 | 0.0107 | 87% |
| V–Cl | 2.470 | 1 | 0.0031 | 0.0033 | 0.0044 | 0.0059 | 0.0083 | 0.0108 | 86% |
| V–Cl | 2.470 | 1 | 0.0031 | 0.0033 | 0.0044 | 0.0058 | 0.0082 | 0.0107 | 85% |
| V–Cl | 2.471 | 1 | 0.0031 | 0.0033 | 0.0044 | 0.0059 | 0.0084 | 0.0109 | 86% |
| V–Cl | 2.471 | 1 | 0.0031 | 0.0033 | 0.0044 | 0.0058 | 0.0082 | 0.0107 | 86% |
| V–Cl | 2.471 | 1 | 0.0031 | 0.0033 | 0.0044 | 0.0058 | 0.0082 | 0.0107 | 84% |
| V–Cl | 2.471 | 1 | 0.0031 | 0.0034 | 0.0045 | 0.0060 | 0.0084 | 0.0110 | 88% |
| V–Cl | 2.471 | 1 | 0.0031 | 0.0033 | 0.0044 | 0.0059 | 0.0083 | 0.0108 | 87% |
| V–Cl | 2.471 | 1 | 0.0031 | 0.0033 | 0.0044 | 0.0058 | 0.0082 | 0.0107 | 87% |
| V–Cl | 2.472 | 1 | 0.0031 | 0.0034 | 0.0045 | 0.0060 | 0.0085 | 0.0110 | 88% |
| V–Cl | 2.472 | 1 | 0.0031 | 0.0033 | 0.0044 | 0.0058 | 0.0082 | 0.0107 | 87% |
| V–Cl | 2.472 | 1 | 0.0031 | 0.0033 | 0.0044 | 0.0059 | 0.0084 | 0.0109 | 86% |
| V–Cl | 2.472 | 1 | 0.0031 | 0.0033 | 0.0044 | 0.0059 | 0.0083 | 0.0109 | 84% |
| V–Cl | 2.472 | 1 | 0.0031 | 0.0033 | 0.0044 | 0.0059 | 0.0083 | 0.0109 | 85% |
| V–Cl | 2.472 | 1 | 0.0031 | 0.0033 | 0.0044 | 0.0059 | 0.0083 | 0.0108 | 85% |
| V–Cl | 2.472 | 1 | 0.0031 | 0.0033 | 0.0044 | 0.0059 | 0.0083 | 0.0108 | 85% |
| V–Cl | 2.472 | 1 | 0.0031 | 0.0033 | 0.0044 | 0.0058 | 0.0082 | 0.0107 | 83% |
| V–Cl | 2.472 | 1 | 0.0031 | 0.0033 | 0.0044 | 0.0059 | 0.0083 | 0.0108 | 84% |
| V–Cl | 2.472 | 1 | 0.0031 | 0.0033 | 0.0044 | 0.0059 | 0.0083 | 0.0108 | 87% |
| V–Cl | 2.472 | 1 | 0.0031 | 0.0033 | 0.0044 | 0.0058 | 0.0082 | 0.0107 | 84% |
| V–Cl | 2.473 | 1 | 0.0031 | 0.0033 | 0.0044 | 0.0059 | 0.0083 | 0.0108 | 83% |
| V–Cl | 2.473 | 1 | 0.0031 | 0.0033 | 0.0044 | 0.0058 | 0.0082 | 0.0107 | 82% |
| V–Cl | 2.473 | 1 | 0.0031 | 0.0033 | 0.0044 | 0.0058 | 0.0082 | 0.0107 | 83% |
| V–Cl | 2.473 | 1 | 0.0031 | 0.0033 | 0.0044 | 0.0058 | 0.0082 | 0.0107 | 83% |
| V–Cl | 2.473 | 1 | 0.0031 | 0.0034 | 0.0045 | 0.0060 | 0.0084 | 0.0110 | 85% |
| V–Cl | 2.473 | 1 | 0.0031 | 0.0033 | 0.0044 | 0.0058 | 0.0082 | 0.0107 | 83% |
| V–Cl | 2.473 | 1 | 0.0031 | 0.0033 | 0.0044 | 0.0058 | 0.0082 | 0.0107 | 87% |
| V–Cl | 2.473 | 1 | 0.0031 | 0.0033 | 0.0044 | 0.0058 | 0.0082 | 0.0107 | 84% |
| V–Cl | 2.473 | 1 | 0.0031 | 0.0034 | 0.0045 | 0.0060 | 0.0084 | 0.0110 | 85% |
| V–Cl | 2.473 | 1 | 0.0031 | 0.0033 | 0.0044 | 0.0059 | 0.0083 | 0.0108 | 85% |
| V–Cl | 2.474 | 1 | 0.0031 | 0.0033 | 0.0044 | 0.0058 | 0.0082 | 0.0107 | 82% |
| V–Cl | 2.474 | 1 | 0.0031 | 0.0033 | 0.0044 | 0.0058 | 0.0082 | 0.0108 | 84% |
| V–Cl | 2.474 | 1 | 0.0031 | 0.0033 | 0.0044 | 0.0059 | 0.0083 | 0.0109 | 87% |
| V–Cl | 2.474 | 1 | 0.0031 | 0.0033 | 0.0044 | 0.0059 | 0.0083 | 0.0108 | 88% |
| V–Cl | 2.474 | 1 | 0.0031 | 0.0033 | 0.0044 | 0.0058 | 0.0082 | 0.0107 | 83% |
| V–Cl | 2.474 | 1 | 0.0031 | 0.0033 | 0.0044 | 0.0058 | 0.0082 | 0.0107 | 87% |
| V–Cl | 2.475 | 1 | 0.0031 | 0.0033 | 0.0044 | 0.0059 | 0.0083 | 0.0108 | 83% |
| V–Cl | 2.475 | 1 | 0.0031 | 0.0033 | 0.0044 | 0.0059 | 0.0084 | 0.0109 | 85% |
| V–Cl | 2.475 | 1 | 0.0031 | 0.0033 | 0.0044 | 0.0058 | 0.0082 | 0.0107 | 82% |
| V–Cl | 2.475 | 1 | 0.0031 | 0.0033 | 0.0044 | 0.0059 | 0.0084 | 0.0109 | 82% |
| V–Cl | 2.476 | 1 | 0.0031 | 0.0033 | 0.0044 | 0.0059 | 0.0084 | 0.0109 | 83% |
| V–Cl | 2.479 | 1 | 0.0031 | 0.0034 | 0.0045 | 0.0060 | 0.0084 | 0.0110 | 83% |
| Rb–Cl | 3.337 | 1 | 0.0057 | 0.0110 | 0.0198 | 0.0290 | 0.0431 | 0.0573 | 40% |
| Rb–Cl | 3.341 | 1 | 0.0058 | 0.0111 | 0.0201 | 0.0296 | 0.0439 | 0.0583 | 38% |
| Rb–Cl | 3.341 | 1 | 0.0058 | 0.0111 | 0.0201 | 0.0295 | 0.0438 | 0.0582 | 38% |
| Rb–Cl | 3.344 | 1 | 0.0058 | 0.0111 | 0.0201 | 0.0295 | 0.0439 | 0.0583 | 39% |
| Rb–Cl | 3.418 | 1 | 0.0065 | 0.0138 | 0.0254 | 0.0374 | 0.0557 | 0.0740 | 32% |
| Rb–Cl | 3.428 | 1 | 0.0066 | 0.0141 | 0.0261 | 0.0385 | 0.0574 | 0.0763 | 31% |
| Rb–Cl | 3.431 | 1 | 0.0070 | 0.0131 | 0.0240 | 0.0354 | 0.0526 | 0.0699 | 37% |
| Rb–Cl | 3.431 | 1 | 0.0066 | 0.0143 | 0.0264 | 0.0389 | 0.0580 | 0.0771 | 31% |
| Rb–Cl | 3.433 | 1 | 0.0071 | 0.0132 | 0.0242 | 0.0356 | 0.0529 | 0.0703 | 37% |
| Rb–Cl | 3.438 | 1 | 0.0069 | 0.0156 | 0.0291 | 0.0430 | 0.0640 | 0.0852 | 33% |
| Rb–Cl | 3.440 | 1 | 0.0074 | 0.0145 | 0.0266 | 0.0393 | 0.0585 | 0.0777 | 36% |
| Rb–Cl | 3.442 | 1 | 0.0070 | 0.0161 | 0.0300 | 0.0444 | 0.0661 | 0.0879 | 31% |
| Rb–Cl | 3.442 | 1 | 0.0067 | 0.0148 | 0.0274 | 0.0404 | 0.0601 | 0.0800 | 29% |
| Rb–Cl | 3.445 | 1 | 0.0075 | 0.0147 | 0.0272 | 0.0401 | 0.0598 | 0.0795 | 36% |
| Rb–Cl | 3.445 | 1 | 0.0070 | 0.0162 | 0.0302 | 0.0447 | 0.0666 | 0.0886 | 31% |
| Rb–Cl | 3.445 | 1 | 0.0073 | 0.0138 | 0.0253 | 0.0373 | 0.0555 | 0.0738 | 35% |
| Rb–Cl | 3.448 | 1 | 0.0073 | 0.0142 | 0.0260 | 0.0384 | 0.0571 | 0.0759 | 36% |
| Rb–Cl | 3.449 | 1 | 0.0074 | 0.0144 | 0.0265 | 0.0391 | 0.0582 | 0.0775 | 36% |
| Rb–Cl | 3.449 | 1 | 0.0073 | 0.0142 | 0.0261 | 0.0384 | 0.0572 | 0.0761 | 35% |
| Rb–Cl | 3.449 | 1 | 0.0070 | 0.0162 | 0.0303 | 0.0447 | 0.0667 | 0.0887 | 32% |
| Rb–Cl | 3.456 | 1 | 0.0074 | 0.0142 | 0.0262 | 0.0386 | 0.0575 | 0.0765 | 35% |
| Rb–Cl | 3.457 | 1 | 0.0077 | 0.0156 | 0.0289 | 0.0427 | 0.0637 | 0.0847 | 35% |
| Rb–Cl | 3.461 | 1 | 0.0076 | 0.0149 | 0.0275 | 0.0405 | 0.0603 | 0.0802 | 34% |
| Rb–Cl | 3.462 | 1 | 0.0078 | 0.0158 | 0.0294 | 0.0434 | 0.0647 | 0.0860 | 34% |
| Rb–Cl | 3.476 | 1 | 0.0080 | 0.0169 | 0.0314 | 0.0465 | 0.0693 | 0.0921 | 31% |
| Rb–Cl | 3.486 | 1 | 0.0081 | 0.0170 | 0.0316 | 0.0468 | 0.0697 | 0.0928 | 30% |
| Rb–Cl | 3.487 | 1 | 0.0083 | 0.0177 | 0.0331 | 0.0490 | 0.0730 | 0.0971 | 30% |
| Rb–Cl | 3.495 | 1 | 0.0083 | 0.0176 | 0.0329 | 0.0487 | 0.0726 | 0.0965 | 30% |
| Rb–Cl | 3.496 | 1 | 0.0082 | 0.0172 | 0.0321 | 0.0475 | 0.0709 | 0.0943 | 30% |
| Rb–Cl | 3.496 | 1 | 0.0083 | 0.0179 | 0.0336 | 0.0497 | 0.0741 | 0.0986 | 29% |
| Rb–Cl | 3.502 | 1 | 0.0082 | 0.0175 | 0.0327 | 0.0484 | 0.0721 | 0.0959 | 29% |
| Rb–Cl | 3.502 | 1 | 0.0084 | 0.0180 | 0.0338 | 0.0500 | 0.0745 | 0.0992 | 30% |
| Rb–Cl | 3.524 | 1 | 0.0087 | 0.0195 | 0.0366 | 0.0543 | 0.0810 | 0.1078 | 25% |
| Rb–Cl | 3.525 | 1 | 0.0087 | 0.0193 | 0.0362 | 0.0537 | 0.0800 | 0.1065 | 25% |
| Rb–Cl | 3.536 | 1 | 0.0088 | 0.0199 | 0.0375 | 0.0555 | 0.0829 | 0.1103 | 24% |
| Rb–Cl | 3.537 | 1 | 0.0087 | 0.0195 | 0.0367 | 0.0544 | 0.0812 | 0.1081 | 24% |
| Rb–Cl | 3.798 | 1 | 0.0088 | 0.0235 | 0.0448 | 0.0665 | 0.0994 | 0.1323 | 15% |
| Rb–Cl | 3.812 | 1 | 0.0090 | 0.0241 | 0.0461 | 0.0684 | 0.1022 | 0.1361 | 14% |
| Rb–Cl | 3.825 | 1 | 0.0089 | 0.0240 | 0.0457 | 0.0679 | 0.1015 | 0.1351 | 14% |
| Rb–Cl | 3.840 | 1 | 0.0089 | 0.0241 | 0.0459 | 0.0683 | 0.1020 | 0.1357 | 13% |
| Rb–Cl | 3.847 | 1 | 0.0087 | 0.0230 | 0.0438 | 0.0651 | 0.0972 | 0.1294 | 12% |
| Rb–Cl | 3.860 | 1 | 0.0087 | 0.0228 | 0.0435 | 0.0646 | 0.0965 | 0.1284 | 12% |
| Rb–Cl | 3.862 | 1 | 0.0088 | 0.0233 | 0.0444 | 0.0659 | 0.0984 | 0.1310 | 12% |
| Rb–Cl | 3.875 | 1 | 0.0089 | 0.0237 | 0.0452 | 0.0671 | 0.1003 | 0.1335 | 12% |
| Rb–Cl | 3.977 | 1 | 0.0091 | 0.0247 | 0.0471 | 0.0701 | 0.1047 | 0.1393 | 9% |
| Rb–Cl | 3.995 | 1 | 0.0092 | 0.0251 | 0.0481 | 0.0715 | 0.1068 | 0.1422 | 7% |
| Rb–Cl | 4.013 | 1 | 0.0093 | 0.0257 | 0.0492 | 0.0732 | 0.1093 | 0.1455 | 7% |
| Rb–Cl | 4.031 | 1 | 0.0091 | 0.0247 | 0.0472 | 0.0702 | 0.1048 | 0.1395 | 9% |
| Tl–Cl | 3.169 | 1 | 0.0046 | 0.0095 | 0.0172 | 0.0253 | 0.0376 | 0.0500 | 49% |
| Tl–Cl | 3.172 | 1 | 0.0046 | 0.0095 | 0.0173 | 0.0255 | 0.0378 | 0.0503 | 48% |
| Tl–Cl | 3.227 | 1 | 0.0052 | 0.0119 | 0.0221 | 0.0327 | 0.0486 | 0.0647 | 40% |
| Tl–Cl | 3.236 | 1 | 0.0053 | 0.0123 | 0.0229 | 0.0339 | 0.0504 | 0.0671 | 39% |
| Tl–Cl | 3.237 | 1 | 0.0053 | 0.0125 | 0.0232 | 0.0342 | 0.0510 | 0.0678 | 43% |
| Tl–Cl | 3.239 | 1 | 0.0053 | 0.0125 | 0.0233 | 0.0344 | 0.0513 | 0.0682 | 42% |
| Tl–Cl | 3.267 | 1 | 0.0055 | 0.0131 | 0.0245 | 0.0362 | 0.0539 | 0.0718 | 37% |
| Tl–Cl | 3.278 | 1 | 0.0056 | 0.0135 | 0.0253 | 0.0374 | 0.0558 | 0.0742 | 37% |
| Tl–Cl | 3.296 | 1 | 0.0057 | 0.0141 | 0.0265 | 0.0393 | 0.0585 | 0.0779 | 41% |
| Tl–Cl | 3.299 | 1 | 0.0058 | 0.0144 | 0.0271 | 0.0401 | 0.0597 | 0.0795 | 42% |
| Tl–Cl | 3.387 | 1 | 0.0078 | 0.0201 | 0.0383 | 0.0568 | 0.0849 | 0.1130 | 26% |
| Tl–Cl | 3.392 | 1 | 0.0076 | 0.0188 | 0.0356 | 0.0529 | 0.0790 | 0.1052 | 26% |
| Tl–Cl | 3.392 | 1 | 0.0078 | 0.0199 | 0.0379 | 0.0563 | 0.0841 | 0.1120 | 26% |
| Tl–Cl | 3.403 | 1 | 0.0079 | 0.0198 | 0.0377 | 0.0560 | 0.0836 | 0.1113 | 26% |
| Tl–Cl | 3.424 | 1 | 0.0080 | 0.0210 | 0.0401 | 0.0596 | 0.0890 | 0.1185 | 23% |
| Tl–Cl | 3.429 | 1 | 0.0077 | 0.0191 | 0.0363 | 0.0539 | 0.0804 | 0.1070 | 22% |
| Tl–Cl | 3.432 | 1 | 0.0087 | 0.0236 | 0.0453 | 0.0674 | 0.1007 | 0.1341 | 20% |
| Tl–Cl | 3.433 | 1 | 0.0081 | 0.0214 | 0.0410 | 0.0609 | 0.0910 | 0.1212 | 21% |
| Tl–Cl | 3.435 | 1 | 0.0087 | 0.0237 | 0.0455 | 0.0676 | 0.1011 | 0.1346 | 20% |
| Tl–Cl | 3.436 | 1 | 0.0079 | 0.0200 | 0.0381 | 0.0566 | 0.0846 | 0.1126 | 20% |
| Tl–Cl | 3.436 | 1 | 0.0082 | 0.0212 | 0.0404 | 0.0601 | 0.0897 | 0.1195 | 21% |
| Tl–Cl | 3.439 | 1 | 0.0082 | 0.0214 | 0.0410 | 0.0609 | 0.0909 | 0.1211 | 22% |
| Tl–Cl | 3.439 | 1 | 0.0082 | 0.0214 | 0.0410 | 0.0609 | 0.0910 | 0.1211 | 20% |
| Tl–Cl | 3.448 | 1 | 0.0088 | 0.0244 | 0.0468 | 0.0696 | 0.1041 | 0.1386 | 19% |
| Tl–Cl | 3.451 | 1 | 0.0088 | 0.0241 | 0.0463 | 0.0690 | 0.1031 | 0.1372 | 18% |
| Tl–Cl | 3.454 | 1 | 0.0093 | 0.0262 | 0.0505 | 0.0752 | 0.1124 | 0.1498 | 17% |
| Tl–Cl | 3.455 | 1 | 0.0084 | 0.0222 | 0.0425 | 0.0632 | 0.0944 | 0.1257 | 20% |
| Tl–Cl | 3.461 | 1 | 0.0081 | 0.0206 | 0.0393 | 0.0584 | 0.0872 | 0.1161 | 20% |
| Tl–Cl | 3.465 | 1 | 0.0091 | 0.0257 | 0.0494 | 0.0736 | 0.1100 | 0.1465 | 17% |
| Tl–Cl | 3.471 | 1 | 0.0087 | 0.0231 | 0.0443 | 0.0659 | 0.0985 | 0.1311 | 17% |
| Tl–Cl | 3.476 | 1 | 0.0095 | 0.0268 | 0.0517 | 0.0769 | 0.1150 | 0.1532 | 16% |
| Tl–Cl | 3.484 | 1 | 0.0093 | 0.0258 | 0.0497 | 0.0740 | 0.1107 | 0.1474 | 16% |
| Tl–Cl | 3.514 | 1 | 0.0086 | 0.0277 | 0.0537 | 0.0800 | 0.1196 | 0.1593 | 3% |
| Tl–Cl | 3.533 | 1 | 0.0084 | 0.0264 | 0.0511 | 0.0760 | 0.1137 | 0.1514 | 6% |
| Tl–Cl | 3.545 | 1 | 0.0100 | 0.0291 | 0.0562 | 0.0838 | 0.1254 | 0.1670 | 7% |
| Tl–Cl | 3.552 | 1 | 0.0104 | 0.0308 | 0.0597 | 0.0890 | 0.1331 | 0.1773 | 5% |
| Tl–Cl | 3.677 | 1 | 0.0090 | 0.0293 | 0.0568 | 0.0847 | 0.1267 | 0.1687 | 4% |
| Tl–Cl | 3.679 | 1 | 0.0093 | 0.0307 | 0.0597 | 0.0890 | 0.1332 | 0.1774 | 0% |
| Tl–Cl | 3.964 | 1 | 0.0083 | 0.0262 | 0.0506 | 0.0754 | 0.1128 | 0.1502 | 11% |
| Tl–Cl | 3.975 | 1 | 0.0082 | 0.0253 | 0.0488 | 0.0727 | 0.1087 | 0.1447 | 14% |
| Tl–Cl | 4.003 | 1 | 0.0081 | 0.0248 | 0.0478 | 0.0712 | 0.1065 | 0.1418 | 12% |
| Tl–Cl | 4.004 | 1 | 0.0080 | 0.0246 | 0.0473 | 0.0705 | 0.1054 | 0.1403 | 10% |
| Tl–Cl | 4.018 | 1 | 0.0088 | 0.0284 | 0.0550 | 0.0820 | 0.1226 | 0.1633 | 9% |
| Tl–Cl | 4.042 | 1 | 0.0088 | 0.0284 | 0.0550 | 0.0820 | 0.1227 | 0.1634 | 9% |
| Tl–Cl | 4.109 | 1 | 0.0084 | 0.0265 | 0.0513 | 0.0764 | 0.1142 | 0.1521 | 9% |
| Tl–Cl | 4.125 | 1 | 0.0088 | 0.0287 | 0.0556 | 0.0829 | 0.1240 | 0.1652 | 10% |
| Tl–Cl | 4.125 | 1 | 0.0082 | 0.0259 | 0.0500 | 0.0745 | 0.1114 | 0.1483 | 11% |
| Tl–Cl | 4.126 | 1 | 0.0090 | 0.0296 | 0.0574 | 0.0856 | 0.1280 | 0.1705 | 8% |
| V–V | 3.023 | 1 | 0.0033 | 0.0043 | 0.0067 | 0.0094 | 0.0137 | 0.0181 | 71% |
| V–V | 3.023 | 1 | 0.0033 | 0.0043 | 0.0067 | 0.0094 | 0.0137 | 0.0181 | 71% |
| V–V | 3.024 | 1 | 0.0033 | 0.0044 | 0.0068 | 0.0096 | 0.0140 | 0.0184 | 76% |
| V–V | 3.024 | 1 | 0.0033 | 0.0044 | 0.0068 | 0.0096 | 0.0140 | 0.0185 | 76% |
| V–V | 3.025 | 1 | 0.0034 | 0.0045 | 0.0070 | 0.0100 | 0.0145 | 0.0191 | 84% |
| V–V | 3.026 | 1 | 0.0034 | 0.0045 | 0.0071 | 0.0100 | 0.0145 | 0.0192 | 84% |
| V–V | 3.029 | 1 | 0.0034 | 0.0045 | 0.0071 | 0.0100 | 0.0145 | 0.0192 | 84% |
| V–V | 3.029 | 1 | 0.0034 | 0.0045 | 0.0070 | 0.0099 | 0.0144 | 0.0191 | 84% |
| V–V | 3.030 | 1 | 0.0033 | 0.0044 | 0.0069 | 0.0097 | 0.0141 | 0.0186 | 76% |
| V–V | 3.030 | 1 | 0.0033 | 0.0044 | 0.0068 | 0.0096 | 0.0140 | 0.0185 | 76% |
| V–V | 3.032 | 1 | 0.0033 | 0.0043 | 0.0067 | 0.0095 | 0.0138 | 0.0182 | 71% |
| V–V | 3.032 | 1 | 0.0033 | 0.0043 | 0.0067 | 0.0094 | 0.0137 | 0.0181 | 71% |
| Rb–V | 4.151 | 1 | 0.0050 | 0.0100 | 0.0183 | 0.0270 | 0.0402 | 0.0534 | 38% |
| Rb–V | 4.157 | 1 | 0.0051 | 0.0100 | 0.0184 | 0.0271 | 0.0403 | 0.0536 | 39% |
| Rb–V | 4.158 | 1 | 0.0051 | 0.0101 | 0.0185 | 0.0272 | 0.0405 | 0.0538 | 36% |
| Rb–V | 4.159 | 1 | 0.0051 | 0.0101 | 0.0185 | 0.0272 | 0.0404 | 0.0537 | 39% |
| Rb–V | 4.163 | 1 | 0.0051 | 0.0100 | 0.0184 | 0.0271 | 0.0403 | 0.0536 | 37% |
| Rb–V | 4.164 | 1 | 0.0051 | 0.0102 | 0.0187 | 0.0276 | 0.0411 | 0.0546 | 38% |
| Rb–V | 4.167 | 1 | 0.0051 | 0.0102 | 0.0187 | 0.0276 | 0.0411 | 0.0546 | 36% |
| Rb–V | 4.171 | 1 | 0.0051 | 0.0102 | 0.0188 | 0.0277 | 0.0412 | 0.0547 | 36% |
| Rb–V | 4.175 | 1 | 0.0051 | 0.0102 | 0.0188 | 0.0277 | 0.0411 | 0.0547 | 36% |
| Rb–V | 4.176 | 1 | 0.0051 | 0.0103 | 0.0189 | 0.0278 | 0.0414 | 0.0551 | 36% |
| Rb–V | 4.184 | 1 | 0.0052 | 0.0104 | 0.0191 | 0.0281 | 0.0418 | 0.0556 | 36% |
| Rb–V | 4.185 | 1 | 0.0052 | 0.0104 | 0.0192 | 0.0283 | 0.0421 | 0.0560 | 35% |
| Rb–V | 4.313 | 1 | 0.0058 | 0.0131 | 0.0244 | 0.0362 | 0.0539 | 0.0717 | 33% |
| Rb–V | 4.317 | 1 | 0.0058 | 0.0133 | 0.0249 | 0.0368 | 0.0548 | 0.0729 | 33% |
| Rb–V | 4.324 | 1 | 0.0057 | 0.0130 | 0.0244 | 0.0361 | 0.0537 | 0.0715 | 33% |
| Rb–V | 4.329 | 1 | 0.0058 | 0.0132 | 0.0247 | 0.0365 | 0.0544 | 0.0723 | 32% |
| Rb–V | 4.354 | 1 | 0.0059 | 0.0138 | 0.0258 | 0.0382 | 0.0570 | 0.0759 | 33% |
| Rb–V | 4.357 | 1 | 0.0059 | 0.0138 | 0.0259 | 0.0384 | 0.0572 | 0.0761 | 32% |
| Rb–V | 4.361 | 1 | 0.0059 | 0.0136 | 0.0255 | 0.0378 | 0.0563 | 0.0750 | 32% |
| Rb–V | 4.364 | 1 | 0.0059 | 0.0137 | 0.0257 | 0.0381 | 0.0568 | 0.0756 | 33% |
| Rb–V | 4.451 | 1 | 0.0063 | 0.0156 | 0.0295 | 0.0437 | 0.0652 | 0.0868 | 29% |
| Rb–V | 4.452 | 1 | 0.0064 | 0.0160 | 0.0303 | 0.0450 | 0.0671 | 0.0894 | 28% |
| Rb–V | 4.456 | 1 | 0.0065 | 0.0163 | 0.0308 | 0.0458 | 0.0683 | 0.0909 | 29% |
| Rb–V | 4.457 | 1 | 0.0065 | 0.0161 | 0.0305 | 0.0453 | 0.0676 | 0.0900 | 28% |

Where a shell is narrow, a measurement sees its thermal σ² and the static variance of its lengths added together. By kind, and split at any gap of over 0.2 Å, these are:

| Pair | Contacts in the primitive cell | Mean length (Å) | Static variance (Å²) | Thermal σ² at 20 K (Å²) | At 300 K | Range of lengths (Å) | Range of σ² at 300 K |
| --- | --- | --- | --- | --- | --- | --- | --- |
| K–Cl from 3.16 Å | 38 | 3.400 | 0.0162 | 0.0106 | 0.0626 | 3.162 to 3.710 | 0.0248 to 0.1107 |
| K–Cl from 3.99 Å | 10 | 4.053 | 0.0013 | 0.0121 | 0.0845 | 3.992 to 4.099 | 0.0752 to 0.1012 |
| V–Cl | 72 | 2.470 | 0.0000 | 0.0031 | 0.0058 | 2.461 to 2.479 | 0.0056 to 0.0060 |
| Rb–Cl from 3.34 Å | 36 | 3.453 | 0.0026 | 0.0074 | 0.0423 | 3.337 to 3.537 | 0.0290 to 0.0555 |
| Rb–Cl from 3.80 Å | 12 | 3.895 | 0.0065 | 0.0090 | 0.0682 | 3.798 to 4.031 | 0.0646 to 0.0732 |
| Tl–Cl from 3.17 Å | 38 | 3.410 | 0.0143 | 0.0077 | 0.0589 | 3.169 to 3.679 | 0.0253 to 0.0890 |
| Tl–Cl from 3.96 Å | 10 | 4.049 | 0.0039 | 0.0085 | 0.0773 | 3.964 to 4.126 | 0.0705 to 0.0856 |
| V–V | 12 | 3.027 | 0.0000 | 0.0033 | 0.0097 | 3.023 to 3.032 | 0.0094 to 0.0100 |
| Rb–V | 24 | 4.273 | 0.0127 | 0.0056 | 0.0337 | 4.151 to 4.457 | 0.0270 to 0.0458 |

#### Pair distribution

Every pair within 13.5 Å adds a Gaussian of variance σ² at its distance. With ρᵢⱼ(r) the pairs of two elements per Å and per atom, each counted from both of its atoms, ρ the atoms per Å³ and w an element's weight, G(r) = Σ wᵢ·wⱼ·ρᵢⱼ(r)/(⟨w⟩²·r) − 4πr·ρ. Here ρ = 1/24.668. For X-rays w is taken as the atomic number, and for neutrons it is the natural element's scattering length in pymatgen's table. That length is negative for V, whose pairs with the other elements give negative peaks. At 300 K, in 1/Å²:

| r (Å) | X-rays | neutrons |
| --- | --- | --- |
| 1.20 | −0.61 | −0.61 |
| 1.30 | −0.66 | −0.66 |
| 1.40 | −0.71 | −0.71 |
| 1.50 | −0.76 | −0.76 |
| 1.60 | −0.82 | −0.82 |
| 1.70 | −0.87 | −0.87 |
| 1.80 | −0.92 | −0.92 |
| 1.90 | −0.97 | −0.97 |
| 2.00 | −1.02 | −1.02 |
| 2.10 | −1.07 | −1.07 |
| 2.20 | −1.11 | −1.12 |
| 2.30 | −0.86 | −1.21 |
| 2.40 | 1.12 | −1.48 |
| 2.50 | 1.90 | −1.62 |
| 2.60 | −0.54 | −1.40 |
| 2.70 | −1.30 | −1.35 |
| 2.80 | −1.28 | −1.33 |
| 2.90 | −0.94 | −1.20 |
| 3.00 | −0.35 | −0.89 |
| 3.10 | 0.09 | −0.28 |
| 3.20 | 0.58 | 1.01 |
| 3.30 | 1.36 | 3.29 |
| 3.40 | 1.94 | 5.37 |
| 3.50 | 1.94 | 6.01 |
| 3.60 | 1.45 | 5.27 |
| 3.70 | 0.64 | 3.19 |
| 3.80 | −0.07 | 0.79 |
| 3.90 | −0.31 | −0.69 |
| 4.00 | −0.16 | −1.28 |
| 4.10 | 0.03 | −1.48 |
| 4.20 | 0.01 | −1.57 |
| 4.30 | −0.26 | −1.60 |
| 4.40 | −0.60 | −1.61 |
| 4.50 | −0.89 | −1.61 |
| 4.60 | −1.02 | −1.59 |
| 4.70 | −0.87 | −1.50 |
| 4.80 | −0.26 | −0.93 |
| 4.90 | 0.51 | 0.05 |
| 5.00 | 0.42 | −0.21 |
| 5.10 | −0.37 | −1.30 |
| 5.20 | −0.87 | −1.76 |
| 5.30 | −0.99 | −1.77 |
| 5.40 | −0.84 | −1.54 |
| 5.50 | −0.46 | −1.06 |
| 5.60 | 0.14 | −0.31 |
| 5.70 | 0.81 | 0.70 |
| 5.80 | 1.34 | 1.82 |
| 5.90 | 1.59 | 2.72 |
| 6.00 | 1.49 | 2.99 |
| 6.10 | 1.04 | 2.44 |
| 6.20 | 0.43 | 1.40 |
| 6.30 | −0.05 | 0.42 |
| 6.40 | −0.33 | −0.17 |
| 6.50 | −0.44 | −0.38 |
| 6.60 | −0.40 | −0.23 |
| 6.70 | −0.18 | 0.36 |
| 6.80 | 0.17 | 1.23 |
| 6.90 | 0.32 | 1.64 |
| 7.00 | 0.05 | 0.99 |
| 7.10 | −0.43 | −0.29 |
| 7.20 | −0.78 | −1.26 |
| 7.30 | −0.91 | −1.58 |
| 7.40 | −0.93 | −1.47 |
| 7.50 | −0.89 | −1.21 |
| 7.60 | −0.77 | −0.95 |
| 7.70 | −0.51 | −0.76 |
| 7.80 | −0.19 | −0.65 |
| 7.90 | −0.01 | −0.62 |
| 8.00 | 0.01 | −0.63 |

#### Kinetic energies and isotopes

An atom's kinetic energy K is half of its share of every mode's energy, and its mean force constant is its mass times its mean square angular frequency. K exceeds the classical 3kT/2 by an amount that, when hot, goes as the force constant over the mass, so among one element's sites the stiffest draws the heavy isotopes most. Modes too soft to count elsewhere are given their classical energy here. For a nominal isotope one unit heavier than the element's mean mass m, whether or not it has one, ln β = (K/kT − 3/2)/(m + 1), to first order in the mass. For the first site below at 300 K that is (41.391/25.852 − 1.5)/(35.45 + 1) = 2.77×10⁻³. Between two phases at equilibrium the difference of their 1000 ln β is the vibrational part of the fractionation, per thousand. In the heaviest elements the nucleus's size matters more.

| Element | Atoms | Nearest neighbour (Å) | K at 20 K (meV) | K at 300 K | K at 600 K | Force constant (N/m) | 1000 ln β at 300 K | At 600 K |
| --- | --- | --- | --- | --- | --- | --- | --- | --- |
| Cl | 1 | 2.467 | 16.041 | 41.391 | 78.884 | 75 | 2.77 | 0.70 |
| Cl | 1 | 2.469 | 16.058 | 41.384 | 78.880 | 75 | 2.77 | 0.70 |
| Cl | 1 | 2.463 | 15.987 | 41.407 | 78.893 | 76 | 2.79 | 0.71 |
| Cl | 1 | 2.465 | 16.194 | 41.413 | 78.895 | 76 | 2.80 | 0.71 |
| Cl | 1 | 2.471 | 16.048 | 41.356 | 78.866 | 74 | 2.74 | 0.70 |
| Cl | 1 | 2.470 | 16.067 | 41.376 | 78.876 | 75 | 2.76 | 0.70 |
| Cl | 1 | 2.470 | 16.082 | 41.366 | 78.871 | 74 | 2.75 | 0.70 |
| Cl | 1 | 2.466 | 16.165 | 41.418 | 78.898 | 76 | 2.80 | 0.71 |
| Cl | 1 | 2.470 | 16.025 | 41.381 | 78.879 | 75 | 2.76 | 0.70 |
| Cl | 1 | 2.467 | 16.012 | 41.372 | 78.874 | 74 | 2.75 | 0.70 |
| Cl | 1 | 2.464 | 15.988 | 41.395 | 78.887 | 75 | 2.78 | 0.71 |
| Cl | 1 | 2.472 | 16.036 | 41.375 | 78.876 | 75 | 2.76 | 0.70 |
| Cl | 1 | 2.466 | 16.103 | 41.393 | 78.885 | 75 | 2.77 | 0.71 |
| Cl | 1 | 2.472 | 16.063 | 41.378 | 78.877 | 75 | 2.76 | 0.70 |
| Cl | 1 | 2.462 | 16.118 | 41.410 | 78.894 | 76 | 2.79 | 0.71 |
| Cl | 1 | 2.464 | 16.105 | 41.393 | 78.885 | 75 | 2.78 | 0.71 |
| Cl | 1 | 2.462 | 16.008 | 41.392 | 78.885 | 75 | 2.77 | 0.71 |
| Cl | 1 | 2.472 | 16.126 | 41.384 | 78.880 | 75 | 2.77 | 0.70 |
| Cl | 1 | 2.464 | 16.002 | 41.369 | 78.873 | 74 | 2.75 | 0.70 |
| Cl | 1 | 2.472 | 16.039 | 41.386 | 78.881 | 75 | 2.77 | 0.70 |
| Cl | 1 | 2.463 | 15.987 | 41.403 | 78.891 | 75 | 2.79 | 0.71 |
| Cl | 1 | 2.464 | 16.161 | 41.414 | 78.896 | 76 | 2.80 | 0.71 |
| Cl | 1 | 2.469 | 16.074 | 41.380 | 78.878 | 75 | 2.76 | 0.70 |
| Cl | 1 | 2.471 | 16.015 | 41.384 | 78.881 | 75 | 2.77 | 0.70 |
| Cl | 1 | 2.470 | 16.055 | 41.375 | 78.875 | 75 | 2.76 | 0.70 |
| Cl | 1 | 2.464 | 16.194 | 41.409 | 78.893 | 76 | 2.79 | 0.71 |
| Cl | 1 | 2.470 | 16.044 | 41.379 | 78.878 | 75 | 2.76 | 0.70 |
| Cl | 1 | 2.464 | 16.041 | 41.390 | 78.883 | 75 | 2.77 | 0.70 |
| Cl | 1 | 2.462 | 15.992 | 41.414 | 78.896 | 76 | 2.80 | 0.71 |
| Cl | 1 | 2.468 | 16.057 | 41.393 | 78.885 | 75 | 2.78 | 0.71 |
| Cl | 1 | 2.465 | 16.121 | 41.412 | 78.895 | 76 | 2.80 | 0.71 |
| Cl | 1 | 2.472 | 16.105 | 41.379 | 78.877 | 75 | 2.76 | 0.70 |
| Cl | 1 | 2.461 | 16.006 | 41.409 | 78.894 | 76 | 2.79 | 0.71 |
| Cl | 1 | 2.467 | 16.108 | 41.410 | 78.894 | 76 | 2.79 | 0.71 |
| Cl | 1 | 2.461 | 16.080 | 41.422 | 78.900 | 76 | 2.81 | 0.71 |
| Cl | 1 | 2.473 | 16.041 | 41.373 | 78.875 | 75 | 2.75 | 0.70 |
| K | 1 | 3.162 | 7.419 | 39.289 | 77.812 | 16 | 0.49 | 0.12 |
| K | 1 | 3.220 | 7.037 | 39.234 | 77.785 | 14 | 0.44 | 0.11 |
| K | 1 | 3.163 | 7.417 | 39.288 | 77.812 | 16 | 0.49 | 0.12 |
| K | 1 | 3.215 | 7.018 | 39.234 | 77.785 | 14 | 0.44 | 0.11 |
| V | 1 | 2.464 | 19.828 | 42.685 | 79.552 | 162 | 2.91 | 0.74 |
| V | 1 | 2.465 | 19.861 | 42.700 | 79.560 | 163 | 2.92 | 0.75 |
| V | 1 | 2.461 | 19.939 | 42.725 | 79.573 | 164 | 2.94 | 0.75 |
| V | 1 | 2.462 | 19.879 | 42.705 | 79.562 | 163 | 2.92 | 0.75 |
| V | 1 | 2.463 | 19.912 | 42.714 | 79.568 | 164 | 2.93 | 0.75 |
| V | 1 | 2.464 | 19.863 | 42.701 | 79.561 | 163 | 2.92 | 0.75 |
| V | 1 | 2.462 | 19.944 | 42.725 | 79.573 | 164 | 2.94 | 0.75 |
| V | 1 | 2.464 | 19.924 | 42.722 | 79.571 | 164 | 2.94 | 0.75 |
| V | 1 | 2.462 | 19.877 | 42.705 | 79.563 | 163 | 2.92 | 0.75 |
| V | 1 | 2.461 | 19.935 | 42.725 | 79.573 | 164 | 2.94 | 0.75 |
| V | 1 | 2.463 | 19.848 | 42.691 | 79.555 | 163 | 2.91 | 0.74 |
| V | 1 | 2.466 | 19.918 | 42.720 | 79.571 | 164 | 2.94 | 0.75 |
| Rb | 1 | 3.341 | 5.764 | 39.070 | 77.702 | 20 | 0.13 | 0.03 |
| Rb | 1 | 3.344 | 5.753 | 39.068 | 77.702 | 20 | 0.13 | 0.03 |
| Rb | 1 | 3.341 | 5.735 | 39.066 | 77.701 | 20 | 0.13 | 0.03 |
| Rb | 1 | 3.337 | 5.752 | 39.068 | 77.701 | 20 | 0.13 | 0.03 |
| Tl | 1 | 3.227 | 3.720 | 38.869 | 77.602 | 15 | 0.02 | 0.00 |
| Tl | 1 | 3.172 | 3.845 | 38.880 | 77.607 | 17 | 0.02 | 0.00 |
| Tl | 1 | 3.236 | 3.717 | 38.869 | 77.602 | 15 | 0.02 | 0.00 |
| Tl | 1 | 3.169 | 3.858 | 38.881 | 77.608 | 17 | 0.02 | 0.00 |

### Limits

As a test, six supercells were drawn from the harmonic phonons' own distribution of displacements, with zero-point motion. This is the rms force that the harmonic constants miss in them, as a share of the whole, at the first of 100, 300 and 600 K where it passes 40%. A large share need not shift an element's mean frequency much.

| T (K) | All atoms of ordering F3-1213 | Cl | K | Rb | V | Tl |
| --- | --- | --- | --- | --- | --- | --- |
| 100 | 20% | 19% | 40% | 27% | 18% | 35% |
| 600 | 55% | 53% | 82% | 63% | 37% | 83% |

| T (K) | All atoms of ordering F3-448 | Cl | K | Rb | V | Tl |
| --- | --- | --- | --- | --- | --- | --- |
| 300 | 35% | 34% | 68% | 48% | 26% | 61% |
| 600 | 52% | 50% | 80% | 72% | 33% | 72% |

| T (K) | All atoms of ordering F3-88 | Cl | K | Tl | V | Rb |
| --- | --- | --- | --- | --- | --- | --- |
| 300 | 33% | 32% | 63% | 58% | 25% | 49% |
| 600 | 54% | 52% | 80% | 80% | 33% | 71% |

The motion is harmonic, so the peaks are symmetric. These values have no error bar of their own. The potential has no spins, so magnetic order, its heat capacity and its coupling to the lattice are left out. In ordering F3-1213 55% of the rms force at 600 K isn't harmonic, so its values at that temperature and above are rough. For K in ordering F3-1213 40% of the rms force isn't harmonic at 100 K, so that element's motion is rough from there. In ordering F3-448 52% of the rms force at 600 K isn't harmonic, so its values at that temperature and above are rough. For K in ordering F3-448 68% of the rms force isn't harmonic at 300 K, so that element's motion is rough from there. In ordering F3-88 54% of the rms force at 600 K isn't harmonic, so its values at that temperature and above are rough. For K in ordering F3-88 63% of the rms force isn't harmonic at 300 K, so that element's motion is rough from there. No separate long-range electric term is added to the phonons, so the splitting of longitudinal from transverse optical modes is missing at Γ and rough near it. A shell ends at the widest gap in its distances that begins within 1.35 times the shortest. For loose contacts a small change of structure can move that end far, so their counts and means can't be compared between polymorphs. The Tl–Cl contacts stop at 4.090 Å, and the next is at 5.773 Å.

## Optical properties of KRbTlV3Cl9 in polymorph F3

Values are weighted means over 3 orderings of this polymorph, ordering F3-1213 (P1) (46%), ordering F3-448 (P1) (37%) and ordering F3-88 (P1) (17%), which together stand for 100% of its weight at 300 K. Each one's share includes the orderings that it stands for, which have no DFT of their own.

### Ordering F3-1213 (P1)

#### Set-up

The cell has 60 atoms, and these vectors in Å, which fix the axes x, y and z and all fractional coordinates: a₁ = (11.8296, -0.0263, 0.0051); a₂ = (-0.1562, 12.3655, 0.0170); a₃ = (-5.8418, -6.0890, 10.2205). The ground state is that of r²SCAN+rVV10 in VASP, at 600 eV on a 2×2×2 mesh, with 540 valence electrons. A Hubbard U − J of 1 eV on the d shell of V is added, as calculated in VASP for this composition, chosen within the range tried to match HSE06's moment, and the structure is kept as it was relaxed, without a U and with the relaxation's own spins. The spins are parallel, as in the relaxation, which need not be the lowest order.

```
       N       E                     dE             d eps       ncg     rms          rms(c)
DAV:   1     0.108858087958E+05    0.10886E+05   -0.23572E+05 11835   0.177E+03
DAV:   2     0.208365527179E+04   -0.88022E+04   -0.83736E+04 17595   0.103E+03
DAV:   3    -0.462736567552E+03   -0.25464E+04   -0.24250E+04 21990   0.631E+02
DAV:   4    -0.910850189487E+03   -0.44811E+03   -0.43546E+03 22080   0.250E+02
DAV:   5    -0.979385670553E+03   -0.68535E+02   -0.66251E+02 22080   0.130E+02
DAV:   6    -0.995696662105E+03   -0.16311E+02   -0.15522E+02 22080   0.557E+01    0.711E+02
DAV:   7    -0.805466909238E+03    0.19023E+03   -0.12349E+02 19680   0.495E+01    0.253E+02
DAV:   8    -0.800967687283E+03    0.44992E+01   -0.58203E+01 21840   0.264E+01    0.123E+02
DAV:   9    -0.801278543196E+03   -0.31086E+00   -0.32324E+01 22080   0.147E+01    0.377E+01
DAV:  10    -0.802217693956E+03   -0.93915E+00   -0.32273E+01 20955   0.177E+01    0.328E+01
DAV:  11    -0.804687921656E+03   -0.24702E+01   -0.12820E+01 21630   0.104E+01    0.435E+01
DAV:  12    -0.806242913637E+03   -0.15550E+01   -0.12263E+01 20850   0.102E+01    0.334E+01
DAV:  13    -0.806654021451E+03   -0.41111E+00   -0.45018E+00 21360   0.652E+00    0.322E+01
DAV:  14    -0.807779473633E+03   -0.11255E+01   -0.13871E+00 21090   0.557E+00    0.235E+01
DAV:  15    -0.808138529093E+03   -0.35906E+00   -0.77553E-01 21345   0.487E+00    0.138E+01
DAV:  16    -0.808135233903E+03    0.32952E-02   -0.20600E-01 21210   0.220E+00    0.866E+00
DAV:  17    -0.808114234534E+03    0.20999E-01   -0.83940E-02 20850   0.158E+00    0.703E+00
DAV:  18    -0.808095817407E+03    0.18417E-01   -0.63602E-02 21195   0.918E-01    0.647E+00
DAV:  19    -0.808074224318E+03    0.21593E-01   -0.71872E-02 20625   0.842E-01    0.266E+00
DAV:  20    -0.808074636810E+03   -0.41249E-03   -0.28725E-02 21150   0.611E-01    0.134E+00
DAV:  21    -0.808073944846E+03    0.69196E-03   -0.97322E-03 21315   0.420E-01    0.598E-01
DAV:  22    -0.808075529322E+03   -0.15845E-02   -0.41888E-03 21195   0.292E-01    0.139E+00
DAV:  23    -0.808075655630E+03   -0.12631E-03   -0.11210E-03 20595   0.175E-01    0.125E+00
DAV:  24    -0.808075447911E+03    0.20772E-03   -0.22189E-03 20730   0.248E-01    0.519E-01
DAV:  25    -0.808075709689E+03   -0.26178E-03   -0.10772E-03 20175   0.121E-01    0.111E+00
DAV:  26    -0.808075734307E+03   -0.24618E-04   -0.23244E-04 14505   0.890E-02    0.119E+00
DAV:  27    -0.808075882664E+03   -0.14836E-03   -0.10800E-04 13350   0.672E-02    0.103E+00
DAV:  28    -0.808076030126E+03   -0.14746E-03   -0.36617E-04 15330   0.108E-01    0.475E-01
DAV:  29    -0.808076058675E+03   -0.28548E-04   -0.31370E-04 13170   0.574E-02    0.691E-01
DAV:  30    -0.808076028483E+03    0.30192E-04   -0.76670E-05 10470   0.540E-02    0.521E-01
DAV:  31    -0.808076031416E+03   -0.29335E-05   -0.44507E-04 18570   0.856E-02    0.455E-01
DAV:  32    -0.808076025722E+03    0.56947E-05   -0.40422E-05 10140   0.511E-02
   1 F= -.80807603E+03 E0= -.80807603E+03  d E =-.868035E-25  mag=    35.9966
```

Its density was then held while many empty bands were found on other meshes. ε₂ is the sum of the squared dipoles of all the vertical transitions at each energy, broadened by Gaussians of 0.1 eV, since tetrahedra need too much memory in so large a cell. This treats electrons and holes as independent, so it has no excitons, no local fields and no transitions that need a phonon. These are the optical run's main settings.

```
ENCUT = 600
NBANDS = 697
ISMEAR = 0
SIGMA = 0.1
ISPIN = 2
LDAU = True
LDAUL = -1 -1 2 -1 -1
LDAUU = 0 0 1 0 0
METAGGA = R2SCAN
LUSE_VDW = True
BPARAM = 11.95
CPARAM = 0.0093
ICHARG = 11
LOPTICS = True
OMEGAMAX = 120
NEDOS = 12001
CSHIFT = 1e-06
```

#### Convergence

On the 1×1×1 mesh VASP's real part begins with the static tensor:

```
  frequency dependent      REAL DIELECTRIC FUNCTION (independent particle, no local field effects) density-density
     E(ev)        X           Y           Z
    0.000000    3.426512    3.543495    3.423159
```

On the 2×1×2 mesh VASP's real part begins with the static tensor:

```
  frequency dependent      REAL DIELECTRIC FUNCTION (independent particle, no local field effects) density-density
     E(ev)        X           Y           Z
    0.000000    3.424778    3.547176    3.426339
```

| Mesh | Distinct points | Bands | Complete to (eV) | Least direct gap (eV) | ε₁(0) along x | Along y | Along z | Mean |
| --- | --- | --- | --- | --- | --- | --- | --- | --- |
| 1×1×1 | 1 | 720 | 20.94 | 1.979 | 3.426 | 3.543 | 3.423 | 3.464 |
| 2×1×2 | 4 | 720 | 20.83 | 1.938 | 3.425 | 3.547 | 3.426 | 3.466 |

A run is complete up to its top band's lowest level, measured from the valence top. VASP rounds the number of bands up to suit its processors, so two meshes can have unlike numbers. The finer mesh is the one used from here on. As a check, the static limit was also summed directly from the dipoles at the mesh's points, as ε = 1 + (8π e²/V) Σ w r²/ΔE, where r² is the squared dipole as a mean over x, y and z, with e² = 14.400 eV Å, V = 1496.59 Å³ and w each point's weight with its spins. That gives 3.466, against 3.466 from VASP. Up to 18 eV, where both runs are complete, this sum is 3.263 on the coarser mesh and 3.264 on the finer. The table shows how this sum and the oscillator strengths build up with the transitions' energy.

| Up to (eV) | ε₁(0) so far | Electrons' worth of strength |
| --- | --- | --- |
| 2 | 1.000 | 0.00 |
| 3 | 1.016 | 0.13 |
| 4 | 1.059 | 0.69 |
| 5 | 1.069 | 0.90 |
| 6 | 1.185 | 5.01 |
| 7 | 1.603 | 24.24 |
| 8 | 1.962 | 45.94 |
| 9 | 2.180 | 62.79 |
| 10 | 2.391 | 83.42 |
| 12 | 2.730 | 127.46 |
| 14 | 2.988 | 174.68 |
| 16 | 3.167 | 217.76 |
| 18 | 3.264 | 247.95 |
| 20 | 3.337 | 276.50 |
| 22 | 3.384 | 299.11 |
| 24 | 3.413 | 315.55 |
| 26 | 3.428 | 325.48 |
| 28 | 3.435 | 330.66 |
| 30 | 3.440 | 335.14 |
| all | 3.466 | 380.42 |

A complete set of bands would give about the cell's 540 electrons, so 160 are missing, all in transitions above 20.83 eV. One electron's strength at the energy ΔE adds (4π e² ħ²/mV)/ΔE² = 0.92 eV²/ΔE² to the static permittivity. So the permittivity here is too low, by at most 160 × 0.92/20.83² = 0.34, and by less as far as those transitions lie higher.

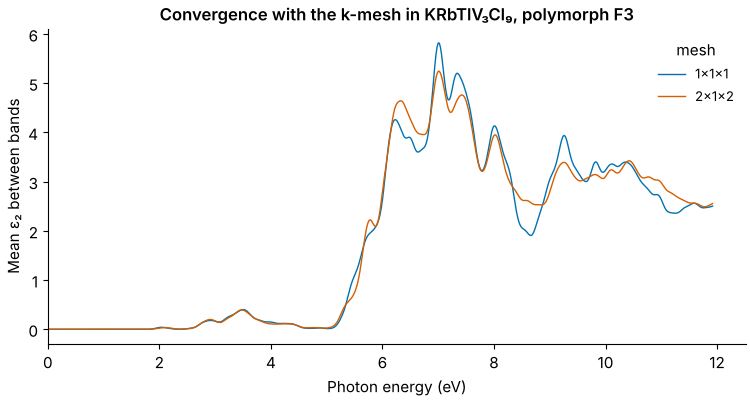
Ordering F3-1213 (P1). The mean ε₂ of transitions between bands on each k-mesh, as calculated, with no shift and no further smoothing.

#### The gap

The band edges were sought on the finer mesh and in a further run at the held density, at Γ and at the points where the band edges lay without a U. These are VASP's levels in eV round the gap, where the edges and the least direct gap lie.

```
 spin component 1
 k-point     2 :       0.0000    0.0000    0.0000
  band No.  band energies     occupation
    287       3.9637      1.00000
    288       3.9724      1.00000
    289       5.9518      0.00000
    290       5.9893      0.00000
 spin component 2
 k-point     1 :       0.0000    0.0000    0.5000
  band No.  band energies     occupation
    251       0.6261      1.00000
    252       0.6769      1.00000
    253       5.8829      0.00000
    254       5.9644      0.00000
 spin component 1
 k-point     1 :       0.0000    0.0000    0.5000
  band No.  band energies     occupation
    287       3.9650      1.00000
    288       3.9667      1.00000
    289       5.9050      0.00000
    290       5.9863      0.00000
```

So r²SCAN+rVV10+U has the valence top at Γ, spin 1 and the conduction bottom at (0, 0, 0.5), spin 2, and its gap is 5.8829 − 3.9724 = 1.911 eV. The least direct gap is 1.938 eV, at (0, 0, 0.5), spin 1.

A semilocal functional tends to make gaps too narrow, so the levels were calculated again in the hybrid HSE06, with no U. A gap needs fewer k-points than a spectrum does. It was run at 500 eV on a 1×1×1 mesh, with the points where the band edges lay without a U added at no weight where the mesh lacks them. r²SCAN+U was run first with the same settings and no rVV10, to give the starting orbitals and a gap to compare with.

```
 spin component 1
 k-point     1 :       0.0000    0.0000    0.0000
  band No.  band energies     occupation
    287       3.9732      1.00000
    288       3.9819      1.00000
    289       5.9976      0.00000
    290       6.0408      0.00000
 k-point     2 :       0.0000    0.0000    0.3333
  band No.  band energies     occupation
    287       3.9736      1.00000
    288       3.9785      1.00000
    289       5.9581      0.00000
    290       6.0414      0.00000
 spin component 2
 k-point     1 :       0.0000    0.0000    0.0000
  band No.  band energies     occupation
    251       0.6250      1.00000
    252       0.7647      1.00000
    253       5.9416      0.00000
    254       6.0210      0.00000
 k-point     2 :       0.0000    0.0000    0.3333
  band No.  band energies     occupation
    251       0.6673      1.00000
    252       0.6869      1.00000
    253       5.9364      0.00000
    254       6.0179      0.00000
```

Its gap is 5.9364 − 3.9819 = 1.954 eV, and its least direct gap among these few points 1.980 eV. The hybrid then took these settings and cycles.

```
ENCUT = 500
NBANDS = 330
ISPIN = 2
GGA = PE
LHFCALC = True
HFSCREEN = 0.20787
PRECFOCK = Fast
```

```
       N       E                     dE             d eps       ncg     rms          rms(c)
DAV:   1    -0.392306675462E+03   -0.39231E+03   -0.80295E+00  3570   0.137E+01    0.712E+00
DAV:   2    -0.392405254395E+03   -0.98579E-01   -0.71921E-01  5220   0.445E+00    0.101E+01
DAV:   3    -0.392406267861E+03   -0.10135E-02   -0.82556E-02  5130   0.149E+00    0.812E+00
DAV:   4    -0.392404618245E+03    0.16496E-02   -0.17941E-02  2970   0.626E-01    0.652E+00
DAV:   5    -0.392403431421E+03    0.11868E-02   -0.91849E-03  2850   0.410E-01    0.506E+00
DAV:   6    -0.392402648769E+03    0.78265E-03   -0.45277E-03  2370   0.386E-01    0.394E+00
DAV:   7    -0.392402260221E+03    0.38855E-03   -0.33871E-03  2400   0.345E-01
   1 F= -.39240226E+03 E0= -.39240226E+03  d E =-.987343E-58  mag=    36.0000
```

These are its levels at every point that was run.

```
 spin component 1
 k-point     1 :       0.0000    0.0000    0.0000
  band No.  band energies     occupation
    287       3.2190      1.00000
    288       3.2279      1.00000
    289       6.3023      0.00000
    290       6.3284      0.00000
 k-point     2 :       0.0000    0.0000    0.3333
  band No.  band energies     occupation
    287       3.2193      1.00000
    288       3.2243      1.00000
    289       6.2620      0.00000
    290       6.3439      0.00000
 spin component 2
 k-point     1 :       0.0000    0.0000    0.0000
  band No.  band energies     occupation
    251       0.2023      1.00000
    252       0.2129      1.00000
    253       6.1991      0.00000
    254       6.2885      0.00000
 k-point     2 :       0.0000    0.0000    0.3333
  band No.  band energies     occupation
    251       0.1951      1.00000
    252       0.2335      1.00000
    253       6.1857      0.00000
    254       6.2836      0.00000
```

The valence top lies at Γ in spin 1 and the conduction bottom at (0, 0, 0.333) in spin 2, so the gap is 6.1857 − 3.2279 = 2.958 eV. Among these points the least direct gap is 3.038 eV, at (0, 0, 0.333). At the same settings the hybrid thus changes the gap by +1.003 eV. Those settings, with no rVV10, a lower cutoff and fewer points, take the gap from r²SCAN+rVV10+U's 1.911 to 1.954 eV, which no error bar here covers. Against the gap of the spectrum's own bands, HSE06's lies 2.9578 − 1.9105 = 1.0473 eV higher. Moving all their empty levels up by that puts their least direct gap at 1.938 + 1.047 = 2.99 eV.

These are the gaps within each spin, from the levels of those two runs.

| Spin | r²SCAN+U (eV) | HSE06 (eV) | Change |
| --- | --- | --- | --- |
| 1 | 1.976 | 3.034 | +1.058 |
| 2 | 5.171 | 5.952 | +0.781 |

So one shift doesn't suit every transition. The table of error bars also has the values with all of them moved by 0.781 eV, which shows what that could do to the permittivity and index, and doesn't apply to the edge.

For an error bar both were run again on a 1×1×2 mesh. First r²SCAN+U, then HSE06:

```
 spin component 1
 k-point     1 :       0.0000    0.0000    0.0000
  band No.  band energies     occupation
    287       3.9705      1.00000
    288       3.9792      1.00000
    289       5.9958      0.00000
    290       6.0393      0.00000
 spin component 2
 k-point     2 :       0.0000    0.0000    0.5000
  band No.  band energies     occupation
    251       0.6349      1.00000
    252       0.6842      1.00000
    253       5.9319      0.00000
    254       6.0061      0.00000
```

```
 spin component 1
 k-point     1 :       0.0000    0.0000    0.0000
  band No.  band energies     occupation
    287       3.2184      1.00000
    288       3.2275      1.00000
    289       6.3025      0.00000
    290       6.3286      0.00000
 spin component 2
 k-point     2 :       0.0000    0.0000    0.5000
  band No.  band energies     occupation
    251       0.1947      1.00000
    252       0.2518      1.00000
    253       6.1772      0.00000
    254       6.2797      0.00000
```

Here the gaps are 5.9319 − 3.9792 = 1.953 eV and 6.1772 − 3.2275 = 2.950 eV, so the hybrid's change is +0.997 eV. HSE06's gaps on the two meshes differ by |2.9578 − 2.9497| = 0.0081 eV.

Heavy atoms' orbitals make up part of the band edges, but the run with spin–orbit coupling gave no result, because the electrons didn't settle.

#### Which transitions are allowed

A transition's oscillator strength along an axis is f = ΔE |r|² / (ħ²/2m), with r the dipole between its two states, read from VASP's file WAVEDER. It is added up over degenerate levels, for one spin. ħ²/2m is 3.810 eV Å². Here and below, physical constants are CODATA's. V1 is the highest filled band and C1 the lowest empty one. Here a transition counts as allowed if f reaches 0.05 along some axis, as forbidden if it stays under 0.001, and as weak in between. These are the lowest at the points of the further run, among those from at most the 11 highest filled bands to at most the 7 lowest empty ones, with r²SCAN+rVV10+U's own energies.

At (0, 0, 0.5):

| ΔE (eV) | Spin | From | To | r² along x, y, z (Å²) | f along x | f along y | f along z | Kind |
| --- | --- | --- | --- | --- | --- | --- | --- | --- |
| 1.939 | 1 | V1+2 (V d 97%) | C1 (V d 70% and Tl p 24%) | 0.0026, 0.0032, 0.0023 | 0.0013 | 0.0016 | 0.0012 | weak |
| 1.978 | 1 | V3 (V d 97%) | C1 (V d 70% and Tl p 24%) | 0.0004, 0.0001, 0.0050 | 0.0002 | 0.0001 | 0.0026 | weak |
| 2.020 | 1 | V1+2 (V d 97%) | C2 (V d 68% and Tl p 24%) | 0.0005, 0.0012, 0.0071 | 0.0003 | 0.0006 | 0.0038 | weak |
| 2.060 | 1 | V3 (V d 97%) | C2 (V d 68% and Tl p 24%) | 0.0064, 0.0000, 0.0016 | 0.0035 | 0.0000 | 0.0008 | weak |
| 2.109 | 1 | V1+2 (V d 97%) | C3 (V d 62% and Tl p 28%) | 0.0019, 0.0023, 0.0121 | 0.0011 | 0.0013 | 0.0067 | weak |
| 2.148 | 1 | V3 (V d 97%) | C3 (V d 62% and Tl p 28%) | 0.0003, 0.0001, 0.0015 | 0.0002 | 0.0000 | 0.0008 | forbidden |
| 2.154 | 1 | V1+2 (V d 97%) | C4 (V d 68% and Tl p 22%) | 0.0125, 0.0006, 0.0012 | 0.0071 | 0.0003 | 0.0007 | weak |
| 2.193 | 1 | V3 (V d 97%) | C4 (V d 68% and Tl p 22%) | 0.0061, 0.0001, 0.0014 | 0.0035 | 0.0001 | 0.0008 | weak |
| 2.413 | 1 | V1+2 (V d 97%) | C5 (V d 80% and Tl p 10%) | 0.0006, 0.0000, 0.0000 | 0.0004 | 0.0000 | 0.0000 | forbidden |
| 2.420 | 1 | V1+2 (V d 97%) | C6 (V d 85%) | 0.0003, 0.0003, 0.0001 | 0.0002 | 0.0002 | 0.0001 | forbidden |
| 2.452 | 1 | V1+2 (V d 97%) | C7 (V d 88%) | 0.0003, 0.0001, 0.0002 | 0.0002 | 0.0001 | 0.0001 | forbidden |
| 2.453 | 1 | V3 (V d 97%) | C5 (V d 80% and Tl p 10%) | 0.0002, 0.0000, 0.0000 | 0.0001 | 0.0000 | 0.0000 | forbidden |

At Γ:

| ΔE (eV) | Spin | From | To | r² along x, y, z (Å²) | f along x | f along y | f along z | Kind |
| --- | --- | --- | --- | --- | --- | --- | --- | --- |
| 1.979 | 1 | V1 (V d 97%) | C1 (V d 67% and Tl p 24%) | 0.0034, 0.0004, 0.0061 | 0.0018 | 0.0002 | 0.0031 | weak |
| 1.988 | 1 | V2 (V d 97%) | C1 (V d 67% and Tl p 24%) | 0.0074, 0.0000, 0.0040 | 0.0039 | 0.0000 | 0.0021 | weak |
| 2.017 | 1 | V1 (V d 97%) | C2 (V d 58% and Tl p 32%) | 0.0002, 0.0042, 0.0115 | 0.0001 | 0.0022 | 0.0061 | weak |
| 2.026 | 1 | V2 (V d 97%) | C2 (V d 58% and Tl p 32%) | 0.0002, 0.0002, 0.0005 | 0.0001 | 0.0001 | 0.0003 | forbidden |
| 2.030 | 1 | V3 (V d 98%) | C1 (V d 67% and Tl p 24%) | 0.0041, 0.0001, 0.0010 | 0.0022 | 0.0000 | 0.0006 | weak |
| 2.068 | 1 | V3 (V d 98%) | C2 (V d 58% and Tl p 32%) | 0.0003, 0.0003, 0.0017 | 0.0001 | 0.0002 | 0.0009 | forbidden |
| 2.085 | 1 | V1 (V d 97%) | C3 (V d 71% and Tl p 21%) | 0.0027, 0.0007, 0.0060 | 0.0015 | 0.0004 | 0.0033 | weak |
| 2.094 | 1 | V2 (V d 97%) | C3 (V d 71% and Tl p 21%) | 0.0056, 0.0000, 0.0039 | 0.0031 | 0.0000 | 0.0021 | weak |
| 2.136 | 1 | V3 (V d 98%) | C3 (V d 71% and Tl p 21%) | 0.0036, 0.0001, 0.0016 | 0.0020 | 0.0000 | 0.0009 | weak |
| 2.170 | 1 | V1 (V d 97%) | C4 (V d 71% and Tl p 21%) | 0.0059, 0.0001, 0.0005 | 0.0034 | 0.0001 | 0.0003 | weak |
| 2.179 | 1 | V2 (V d 97%) | C4 (V d 71% and Tl p 21%) | 0.0016, 0.0000, 0.0001 | 0.0009 | 0.0000 | 0.0001 | forbidden |
| 2.221 | 1 | V3 (V d 98%) | C4 (V d 71% and Tl p 21%) | 0.0008, 0.0000, 0.0001 | 0.0005 | 0.0000 | 0.0000 | forbidden |

At (0, 0, 0.333):

| ΔE (eV) | Spin | From | To | r² along x, y, z (Å²) | f along x | f along y | f along z | Kind |
| --- | --- | --- | --- | --- | --- | --- | --- | --- |
| 1.943 | 1 | V1 (V d 97%) | C1 (V d 69% and Tl p 24%) | 0.0019, 0.0017, 0.0039 | 0.0010 | 0.0009 | 0.0020 | weak |
| 1.948 | 1 | V2 (V d 97%) | C1 (V d 69% and Tl p 24%) | 0.0014, 0.0010, 0.0002 | 0.0007 | 0.0005 | 0.0001 | forbidden |
| 1.987 | 1 | V3 (V d 98%) | C1 (V d 69% and Tl p 24%) | 0.0010, 0.0000, 0.0046 | 0.0005 | 0.0000 | 0.0024 | weak |
| 2.027 | 1 | V1 (V d 97%) | C2 (V d 69% and Tl p 23%) | 0.0005, 0.0006, 0.0056 | 0.0003 | 0.0003 | 0.0030 | weak |
| 2.032 | 1 | V2 (V d 97%) | C2 (V d 69% and Tl p 23%) | 0.0016, 0.0007, 0.0040 | 0.0008 | 0.0004 | 0.0021 | weak |
| 2.071 | 1 | V3 (V d 98%) | C2 (V d 69% and Tl p 23%) | 0.0055, 0.0000, 0.0008 | 0.0030 | 0.0000 | 0.0004 | weak |
| 2.091 | 1 | V1 (V d 97%) | C3 (V d 63% and Tl p 28%) | 0.0028, 0.0022, 0.0034 | 0.0015 | 0.0012 | 0.0019 | weak |
| 2.096 | 1 | V2 (V d 97%) | C3 (V d 63% and Tl p 28%) | 0.0023, 0.0001, 0.0049 | 0.0013 | 0.0001 | 0.0027 | weak |
| 2.135 | 1 | V3 (V d 98%) | C3 (V d 63% and Tl p 28%) | 0.0012, 0.0002, 0.0027 | 0.0006 | 0.0001 | 0.0015 | weak |
| 2.163 | 1 | V1 (V d 97%) | C4 (V d 68% and Tl p 22%) | 0.0064, 0.0001, 0.0019 | 0.0036 | 0.0000 | 0.0011 | weak |
| 2.168 | 1 | V2 (V d 97%) | C4 (V d 68% and Tl p 22%) | 0.0032, 0.0005, 0.0015 | 0.0018 | 0.0003 | 0.0008 | weak |
| 2.207 | 1 | V3 (V d 98%) | C4 (V d 68% and Tl p 22%) | 0.0042, 0.0001, 0.0007 | 0.0024 | 0.0001 | 0.0004 | weak |

The lowest transition, at (0, 0, 0.5), goes from V d 97% to V d 70% and Tl p 24%. It is weak, with f = 0.002 along y. None of the transitions listed is allowed.

#### The spectrum

These are rows of VASP's imaginary part, every 0.1 eV and then every 0.5, on the 2×1×2 mesh, from just under the gap, before any shift.

```
  frequency dependent IMAGINARY DIELECTRIC FUNCTION (independent particle, no local field effects) density-density
     E(ev)      X         Y         Z
    1.700000    0.000008    0.000008    0.000008
    1.800000    0.000521    0.000425    0.000645
    1.900000    0.007259    0.004106    0.009296
    2.000000    0.028201    0.009497    0.031514
    2.100000    0.047145    0.009092    0.045509
    2.200000    0.034185    0.003794    0.032707
    2.300000    0.008450    0.000957    0.008592
    2.400000    0.004112    0.002770    0.003955
    2.500000    0.009809    0.005534    0.012695
    2.600000    0.025970    0.012210    0.036452
    2.700000    0.104078    0.040986    0.105396
    2.800000    0.196480    0.098333    0.180376
    2.900000    0.218118    0.162342    0.214655
    3.000000    0.170683    0.164038    0.171758
    3.100000    0.165282    0.094889    0.158334
    3.200000    0.268186    0.064585    0.276628
    3.300000    0.355786    0.091670    0.362399
    3.400000    0.451042    0.177659    0.444473
    3.500000    0.446347    0.273233    0.452904
    3.600000    0.340503    0.267748    0.352662
    3.700000    0.242529    0.210240    0.236284
    3.800000    0.174444    0.188756    0.161190
    3.900000    0.120602    0.156825    0.114170
    4.000000    0.096090    0.129533    0.101913
    4.100000    0.093702    0.122069    0.099117
    4.200000    0.100903    0.120120    0.109687
    4.300000    0.099690    0.125845    0.104995
    4.400000    0.093783    0.112966    0.096742
    4.500000    0.068330    0.060725    0.062756
    4.600000    0.043881    0.014616    0.037953
    4.700000    0.049519    0.004674    0.043017
    4.800000    0.043389    0.015036    0.041438
    4.900000    0.031256    0.018640    0.031010
    5.000000    0.030181    0.016933    0.027525
    5.100000    0.046575    0.048059    0.061150
    5.200000    0.145430    0.169720    0.200120
    5.300000    0.350051    0.578283    0.315221
    5.400000    0.450591    0.945182    0.351782
    5.500000    0.520418    1.269017    0.450515
    5.600000    0.672487    2.298407    0.625208
    5.700000    1.007478    3.891067    1.009262
    5.800000    1.393401    3.803440    1.455618
    5.900000    1.673191    2.925189    1.750802
    6.000000    2.511734    3.248083    2.592694
    6.100000    3.653979    3.586096    3.574773
    6.200000    4.280869    4.252967    4.623635
    6.300000    4.479027    5.020573    4.417096
    6.400000    4.316732    5.132788    4.141211
    6.500000    3.990969    4.746190    4.060250
    6.600000    3.988843    4.042553    4.119616
    6.700000    4.238844    3.342047    4.314436
    6.800000    4.333717    3.309608    4.377514
    6.900000    5.052158    3.964584    4.915851
    7.000000    5.657777    4.600113    5.469416
    7.100000    4.945083    4.855909    4.985531
    7.200000    4.170602    4.696059    4.407125
    7.300000    4.126602    5.257979    4.300195
    7.400000    4.384395    5.412770    4.475064
    7.500000    4.744537    4.458576    4.735175
    7.600000    4.621934    3.205599    4.537564
    7.700000    3.831236    2.837553    3.716651
    7.800000    3.372801    3.010219    3.235977
    7.900000    3.319531    3.937785    3.328560
    8.000000    3.166500    5.347799    3.290684
    8.100000    2.747251    5.763702    2.735037
    8.200000    2.535844    4.789144    2.447258
    8.300000    2.611594    3.636348    2.604278
    8.400000    2.810890    2.790864    2.773735
    8.500000    2.704116    2.537201    2.642352
    8.600000    2.670394    2.450818    2.712606
    8.700000    2.662461    2.358066    2.602837
    8.800000    2.599254    2.405260    2.599739
    8.900000    2.537312    2.600481    2.498111
    9.000000    2.684060    3.091174    2.571897
    9.100000    2.929567    3.709278    2.814432
    9.200000    3.075878    3.980591    3.015572
    9.300000    3.197973    3.758476    3.125237
    9.400000    3.140839    3.225537    3.171588
    9.500000    3.118741    2.830251    3.155941
    9.600000    3.171142    2.709178    3.216157
    9.700000    3.197305    2.708120    3.349908
    9.800000    3.334527    2.694331    3.423651
    9.900000    3.342348    2.674888    3.261009
   10.000000    3.230522    2.793584    3.271244
   10.100000    3.275126    3.060145    3.367161
   10.200000    3.159112    3.170519    3.217217
   10.300000    3.270181    3.257336    3.308211
   10.400000    3.430811    3.261466    3.544086
   10.500000    3.433298    3.101288    3.515248
   10.600000    3.167874    2.994780    3.298553
   10.700000    3.031380    3.227894    2.974043
   10.800000    3.009991    3.412751    2.842763
   10.900000    2.851658    3.438243    2.804040
   11.000000    2.714916    3.447615    2.759146
   11.100000    2.542829    3.396947    2.537188
   11.200000    2.396307    3.425962    2.450260
   11.300000    2.481149    3.126911    2.427602
   11.400000    2.578658    2.803784    2.470619
   11.500000    2.521138    2.697437    2.499495
   11.600000    2.508862    2.663379    2.515308
   11.700000    2.470817    2.561900    2.526353
   11.800000    2.497260    2.531755    2.435948
   11.900000    2.616664    2.512045    2.490630
   12.000000    2.621945    2.480660    2.640762
   12.500000    2.712850    2.442192    2.640678
   13.000000    2.961238    2.437117    2.961352
   13.500000    2.772734    2.369483    2.724360
   14.000000    2.491252    2.473995    2.510993
   14.500000    2.252912    2.671705    2.334936
   15.000000    2.113301    2.358695    2.111908
   15.500000    1.665841    1.718391    1.714785
   16.000000    1.478485    1.256068    1.492100
   16.500000    1.307190    1.041210    1.281264
   17.000000    1.332726    1.199021    1.277465
   17.500000    1.341767    1.293528    1.413301
   18.000000    1.316223    1.248461    1.293243
   18.500000    1.121100    1.336756    1.110971
   19.000000    1.078077    1.037067    1.161618
   19.500000    0.979514    0.937787    0.966199
   20.000000    0.826188    0.863767    0.806202
   20.500000    0.818417    0.866845    0.836199
```

Every transition under 30 eV was moved up by the 1.047 eV that brings the gap to HSE06's, with its dipole kept, and ε₁ was found again. That takes the mean static permittivity from 3.47 to 3.21, with principal values from 3.17 to 3.28.

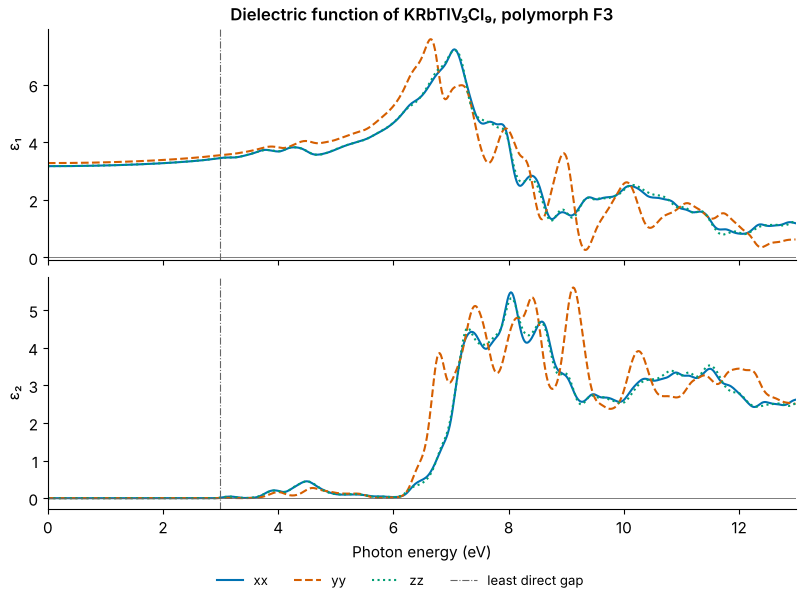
Ordering F3-1213 (P1). The real (top) and imaginary (bottom) diagonal parts of the dielectric tensor from independent transitions in r²SCAN+rVV10+U, moved up by 1.05 eV to HSE06's gap, smoothed by 0.05 eV.

The table gives the tensor that results, in the axes above, each value as a mean over 0.02 eV. The complex index is n + ik = √ε, the absorption coefficient is α = 4πk/λ, and the reflectance face on is |(√ε − 1)/(√ε + 1)|². In the table n, k and α are those of the mean of the tensor's diagonal, and R is the mean over its three principal polarisations.

| Energy (eV) | ε₁ xx | ε₁ yy | ε₁ zz | ε₁ xy | ε₁ xz | ε₁ yz | ε₂ xx | ε₂ yy | ε₂ zz | ε₂ xy | ε₂ xz | ε₂ yz | n | k | α (1/µm) | R (%) |
| --- | --- | --- | --- | --- | --- | --- | --- | --- | --- | --- | --- | --- | --- | --- | --- | --- |
| 0.0 | 3.17 | 3.28 | 3.17 | 0.00 | 0.00 | 0.01 | 0.00 | 0.00 | 0.00 | 0.00 | 0.00 | 0.00 | 1.791 | 0.000 | 0.00 | 8.0 |
| 0.5 | 3.18 | 3.29 | 3.18 | 0.00 | 0.00 | 0.01 | 0.00 | 0.00 | 0.00 | 0.00 | 0.00 | 0.00 | 1.793 | 0.000 | 0.00 | 8.1 |
| 1.0 | 3.20 | 3.31 | 3.20 | 0.00 | 0.00 | 0.01 | 0.00 | 0.00 | 0.00 | 0.00 | 0.00 | 0.00 | 1.798 | 0.000 | 0.00 | 8.1 |
| 1.5 | 3.23 | 3.34 | 3.23 | 0.00 | 0.00 | 0.01 | 0.00 | 0.00 | 0.00 | 0.00 | 0.00 | 0.00 | 1.807 | 0.000 | 0.00 | 8.3 |
| 2.0 | 3.28 | 3.39 | 3.28 | 0.00 | 0.00 | 0.01 | 0.00 | 0.00 | 0.00 | 0.00 | 0.00 | 0.00 | 1.820 | 0.000 | 0.00 | 8.5 |
| 2.1 | 3.29 | 3.40 | 3.29 | 0.00 | 0.00 | 0.01 | 0.00 | 0.00 | 0.00 | 0.00 | 0.00 | 0.00 | 1.824 | 0.000 | 0.00 | 8.5 |
| 2.2 | 3.30 | 3.41 | 3.30 | 0.00 | 0.00 | 0.01 | 0.00 | 0.00 | 0.00 | 0.00 | 0.00 | 0.00 | 1.827 | 0.000 | 0.00 | 8.6 |
| 2.3 | 3.31 | 3.43 | 3.32 | 0.00 | 0.00 | 0.01 | 0.00 | 0.00 | 0.00 | 0.00 | 0.00 | 0.00 | 1.831 | 0.000 | 0.00 | 8.6 |
| 2.4 | 3.33 | 3.44 | 3.33 | 0.00 | 0.00 | 0.01 | 0.00 | 0.00 | 0.00 | 0.00 | 0.00 | 0.00 | 1.835 | 0.000 | 0.00 | 8.7 |
| 2.5 | 3.34 | 3.46 | 3.35 | 0.00 | 0.00 | 0.01 | 0.00 | 0.00 | 0.00 | 0.00 | 0.00 | 0.00 | 1.839 | 0.000 | 0.00 | 8.7 |
| 2.6 | 3.36 | 3.47 | 3.36 | 0.00 | 0.00 | 0.01 | 0.00 | 0.00 | 0.00 | 0.00 | 0.00 | 0.00 | 1.844 | 0.000 | 0.00 | 8.8 |
| 2.7 | 3.38 | 3.49 | 3.38 | 0.00 | 0.00 | 0.01 | 0.00 | 0.00 | 0.00 | 0.00 | 0.00 | 0.00 | 1.849 | 0.000 | 0.00 | 8.9 |
| 2.8 | 3.40 | 3.51 | 3.41 | 0.00 | 0.00 | 0.01 | 0.00 | 0.00 | 0.00 | 0.00 | 0.00 | 0.00 | 1.855 | 0.000 | 0.00 | 9.0 |
| 2.9 | 3.43 | 3.53 | 3.43 | 0.00 | 0.00 | 0.01 | 0.00 | 0.00 | 0.00 | 0.00 | 0.00 | 0.00 | 1.862 | 0.000 | 0.00 | 9.1 |
| 3.0 | 3.46 | 3.56 | 3.46 | 0.00 | 0.00 | 0.00 | 0.02 | 0.01 | 0.02 | 0.00 | 0.00 | 0.00 | 1.869 | 0.004 | 0.12 | 9.2 |
| 3.1 | 3.48 | 3.57 | 3.47 | 0.00 | 0.00 | 0.01 | 0.04 | 0.01 | 0.04 | 0.00 | 0.00 | -0.01 | 1.873 | 0.008 | 0.26 | 9.2 |
| 3.2 | 3.47 | 3.59 | 3.47 | 0.00 | 0.01 | 0.01 | 0.04 | 0.01 | 0.04 | 0.00 | 0.00 | -0.01 | 1.874 | 0.008 | 0.27 | 9.2 |
| 3.3 | 3.48 | 3.62 | 3.49 | 0.00 | 0.00 | 0.01 | 0.02 | 0.00 | 0.02 | 0.00 | 0.00 | 0.00 | 1.879 | 0.003 | 0.12 | 9.3 |
| 3.4 | 3.53 | 3.66 | 3.53 | 0.00 | 0.00 | 0.01 | 0.00 | 0.00 | 0.00 | 0.00 | 0.00 | 0.00 | 1.890 | 0.001 | 0.03 | 9.5 |
| 3.5 | 3.58 | 3.69 | 3.59 | 0.00 | 0.00 | 0.01 | 0.01 | 0.00 | 0.01 | 0.00 | 0.00 | 0.00 | 1.903 | 0.002 | 0.06 | 9.7 |
| 3.6 | 3.64 | 3.74 | 3.64 | 0.00 | 0.00 | 0.01 | 0.02 | 0.01 | 0.02 | 0.00 | 0.00 | 0.00 | 1.917 | 0.004 | 0.14 | 9.9 |
| 3.7 | 3.72 | 3.79 | 3.71 | 0.00 | 0.00 | 0.01 | 0.06 | 0.02 | 0.07 | 0.00 | 0.00 | 0.00 | 1.935 | 0.013 | 0.48 | 10.1 |
| 3.8 | 3.75 | 3.84 | 3.74 | 0.01 | 0.00 | 0.02 | 0.16 | 0.07 | 0.15 | -0.01 | 0.00 | 0.00 | 1.944 | 0.032 | 1.25 | 10.3 |
| 3.9 | 3.71 | 3.86 | 3.72 | 0.02 | -0.01 | 0.03 | 0.21 | 0.13 | 0.21 | 0.00 | 0.00 | 0.01 | 1.940 | 0.047 | 1.88 | 10.2 |
| 4.0 | 3.67 | 3.82 | 3.68 | 0.01 | 0.00 | 0.02 | 0.20 | 0.18 | 0.20 | 0.02 | -0.01 | 0.03 | 1.930 | 0.050 | 2.02 | 10.1 |
| 4.1 | 3.73 | 3.79 | 3.73 | 0.00 | 0.00 | 0.00 | 0.15 | 0.13 | 0.15 | 0.01 | 0.00 | 0.02 | 1.937 | 0.037 | 1.53 | 10.2 |
| 4.2 | 3.82 | 3.85 | 3.84 | -0.01 | 0.00 | -0.01 | 0.22 | 0.07 | 0.21 | 0.01 | 0.00 | 0.01 | 1.959 | 0.043 | 1.82 | 10.5 |
| 4.3 | 3.83 | 3.95 | 3.83 | -0.01 | 0.00 | -0.01 | 0.32 | 0.07 | 0.33 | 0.00 | 0.00 | 0.01 | 1.968 | 0.061 | 2.67 | 10.7 |
| 4.4 | 3.80 | 4.03 | 3.80 | -0.01 | 0.00 | -0.01 | 0.41 | 0.13 | 0.40 | 0.00 | 0.00 | 0.00 | 1.971 | 0.080 | 3.55 | 10.8 |
| 4.5 | 3.68 | 4.06 | 3.70 | -0.01 | 0.00 | 0.00 | 0.47 | 0.23 | 0.46 | 0.00 | 0.00 | -0.01 | 1.955 | 0.099 | 4.53 | 10.6 |
| 4.6 | 3.58 | 3.99 | 3.58 | 0.00 | 0.00 | 0.01 | 0.39 | 0.28 | 0.40 | -0.01 | -0.01 | 0.00 | 1.931 | 0.093 | 4.35 | 10.2 |
| 4.7 | 3.57 | 3.96 | 3.56 | 0.01 | 0.01 | 0.00 | 0.28 | 0.23 | 0.29 | 0.00 | -0.01 | 0.00 | 1.924 | 0.070 | 3.34 | 10.0 |
| 4.8 | 3.61 | 4.00 | 3.60 | 0.00 | 0.02 | 0.01 | 0.21 | 0.20 | 0.19 | 0.01 | 0.01 | 0.00 | 1.934 | 0.051 | 2.50 | 10.2 |
| 4.9 | 3.67 | 4.03 | 3.68 | -0.01 | 0.00 | 0.01 | 0.14 | 0.17 | 0.13 | 0.00 | 0.01 | 0.00 | 1.948 | 0.039 | 1.92 | 10.4 |
| 5.0 | 3.75 | 4.09 | 3.77 | 0.00 | 0.00 | 0.01 | 0.10 | 0.14 | 0.11 | -0.01 | 0.00 | 0.00 | 1.967 | 0.030 | 1.50 | 10.6 |
| 5.1 | 3.84 | 4.16 | 3.84 | 0.00 | 0.00 | 0.01 | 0.09 | 0.12 | 0.10 | 0.00 | 0.00 | 0.00 | 1.987 | 0.027 | 1.37 | 10.9 |
| 5.2 | 3.91 | 4.23 | 3.92 | 0.00 | 0.00 | 0.01 | 0.10 | 0.12 | 0.10 | 0.00 | 0.00 | -0.01 | 2.005 | 0.027 | 1.41 | 11.2 |
| 5.3 | 3.97 | 4.31 | 3.97 | 0.00 | 0.00 | 0.02 | 0.10 | 0.12 | 0.11 | 0.00 | 0.01 | -0.01 | 2.021 | 0.028 | 1.48 | 11.4 |
| 5.4 | 4.03 | 4.36 | 4.03 | 0.00 | 0.00 | 0.03 | 0.10 | 0.12 | 0.10 | -0.01 | 0.00 | -0.01 | 2.035 | 0.027 | 1.45 | 11.6 |
| 5.5 | 4.09 | 4.43 | 4.09 | 0.00 | 0.00 | 0.03 | 0.08 | 0.09 | 0.08 | -0.01 | 0.00 | 0.00 | 2.050 | 0.021 | 1.14 | 11.8 |
| 5.6 | 4.18 | 4.54 | 4.18 | 0.01 | 0.00 | 0.03 | 0.05 | 0.03 | 0.05 | 0.00 | 0.00 | 0.00 | 2.074 | 0.010 | 0.59 | 12.2 |
| 5.7 | 4.30 | 4.70 | 4.30 | 0.01 | 0.00 | 0.03 | 0.05 | 0.01 | 0.04 | 0.00 | 0.00 | 0.00 | 2.105 | 0.007 | 0.42 | 12.7 |
| 5.8 | 4.40 | 4.87 | 4.41 | 0.00 | 0.00 | 0.03 | 0.05 | 0.01 | 0.04 | 0.00 | 0.01 | 0.00 | 2.135 | 0.008 | 0.46 | 13.1 |
| 5.9 | 4.52 | 5.05 | 4.53 | 0.01 | -0.01 | 0.03 | 0.04 | 0.02 | 0.04 | 0.00 | 0.01 | 0.00 | 2.167 | 0.007 | 0.42 | 13.6 |
| 6.0 | 4.67 | 5.26 | 4.68 | 0.01 | -0.01 | 0.04 | 0.03 | 0.02 | 0.03 | 0.00 | 0.00 | 0.00 | 2.207 | 0.005 | 0.33 | 14.1 |
| 6.1 | 4.86 | 5.54 | 4.88 | 0.01 | 0.00 | 0.05 | 0.04 | 0.03 | 0.04 | 0.00 | 0.00 | 0.00 | 2.257 | 0.008 | 0.46 | 14.9 |
| 6.2 | 5.11 | 5.91 | 5.12 | 0.02 | 0.00 | 0.05 | 0.08 | 0.09 | 0.12 | 0.01 | 0.00 | 0.01 | 2.319 | 0.021 | 1.33 | 15.8 |
| 6.3 | 5.35 | 6.38 | 5.27 | 0.01 | 0.00 | 0.07 | 0.26 | 0.37 | 0.28 | 0.04 | 0.00 | 0.01 | 2.382 | 0.063 | 4.01 | 16.7 |
| 6.4 | 5.46 | 6.63 | 5.40 | -0.02 | 0.00 | 0.07 | 0.42 | 0.79 | 0.34 | 0.03 | 0.01 | 0.06 | 2.417 | 0.107 | 6.91 | 17.2 |
| 6.5 | 5.62 | 6.94 | 5.65 | -0.02 | 0.01 | 0.02 | 0.49 | 1.07 | 0.39 | 0.02 | 0.02 | 0.08 | 2.467 | 0.131 | 8.66 | 18.0 |
| 6.6 | 5.90 | 7.54 | 5.96 | -0.04 | -0.03 | -0.01 | 0.58 | 1.69 | 0.53 | 0.02 | 0.04 | 0.01 | 2.549 | 0.183 | 12.22 | 19.2 |
| 6.7 | 6.23 | 7.62 | 6.34 | -0.06 | -0.07 | 0.10 | 0.84 | 3.20 | 0.79 | 0.01 | 0.00 | -0.03 | 2.612 | 0.308 | 20.92 | 20.6 |
| 6.8 | 6.48 | 6.13 | 6.59 | -0.07 | -0.04 | 0.15 | 1.20 | 4.10 | 1.28 | -0.06 | -0.02 | 0.12 | 2.566 | 0.427 | 29.45 | 20.9 |
| 6.9 | 6.67 | 5.32 | 6.73 | 0.00 | -0.06 | 0.00 | 1.53 | 3.23 | 1.57 | -0.07 | 0.00 | 0.19 | 2.532 | 0.417 | 29.16 | 20.3 |
| 7.0 | 7.16 | 5.85 | 7.16 | 0.01 | -0.15 | -0.07 | 2.00 | 3.02 | 2.14 | -0.09 | -0.07 | 0.09 | 2.632 | 0.453 | 32.14 | 21.5 |
| 7.1 | 7.26 | 5.94 | 7.22 | 0.10 | -0.03 | 0.00 | 3.19 | 3.44 | 3.09 | -0.07 | -0.29 | 0.03 | 2.678 | 0.605 | 43.52 | 22.9 |
| 7.2 | 6.58 | 6.03 | 6.81 | 0.10 | 0.25 | 0.05 | 4.06 | 3.87 | 4.22 | 0.02 | -0.15 | 0.11 | 2.657 | 0.762 | 55.61 | 23.8 |
| 7.3 | 5.79 | 5.75 | 5.54 | 0.09 | 0.19 | -0.06 | 4.41 | 4.69 | 4.63 | 0.06 | 0.07 | 0.19 | 2.549 | 0.897 | 66.37 | 23.9 |
| 7.4 | 5.10 | 4.82 | 4.98 | -0.01 | 0.06 | -0.16 | 4.45 | 5.21 | 4.24 | 0.10 | 0.12 | 0.14 | 2.424 | 0.955 | 71.64 | 23.3 |
| 7.5 | 4.65 | 3.89 | 4.82 | -0.01 | -0.03 | -0.25 | 4.15 | 4.96 | 4.08 | 0.04 | 0.02 | -0.03 | 2.314 | 0.950 | 72.18 | 22.2 |
| 7.6 | 4.66 | 3.31 | 4.73 | -0.07 | 0.06 | -0.04 | 3.92 | 4.42 | 4.08 | 0.09 | -0.01 | -0.20 | 2.253 | 0.918 | 70.72 | 21.3 |
| 7.7 | 4.74 | 3.28 | 4.68 | -0.13 | 0.04 | 0.09 | 4.11 | 3.61 | 4.21 | -0.06 | 0.04 | -0.06 | 2.241 | 0.887 | 69.24 | 20.6 |
| 7.8 | 4.58 | 3.88 | 4.49 | 0.02 | 0.02 | 0.10 | 4.28 | 3.23 | 4.36 | -0.12 | 0.06 | 0.02 | 2.256 | 0.877 | 69.34 | 20.6 |
| 7.9 | 4.71 | 4.49 | 4.54 | 0.07 | 0.00 | 0.05 | 4.61 | 3.61 | 4.58 | -0.02 | 0.03 | 0.13 | 2.328 | 0.917 | 73.39 | 21.8 |
| 8.0 | 4.12 | 4.47 | 4.10 | 0.03 | -0.01 | -0.04 | 5.53 | 4.34 | 5.31 | 0.00 | 0.02 | 0.11 | 2.327 | 1.087 | 88.14 | 24.1 |
| 8.1 | 2.81 | 3.99 | 3.01 | 0.05 | 0.02 | -0.06 | 5.38 | 4.80 | 5.30 | -0.01 | 0.00 | 0.08 | 2.166 | 1.192 | 97.86 | 24.4 |
| 8.2 | 2.39 | 3.47 | 2.58 | 0.09 | 0.04 | -0.09 | 4.46 | 4.77 | 4.62 | 0.04 | 0.02 | 0.08 | 2.028 | 1.138 | 94.61 | 22.6 |
| 8.3 | 2.73 | 3.49 | 2.67 | 0.04 | 0.03 | -0.14 | 4.07 | 4.92 | 4.32 | 0.14 | 0.06 | 0.05 | 2.037 | 1.089 | 91.63 | 21.7 |
| 8.4 | 2.88 | 2.72 | 2.74 | -0.11 | -0.03 | -0.15 | 4.23 | 5.48 | 4.34 | 0.09 | 0.06 | -0.06 | 2.028 | 1.155 | 98.36 | 22.7 |
| 8.5 | 2.71 | 1.54 | 2.54 | -0.07 | -0.03 | -0.05 | 4.58 | 5.01 | 4.64 | -0.03 | 0.03 | -0.12 | 1.939 | 1.223 | 105.39 | 23.6 |
| 8.6 | 2.04 | 1.21 | 1.87 | -0.03 | -0.03 | 0.05 | 4.77 | 3.72 | 4.72 | -0.01 | 0.00 | -0.09 | 1.793 | 1.228 | 107.05 | 23.0 |
| 8.7 | 1.32 | 1.97 | 1.23 | -0.03 | 0.01 | 0.10 | 4.24 | 2.92 | 4.13 | -0.03 | 0.00 | -0.01 | 1.667 | 1.129 | 99.55 | 20.5 |
| 8.8 | 1.36 | 2.77 | 1.35 | 0.02 | 0.02 | 0.07 | 3.51 | 2.88 | 3.37 | -0.04 | 0.05 | 0.09 | 1.667 | 0.976 | 87.05 | 17.9 |
| 8.9 | 1.59 | 3.55 | 1.70 | 0.05 | -0.08 | -0.01 | 3.33 | 3.40 | 3.26 | -0.01 | 0.03 | 0.09 | 1.778 | 0.937 | 84.50 | 17.9 |
| 9.0 | 1.54 | 3.68 | 1.61 | 0.03 | -0.02 | -0.02 | 3.28 | 4.70 | 3.38 | 0.07 | -0.06 | 0.08 | 1.829 | 1.035 | 94.37 | 19.7 |
| 9.1 | 1.41 | 2.43 | 1.31 | -0.05 | 0.04 | -0.05 | 2.95 | 5.77 | 3.02 | 0.04 | -0.01 | 0.11 | 1.730 | 1.130 | 104.24 | 20.2 |
| 9.2 | 1.65 | 0.84 | 1.56 | -0.03 | 0.01 | -0.13 | 2.60 | 5.32 | 2.51 | -0.02 | 0.01 | 0.07 | 1.594 | 1.091 | 101.73 | 18.8 |
| 9.3 | 1.97 | 0.21 | 2.01 | -0.01 | 0.02 | -0.11 | 2.54 | 4.18 | 2.49 | 0.00 | 0.01 | 0.03 | 1.544 | 0.994 | 93.68 | 17.9 |
| 9.4 | 2.13 | 0.34 | 2.10 | -0.01 | 0.03 | -0.13 | 2.73 | 3.12 | 2.75 | -0.01 | 0.02 | 0.00 | 1.544 | 0.928 | 88.40 | 17.0 |
| 9.5 | 2.01 | 0.91 | 1.98 | -0.01 | 0.02 | -0.11 | 2.78 | 2.60 | 2.69 | 0.00 | 0.05 | -0.05 | 1.546 | 0.870 | 83.81 | 15.0 |
| 9.6 | 2.05 | 1.30 | 2.09 | 0.00 | -0.03 | -0.06 | 2.66 | 2.50 | 2.69 | -0.01 | 0.06 | -0.06 | 1.581 | 0.828 | 80.53 | 14.1 |
| 9.7 | 2.09 | 1.58 | 2.03 | 0.03 | -0.03 | -0.06 | 2.69 | 2.39 | 2.66 | 0.01 | 0.01 | -0.03 | 1.597 | 0.807 | 79.38 | 13.7 |
| 9.8 | 2.10 | 1.92 | 2.12 | 0.01 | -0.01 | -0.08 | 2.64 | 2.37 | 2.59 | 0.06 | 0.03 | -0.05 | 1.628 | 0.777 | 77.23 | 13.3 |
| 9.9 | 2.19 | 2.27 | 2.16 | -0.04 | -0.03 | -0.05 | 2.55 | 2.48 | 2.55 | 0.05 | 0.01 | -0.07 | 1.668 | 0.758 | 76.05 | 13.3 |
| 10.0 | 2.41 | 2.60 | 2.35 | -0.06 | -0.01 | -0.06 | 2.59 | 2.83 | 2.51 | 0.03 | 0.00 | -0.06 | 1.741 | 0.759 | 76.92 | 13.9 |
| 10.1 | 2.51 | 2.61 | 2.52 | -0.09 | 0.02 | -0.05 | 2.82 | 3.44 | 2.70 | 0.00 | 0.03 | -0.10 | 1.799 | 0.830 | 84.95 | 15.5 |
| 10.2 | 2.44 | 2.14 | 2.52 | -0.06 | -0.03 | 0.02 | 3.01 | 3.90 | 2.93 | -0.06 | 0.09 | -0.12 | 1.791 | 0.915 | 94.64 | 17.0 |
| 10.3 | 2.33 | 1.49 | 2.40 | -0.01 | -0.11 | 0.06 | 3.16 | 3.92 | 3.09 | -0.04 | 0.04 | -0.07 | 1.739 | 0.975 | 101.79 | 17.9 |
| 10.4 | 2.13 | 1.03 | 2.28 | -0.02 | -0.07 | 0.03 | 3.18 | 3.49 | 3.14 | -0.03 | -0.05 | 0.00 | 1.666 | 0.982 | 103.49 | 17.9 |
| 10.5 | 2.08 | 1.03 | 2.18 | -0.03 | 0.00 | -0.03 | 3.11 | 2.99 | 3.16 | -0.04 | -0.03 | -0.03 | 1.631 | 0.947 | 100.82 | 16.9 |
| 10.6 | 2.08 | 1.26 | 2.16 | 0.00 | -0.05 | 0.01 | 3.14 | 2.73 | 3.18 | -0.09 | 0.01 | -0.07 | 1.638 | 0.921 | 98.91 | 16.2 |
| 10.7 | 2.02 | 1.46 | 2.12 | 0.05 | -0.05 | 0.03 | 3.19 | 2.71 | 3.29 | -0.05 | -0.04 | -0.04 | 1.651 | 0.928 | 100.63 | 16.3 |
| 10.8 | 2.00 | 1.53 | 1.96 | 0.04 | -0.03 | 0.03 | 3.24 | 2.72 | 3.41 | -0.01 | -0.04 | -0.08 | 1.652 | 0.946 | 103.52 | 16.6 |
| 10.9 | 1.84 | 1.63 | 1.74 | 0.02 | 0.00 | 0.11 | 3.38 | 2.67 | 3.34 | -0.01 | -0.05 | -0.05 | 1.630 | 0.960 | 106.08 | 16.8 |
| 11.0 | 1.67 | 1.81 | 1.76 | 0.06 | 0.01 | 0.10 | 3.26 | 2.71 | 3.22 | -0.03 | -0.01 | 0.03 | 1.624 | 0.944 | 105.21 | 16.4 |
| 11.1 | 1.67 | 1.92 | 1.72 | 0.08 | -0.02 | 0.04 | 3.27 | 2.93 | 3.37 | 0.06 | -0.02 | 0.05 | 1.646 | 0.970 | 109.07 | 17.1 |
| 11.2 | 1.54 | 1.79 | 1.51 | -0.03 | 0.01 | 0.04 | 3.21 | 3.14 | 3.28 | 0.09 | -0.03 | 0.02 | 1.614 | 0.995 | 112.96 | 17.5 |
| 11.3 | 1.61 | 1.69 | 1.62 | -0.07 | 0.01 | 0.07 | 3.19 | 3.20 | 3.21 | 0.01 | 0.01 | 0.06 | 1.618 | 0.989 | 113.29 | 17.4 |
| 11.4 | 1.57 | 1.52 | 1.59 | -0.04 | -0.05 | 0.03 | 3.35 | 3.29 | 3.45 | -0.03 | 0.00 | 0.12 | 1.623 | 1.037 | 119.78 | 18.4 |
| 11.5 | 1.30 | 1.33 | 1.25 | 0.00 | -0.03 | -0.04 | 3.49 | 3.19 | 3.56 | -0.04 | -0.06 | 0.12 | 1.572 | 1.085 | 126.46 | 19.3 |
| 11.6 | 0.99 | 1.37 | 0.94 | 0.01 | 0.03 | -0.10 | 3.30 | 3.01 | 3.43 | -0.01 | -0.05 | 0.08 | 1.504 | 1.078 | 126.78 | 19.1 |
| 11.7 | 0.97 | 1.57 | 0.76 | -0.01 | 0.03 | -0.10 | 3.06 | 3.09 | 3.10 | -0.02 | 0.00 | 0.01 | 1.479 | 1.043 | 123.69 | 18.4 |
| 11.8 | 0.99 | 1.47 | 0.84 | 0.02 | -0.01 | -0.08 | 3.02 | 3.37 | 2.89 | -0.03 | 0.00 | 0.00 | 1.481 | 1.045 | 124.94 | 18.4 |
| 11.9 | 0.86 | 1.27 | 0.91 | 0.04 | -0.02 | -0.09 | 2.94 | 3.42 | 2.80 | 0.01 | -0.04 | -0.04 | 1.454 | 1.050 | 126.60 | 18.4 |
| 12.0 | 0.83 | 1.09 | 0.88 | 0.00 | 0.03 | -0.03 | 2.79 | 3.46 | 2.82 | 0.05 | -0.07 | -0.05 | 1.432 | 1.056 | 128.48 | 18.5 |
| 12.1 | 0.82 | 0.91 | 0.78 | -0.06 | 0.08 | -0.03 | 2.63 | 3.40 | 2.64 | 0.00 | -0.01 | -0.02 | 1.386 | 1.042 | 127.76 | 18.2 |
| 12.2 | 0.90 | 0.77 | 0.89 | -0.02 | 0.02 | -0.04 | 2.45 | 3.42 | 2.48 | -0.04 | 0.04 | -0.03 | 1.373 | 1.014 | 125.44 | 17.4 |
| 12.3 | 1.12 | 0.42 | 1.01 | -0.01 | -0.01 | -0.03 | 2.41 | 3.31 | 2.42 | -0.02 | 0.00 | -0.03 | 1.359 | 0.998 | 124.46 | 17.1 |
| 12.4 | 1.16 | 0.33 | 1.11 | 0.00 | 0.03 | -0.02 | 2.56 | 2.92 | 2.45 | -0.04 | -0.01 | -0.04 | 1.352 | 0.979 | 123.05 | 16.9 |
| 12.5 | 1.08 | 0.46 | 1.13 | 0.04 | 0.01 | -0.01 | 2.55 | 2.73 | 2.49 | -0.03 | 0.02 | -0.03 | 1.347 | 0.962 | 121.85 | 16.4 |
| 12.6 | 1.11 | 0.53 | 1.14 | 0.03 | 0.00 | -0.03 | 2.51 | 2.68 | 2.50 | 0.00 | 0.00 | -0.03 | 1.352 | 0.948 | 121.10 | 16.1 |
| 12.7 | 1.11 | 0.53 | 1.13 | 0.01 | 0.01 | 0.00 | 2.50 | 2.61 | 2.53 | 0.01 | 0.03 | -0.04 | 1.348 | 0.944 | 121.52 | 16.0 |
| 12.8 | 1.19 | 0.60 | 1.10 | 0.01 | -0.06 | -0.01 | 2.46 | 2.54 | 2.48 | -0.01 | 0.01 | -0.01 | 1.348 | 0.925 | 120.00 | 15.5 |
| 12.9 | 1.24 | 0.62 | 1.21 | 0.03 | -0.03 | -0.02 | 2.57 | 2.53 | 2.44 | 0.01 | -0.06 | -0.03 | 1.368 | 0.919 | 120.22 | 15.4 |
| 13.0 | 1.16 | 0.63 | 1.27 | 0.00 | 0.03 | 0.00 | 2.63 | 2.49 | 2.58 | 0.03 | -0.05 | -0.05 | 1.375 | 0.934 | 123.08 | 15.7 |
| 13.5 | 1.04 | 0.61 | 1.08 | 0.04 | -0.01 | -0.01 | 2.74 | 2.49 | 2.62 | 0.00 | 0.03 | -0.09 | 1.356 | 0.965 | 131.99 | 16.4 |
| 14.0 | 0.93 | 0.73 | 0.95 | 0.01 | 0.00 | 0.04 | 2.92 | 2.42 | 2.91 | 0.00 | 0.03 | -0.02 | 1.370 | 1.004 | 142.46 | 17.3 |
| 14.5 | 0.48 | 0.55 | 0.43 | -0.03 | -0.04 | 0.00 | 2.77 | 2.36 | 2.74 | 0.04 | 0.00 | 0.00 | 1.255 | 1.044 | 153.42 | 18.7 |
| 15.0 | 0.08 | 0.67 | 0.13 | -0.01 | -0.04 | -0.05 | 2.54 | 2.44 | 2.56 | 0.02 | -0.06 | 0.01 | 1.189 | 1.057 | 160.69 | 19.7 |
| 15.5 | -0.08 | 0.15 | -0.07 | 0.00 | -0.07 | 0.01 | 2.29 | 2.66 | 2.36 | 0.00 | 0.01 | -0.03 | 1.104 | 1.104 | 173.51 | 21.9 |
| 16.0 | -0.09 | -0.33 | -0.14 | 0.01 | 0.02 | 0.00 | 2.12 | 2.39 | 2.12 | 0.01 | -0.03 | -0.02 | 1.008 | 1.097 | 177.90 | 23.0 |
| 16.5 | -0.28 | -0.60 | -0.21 | 0.04 | 0.00 | 0.01 | 1.71 | 1.78 | 1.71 | -0.03 | 0.01 | 0.01 | 0.839 | 1.033 | 172.82 | 24.6 |
| 17.0 | -0.29 | -0.46 | -0.23 | 0.03 | -0.03 | 0.02 | 1.53 | 1.30 | 1.52 | 0.02 | 0.00 | 0.03 | 0.761 | 0.952 | 164.06 | 24.3 |
| 17.5 | 0.04 | -0.01 | -0.06 | 0.01 | 0.01 | 0.03 | 1.29 | 1.02 | 1.29 | 0.03 | -0.02 | 0.02 | 0.772 | 0.778 | 137.97 | 17.6 |
| 18.0 | 0.07 | 0.19 | 0.13 | -0.06 | -0.01 | -0.01 | 1.34 | 1.17 | 1.26 | -0.01 | 0.04 | 0.01 | 0.835 | 0.753 | 137.44 | 15.1 |
| 18.5 | 0.04 | 0.14 | 0.08 | 0.01 | -0.02 | -0.03 | 1.34 | 1.30 | 1.42 | -0.04 | -0.04 | -0.04 | 0.849 | 0.796 | 149.25 | 16.2 |
| 19.0 | 0.04 | 0.16 | 0.03 | -0.01 | 0.02 | 0.01 | 1.31 | 1.24 | 1.29 | 0.00 | 0.02 | -0.01 | 0.824 | 0.776 | 149.38 | 16.1 |
| 19.5 | -0.06 | -0.03 | -0.06 | 0.02 | -0.03 | -0.01 | 1.12 | 1.36 | 1.12 | 0.00 | 0.03 | -0.01 | 0.758 | 0.792 | 156.47 | 18.5 |
| 20.0 | 0.02 | -0.10 | 0.02 | -0.02 | -0.02 | 0.04 | 1.05 | 1.05 | 1.13 | 0.00 | -0.02 | 0.01 | 0.727 | 0.741 | 150.22 | 17.7 |
| 20.5 | -0.07 | -0.05 | -0.08 | 0.02 | -0.02 | 0.00 | 0.98 | 0.94 | 0.97 | -0.02 | 0.03 | 0.02 | 0.671 | 0.718 | 149.13 | 18.8 |
| 21.0 | -0.08 | -0.07 | -0.07 | 0.04 | -0.01 | -0.04 | 0.86 | 0.89 | 0.84 | -0.01 | 0.01 | 0.05 | 0.630 | 0.686 | 146.08 | 19.4 |
| 21.5 | 0.07 | 0.02 | 0.07 | 0.00 | -0.01 | -0.02 | 0.80 | 0.85 | 0.82 | 0.01 | -0.01 | 0.00 | 0.663 | 0.620 | 135.14 | 15.8 |

Daylight that has passed 10 µm of the crystal has the CIELAB coordinates L* 100, a* -1, b* 1, which is colourless. With no shift it has L* 72, a* -50, b* 64, which is yellow-green. Daylight and the eye are the CIE's standards, D65 and the observer of 1931. Excitons, which are left out, absorb below the gap, and so could colour it.

These are the most prominent peaks of the mean ε₂ between bands below 13 eV, after smoothing by 0.1 eV. The shares are those of the transitions within 0.25 eV of each, by the shells on which they start and end.

| Energy (eV) | ε₂ | Largest shares |
| --- | --- | --- |
| 4.52 | 0.35 | V d → V d 71% and V d → Tl p 11% |
| 7.40 | 4.49 | Cl p → V d 49% and Cl p → Tl p 20% |
| 8.08 | 4.92 | Cl p → V d 58% and Cl p → Tl p 15% |
| 11.46 | 3.34 | Cl p → K d 18%, Cl p → Rb d 14% and Cl p → V d 11% |

#### Energy loss and films

A fast electron loses energy in proportion to −Im(1/ε), which peaks at a plasmon, where ε₁ passes through zero. A peak at which ε₁ stays far from zero comes from transitions between bands, and the main plasmon can lie above the range shown. Local fields, which are left out, move such peaks, and transitions above 30 eV count here only by their static part. The curve is highest near the end of its range, and isn't reliable there, since local fields can damp such a rise strongly and the calculated bands are running out.

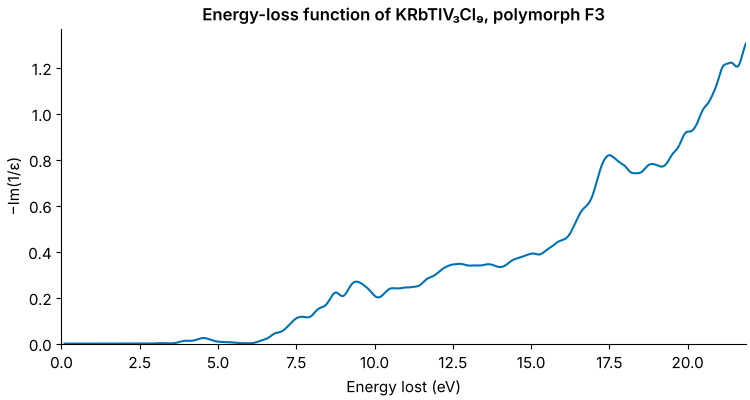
Ordering F3-1213 (P1). The loss function of the mean permittivity, as fast electrons would see it at small angles, moved up by 1.05 eV to HSE06's gap, smoothed by 0.1 eV.

A free-standing film of thickness d passes the share |(1 − r²) e^(iδ) / (1 − r² e^(2iδ))|² of the light, with r = (√ε − 1)/(√ε + 1) and δ = 2π √ε d/λ. The table gives it in %, for the mean permittivity.

| Wavelength (nm) | 50 nm | 200 nm | 1000 nm |
| --- | --- | --- | --- |
| 193 | 45.2 | 17.0 | 0.0 |
| 248 | 78.1 | 63.1 | 18.4 |
| 355 | 68.0 | 90.7 | 73.8 |
| 405 | 68.8 | 87.5 | 66.8 |
| 486 | 73.3 | 70.4 | 71.6 |
| 589 | 78.3 | 84.1 | 88.3 |
| 656 | 81.0 | 95.7 | 71.7 |
| 1064 | 90.9 | 78.1 | 74.7 |
| 1550 | 95.4 | 72.5 | 78.7 |
| 2500 | 98.1 | 81.0 | 73.2 |

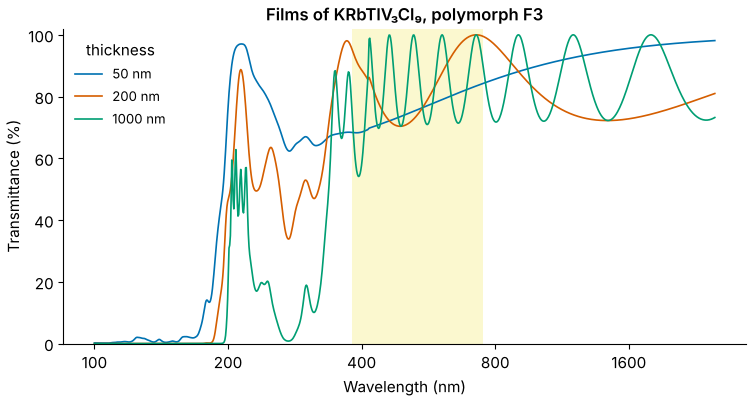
Ordering F3-1213 (P1). The transmittance of free-standing films of fine grains, with their interference fringes, moved up by 1.05 eV to HSE06's gap. Yellow marks the visible range.

#### Refractive index

Under the gap the principal indices are the roots of the tensor's eigenvalues, and the birefringence is the greatest less the least. The lattice's part, which lowers the index in the infrared, is left out.

| Wavelength (nm) | Least | Middle | Greatest | Mean | Birefringence |
| --- | --- | --- | --- | --- | --- |
| 486 | 1.831 | 1.832 | 1.862 | 1.842 | 0.031 |
| 589 | 1.813 | 1.814 | 1.844 | 1.824 | 0.031 |
| 656 | 1.807 | 1.807 | 1.837 | 1.817 | 0.031 |
| 1064 | 1.791 | 1.791 | 1.821 | 1.801 | 0.030 |
| 1550 | 1.786 | 1.786 | 1.816 | 1.796 | 0.030 |
| 2500 | 1.783 | 1.783 | 1.813 | 1.793 | 0.030 |
| 5000 | 1.782 | 1.782 | 1.812 | 1.792 | 0.030 |

The Abbe number is (n₅₈₉ − 1)/(n₄₈₆ − n₆₅₆) = 0.8238/0.02446 = 34. Infrared phonons and excitons, which are missing, would both lower it.

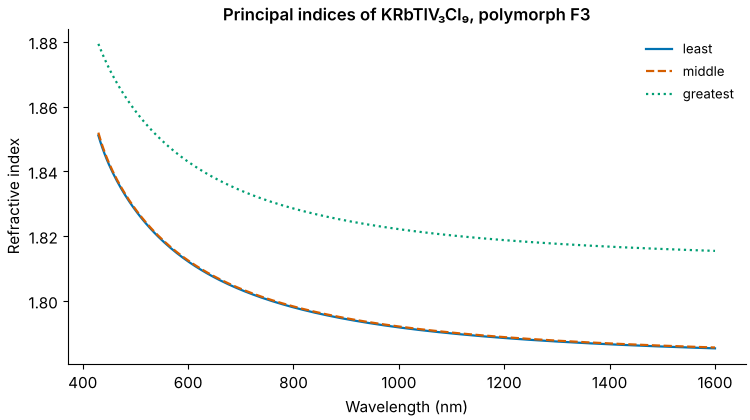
Ordering F3-1213 (P1). The three principal refractive indices where the crystal doesn't absorb by direct transitions, moved up by 1.05 eV to HSE06's gap. The lattice's part is left out.

Up to 2.24 eV the mean permittivity fits Sellmeier's form n² = 2.0500 + 1.1594 λ²/(λ² − 0.03186), with λ in µm, and misses by 3.5e-05 as a root mean square. From it come the group index, n − λ dn/dλ, and the dispersion of the group velocity, λ³/(2πc²) d²n/dλ². The lattice's part, which turns the dispersion negative in the infrared, is left out.

| Wavelength (nm) | Index | Group index | Dispersion (fs²/mm) |
| --- | --- | --- | --- |
| 589 | 1.824 | 1.895 | 248 |
| 656 | 1.817 | 1.872 | 211 |
| 1064 | 1.801 | 1.820 | 112 |
| 1550 | 1.796 | 1.805 | 74 |
| 2500 | 1.793 | 1.796 | 45 |

#### As a solar absorber

A film of thickness d with a mirror behind it absorbs the share 1 − exp(−2αd) of each energy in the standard spectrum AM1.5G (ASTM G173, 1000 W/m²), which gives its short-circuit current J. Its dark current is taken as the emission of a perfect absorber with its gap of 2.9578 eV, without spin–orbit coupling, at 300 K: J₀ = 2πq (kT)³ (x² + 2x + 2) exp(−x)/(h³c²) = 7.46e-44 mA/cm², with q the electron's charge and x the gap over kT. So a weak edge lowers the current, and isn't allowed to raise the open-circuit voltage, V = kT ln(J/J₀ + 1)/q. The efficiency is the greatest power on the diode's curve, J × V × the fill factor, over the sunlight's. All the sunlight above the gap would give 2.1 mA/cm² and 5.1%, which is Shockley and Queisser's limit. Defects, reflection and transport are left out.

| Thickness (nm) | J (mA/cm²) | Share of the light above the gap (%) | V (V) | Fill factor | Efficiency (%) |
| --- | --- | --- | --- | --- | --- |
| 50 | 0.05 | 2 | 2.490 | 0.943 | 0.1 |
| 100 | 0.10 | 5 | 2.507 | 0.943 | 0.2 |
| 200 | 0.18 | 9 | 2.523 | 0.943 | 0.4 |
| 500 | 0.39 | 18 | 2.543 | 0.944 | 0.9 |
| 1000 | 0.64 | 30 | 2.555 | 0.944 | 1.5 |
| 2000 | 0.97 | 46 | 2.566 | 0.944 | 2.4 |
| 5000 | 1.46 | 69 | 2.577 | 0.944 | 3.5 |

#### Error bars

Each value was found again from the coarser mesh's spectrum, and with the gap raised by its own error bar. Its error bar is the root of the sum of the two changes' squares. That covers the sampling of the Brillouin zone alone, and not along a₂, where both meshes have the same count. The last column has each value with r²SCAN+rVV10+U's own gap, and so shows how much it hangs on the functional. Neither covers excitons, local fields or the lattice's motion.

|  | Finer mesh | Coarser mesh | Gap raised by its error bar | ± | Shifted by 0.78 eV | With no shift |
| --- | --- | --- | --- | --- | --- | --- |
| Mean electronic permittivity after the shift | 3.209 | 3.209 | 3.208 | 0.002 | 3.269 | 3.466 |
| Least principal permittivity | 3.173 | 3.171 | 3.171 | 0.003 | 3.231 | 3.425 |
| Greatest principal permittivity | 3.281 | 3.279 | 3.279 | 0.002 | 3.342 | 3.547 |
| Mean index at 589 nm | 1.8238 | 1.8238 | 1.8232 | 0.0006 | 1.8441 | – |
| Birefringence at 589 nm without local fields | 0.0308 | 0.0307 | 0.0308 | 0.0001 | 0.0312 | – |
| Abbe number | 33.7 | 33.5 | 33.8 | 0.2 | 29.1 | – |
| Energy at which absorption first reaches 1 per µm (eV) | 3.769 | 3.771 | 3.777 | 0.008 | 3.512 | 2.773 |
| Absorption 0.5 eV above the least direct gap (1/µm) | 0.05 | 0.04 | 0.05 | 0.01 | 0.05 | 0.03 |
| Absorption 1 eV above the least direct gap (1/µm) | 2.05 | 1.86 | 2.05 | 0.19 | 1.91 | 1.49 |
| Ideal solar efficiency of a 500 nm film (%) | 0.92 | 0.99 | 0.90 | 0.07 | 1.86 | 6.25 |
| Ideal solar efficiency of a 2 µm film (%) | 2.35 | 2.44 | 2.31 | 0.10 | 4.29 | 12.05 |
| Solar limit of a perfect absorber with the same gap (%) | 5.13 | 5.13 | 5.03 | 0.10 | 8.98 | 24.78 |
| Reflectance at 589 nm (%) | 8.51 | 8.51 | 8.50 | 0.01 | 8.81 | 9.83 |

The error bar of HSE06's gaps is the 0.0081 eV between its two meshes, and covers the mesh alone.

### Ordering F3-448 (P1)

#### Set-up

The cell has 60 atoms, and these vectors in Å, which fix the axes x, y and z and all fractional coordinates: a₁ = (11.8205, 0.0000, 0.0000); a₂ = (-0.0379, 12.3774, 0.0000); a₃ = (-5.8913, -5.8697, 10.2325). The ground state is that of r²SCAN+rVV10 in VASP, at 600 eV on a 2×2×2 mesh, with 540 valence electrons. A Hubbard U − J of 1 eV on the d shell of V is added, as calculated in VASP for this composition, chosen within the range tried to match HSE06's moment, and the structure is kept as it was relaxed, without a U and with the relaxation's own spins. The spins are parallel, as in the relaxation, which need not be the lowest order.

```
       N       E                     dE             d eps       ncg     rms          rms(c)
DAV:   1     0.108719672822E+05    0.10872E+05   -0.23565E+05 11880   0.177E+03
DAV:   2     0.208197564823E+04   -0.87900E+04   -0.83619E+04 17565   0.103E+03
DAV:   3    -0.462582290054E+03   -0.25446E+04   -0.24239E+04 21990   0.631E+02
DAV:   4    -0.910511184342E+03   -0.44793E+03   -0.43510E+03 22080   0.251E+02
DAV:   5    -0.979154951112E+03   -0.68644E+02   -0.66247E+02 22080   0.130E+02
DAV:   6    -0.995597388311E+03   -0.16442E+02   -0.15659E+02 22080   0.557E+01    0.720E+02
DAV:   7    -0.788447665831E+03    0.20715E+03   -0.26242E+02 19260   0.746E+01    0.257E+01
DAV:   8    -0.797932735640E+03   -0.94851E+01   -0.92320E+01 21480   0.335E+01    0.232E+01
DAV:   9    -0.803972335552E+03   -0.60396E+01   -0.36369E+01 22080   0.174E+01    0.107E+02
DAV:  10    -0.806741879138E+03   -0.27695E+01   -0.14021E+01 21495   0.140E+01    0.828E+01
DAV:  11    -0.807499703359E+03   -0.75782E+00   -0.71958E+00 21225   0.889E+00    0.555E+01
DAV:  12    -0.807994282634E+03   -0.49458E+00   -0.30765E+00 21135   0.618E+00    0.318E+01
DAV:  13    -0.808090868883E+03   -0.96586E-01   -0.87879E-01 22005   0.339E+00    0.237E+01
DAV:  14    -0.808090919134E+03   -0.50251E-04   -0.27588E-01 22065   0.172E+00    0.157E+01
DAV:  15    -0.808085973943E+03    0.49452E-02   -0.13376E-01 21390   0.119E+00    0.760E+00
DAV:  16    -0.808090479320E+03   -0.45054E-02   -0.58778E-02 21405   0.863E-01    0.775E-01
DAV:  17    -0.808092232393E+03   -0.17531E-02   -0.18353E-02 21840   0.429E-01    0.991E-01
DAV:  18    -0.808092777490E+03   -0.54510E-03   -0.62807E-03 22005   0.260E-01    0.980E-01
DAV:  19    -0.808092862323E+03   -0.84832E-04   -0.37520E-03 21330   0.239E-01    0.243E-01
DAV:  20    -0.808092892219E+03   -0.29897E-04   -0.25345E-03 21480   0.177E-01    0.639E-01
DAV:  21    -0.808092945038E+03   -0.52818E-04   -0.10169E-03 20205   0.116E-01    0.662E-01
DAV:  22    -0.808092960945E+03   -0.15907E-04   -0.27174E-04 13860   0.819E-02    0.489E-01
DAV:  23    -0.808092947208E+03    0.13737E-04   -0.26550E-04 16335   0.687E-02    0.136E-01
DAV:  24    -0.808092955249E+03   -0.80408E-05   -0.71847E-05 11565   0.524E-02
   1 F= -.80809296E+03 E0= -.80809296E+03  d E =-.819954E-86  mag=    35.9999
```

Its density was then held while many empty bands were found on other meshes. ε₂ is the sum of the squared dipoles of all the vertical transitions at each energy, broadened by Gaussians of 0.1 eV, since tetrahedra need too much memory in so large a cell. This treats electrons and holes as independent, so it has no excitons, no local fields and no transitions that need a phonon. These are the optical run's main settings.

```
ENCUT = 600
NBANDS = 697
ISMEAR = 0
SIGMA = 0.1
ISPIN = 2
LDAU = True
LDAUL = -1 -1 2 -1 -1
LDAUU = 0 0 1 0 0
METAGGA = R2SCAN
LUSE_VDW = True
BPARAM = 11.95
CPARAM = 0.0093
ICHARG = 11
LOPTICS = True
OMEGAMAX = 120
NEDOS = 12001
CSHIFT = 1e-06
```

#### Convergence

On the 1×1×1 mesh VASP's real part begins with the static tensor:

```
  frequency dependent      REAL DIELECTRIC FUNCTION (independent particle, no local field effects) density-density
     E(ev)        X           Y           Z
    0.000000    3.425286    3.546179    3.412095
```

On the 2×1×2 mesh VASP's real part begins with the static tensor:

```
  frequency dependent      REAL DIELECTRIC FUNCTION (independent particle, no local field effects) density-density
     E(ev)        X           Y           Z
    0.000000    3.425016    3.550023    3.419353
```

| Mesh | Distinct points | Bands | Complete to (eV) | Least direct gap (eV) | ε₁(0) along x | Along y | Along z | Mean |
| --- | --- | --- | --- | --- | --- | --- | --- | --- |
| 1×1×1 | 1 | 720 | 21.04 | 2.032 | 3.425 | 3.546 | 3.412 | 3.461 |
| 2×1×2 | 4 | 720 | 20.75 | 1.954 | 3.425 | 3.550 | 3.419 | 3.465 |

A run is complete up to its top band's lowest level, measured from the valence top. VASP rounds the number of bands up to suit its processors, so two meshes can have unlike numbers. The finer mesh is the one used from here on. As a check, the static limit was also summed directly from the dipoles at the mesh's points, as ε = 1 + (8π e²/V) Σ w r²/ΔE, where r² is the squared dipole as a mean over x, y and z, with e² = 14.400 eV Å, V = 1497.09 Å³ and w each point's weight with its spins. That gives 3.465, against 3.465 from VASP. Up to 18 eV, where both runs are complete, this sum is 3.260 on the coarser mesh and 3.262 on the finer. The table shows how this sum and the oscillator strengths build up with the transitions' energy.

| Up to (eV) | ε₁(0) so far | Electrons' worth of strength |
| --- | --- | --- |
| 2 | 1.000 | 0.00 |
| 3 | 1.015 | 0.13 |
| 4 | 1.058 | 0.69 |
| 5 | 1.068 | 0.90 |
| 6 | 1.184 | 5.05 |
| 7 | 1.603 | 24.35 |
| 8 | 1.961 | 45.99 |
| 9 | 2.180 | 62.99 |
| 10 | 2.390 | 83.50 |
| 12 | 2.730 | 127.56 |
| 14 | 2.988 | 174.83 |
| 16 | 3.166 | 217.75 |
| 18 | 3.262 | 247.85 |
| 20 | 3.336 | 276.78 |
| 22 | 3.383 | 299.22 |
| 24 | 3.412 | 315.47 |
| 26 | 3.427 | 325.56 |
| 28 | 3.434 | 330.71 |
| 30 | 3.438 | 335.13 |
| all | 3.465 | 380.42 |

A complete set of bands would give about the cell's 540 electrons, so 160 are missing, all in transitions above 20.75 eV. One electron's strength at the energy ΔE adds (4π e² ħ²/mV)/ΔE² = 0.92 eV²/ΔE² to the static permittivity. So the permittivity here is too low, by at most 160 × 0.92/20.75² = 0.34, and by less as far as those transitions lie higher.

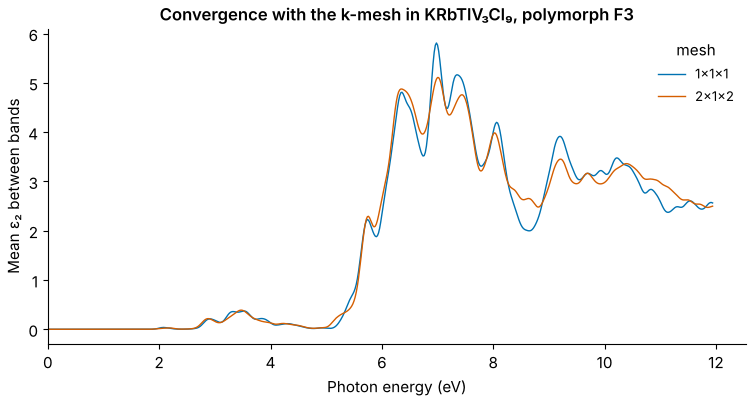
Ordering F3-448 (P1). The mean ε₂ of transitions between bands on each k-mesh, as calculated, with no shift and no further smoothing.

#### The gap

The band edges were sought on the finer mesh and in a further run at the held density, at Γ and at the points where the band edges lay without a U. These are VASP's levels in eV round the gap, where the edges and the least direct gap lie.

```
 spin component 1
 k-point     2 :       0.0000    0.0000    0.0000
  band No.  band energies     occupation
    287       3.9522      1.00000
    288       3.9621      1.00000
    289       5.9943      0.00000
    290       6.0410      0.00000
 spin component 2
 k-point     4 :       0.5000    0.0000    0.5000
  band No.  band energies     occupation
    251       0.6027      1.00000
    252       0.7177      1.00000
    253       5.8387      0.00000
    254       5.9879      0.00000
 spin component 1
 k-point     1 :       0.0000    0.0000    0.5000
  band No.  band energies     occupation
    287       3.9496      1.00000
    288       3.9597      1.00000
    289       5.9137      0.00000
    290       6.0112      0.00000
```

So r²SCAN+rVV10+U has the valence top at Γ, spin 1 and the conduction bottom at (0.5, 0, 0.5), spin 2, and its gap is 5.8387 − 3.9621 = 1.877 eV. The least direct gap is 1.954 eV, at (0, 0, 0.5), spin 1.

A semilocal functional tends to make gaps too narrow, so the levels were calculated again in the hybrid HSE06, with no U. A gap needs fewer k-points than a spectrum does. It was run at 500 eV on a 1×1×1 mesh, with the points where the band edges lay without a U added at no weight where the mesh lacks them. r²SCAN+U was run first with the same settings and no rVV10, to give the starting orbitals and a gap to compare with.

```
 spin component 1
 k-point     1 :       0.0000    0.0000    0.0000
  band No.  band energies     occupation
    287       3.9600      1.00000
    288       3.9712      1.00000
    289       6.0377      0.00000
    290       6.0862      0.00000
 k-point     2 :      -0.3333    0.0000    0.3333
  band No.  band energies     occupation
    287       3.9578      1.00000
    288       3.9701      1.00000
    289       5.9905      0.00000
    290       6.0713      0.00000
 spin component 2
 k-point     1 :       0.0000    0.0000    0.0000
  band No.  band energies     occupation
    251       0.6891      1.00000
    252       0.7547      1.00000
    253       5.9602      0.00000
    254       6.0210      0.00000
 k-point     2 :      -0.3333    0.0000    0.3333
  band No.  band energies     occupation
    251       0.6735      1.00000
    252       0.7096      1.00000
    253       5.9034      0.00000
    254       6.0295      0.00000
```

Its gap is 5.9034 − 3.9712 = 1.932 eV, and its least direct gap among these few points 2.020 eV. The hybrid then took these settings and cycles.

```
ENCUT = 500
NBANDS = 330
ISPIN = 2
GGA = PE
LHFCALC = True
HFSCREEN = 0.20787
PRECFOCK = Fast
```

```
       N       E                     dE             d eps       ncg     rms          rms(c)
DAV:   1    -0.392326605089E+03   -0.39233E+03   -0.80313E+00  3540   0.138E+01    0.709E+00
DAV:   2    -0.392425146019E+03   -0.98541E-01   -0.71892E-01  5205   0.443E+00    0.101E+01
DAV:   3    -0.392426160956E+03   -0.10149E-02   -0.82184E-02  5130   0.150E+00    0.813E+00
DAV:   4    -0.392424528350E+03    0.16326E-02   -0.17788E-02  3000   0.627E-01    0.651E+00
DAV:   5    -0.392423352345E+03    0.11760E-02   -0.91412E-03  2820   0.412E-01    0.505E+00
DAV:   6    -0.392422644337E+03    0.70801E-03   -0.51959E-03  2400   0.387E-01    0.393E+00
DAV:   7    -0.392422296967E+03    0.34737E-03   -0.32195E-03  2400   0.329E-01
   1 F= -.39242230E+03 E0= -.39242230E+03  d E =-.194508E-80  mag=    36.0000
```

These are its levels at every point that was run.

```
 spin component 1
 k-point     1 :       0.0000    0.0000    0.0000
  band No.  band energies     occupation
    287       3.2052      1.00000
    288       3.2159      1.00000
    289       6.3542      0.00000
    290       6.3880      0.00000
 k-point     2 :      -0.3333    0.0000    0.3333
  band No.  band energies     occupation
    287       3.2032      1.00000
    288       3.2150      1.00000
    289       6.3098      0.00000
    290       6.3592      0.00000
 spin component 2
 k-point     1 :       0.0000    0.0000    0.0000
  band No.  band energies     occupation
    251       0.1837      1.00000
    252       0.2921      1.00000
    253       6.2266      0.00000
    254       6.2935      0.00000
 k-point     2 :      -0.3333    0.0000    0.3333
  band No.  band energies     occupation
    251       0.1679      1.00000
    252       0.2804      1.00000
    253       6.1574      0.00000
    254       6.2940      0.00000
```

The valence top lies at Γ in spin 1 and the conduction bottom at (-0.333, 0, 0.333) in spin 2, so the gap is 6.1574 − 3.2159 = 2.942 eV. Among these points the least direct gap is 3.095 eV, at (-0.333, 0, 0.333). At the same settings the hybrid thus changes the gap by +1.009 eV. Those settings, with no rVV10, a lower cutoff and fewer points, take the gap from r²SCAN+rVV10+U's 1.877 to 1.932 eV, which no error bar here covers. Against the gap of the spectrum's own bands, HSE06's lies 2.9415 − 1.8766 = 1.0649 eV higher. Moving all their empty levels up by that puts their least direct gap at 1.954 + 1.065 = 3.02 eV.

These are the gaps within each spin, from the levels of those two runs.

| Spin | r²SCAN+U (eV) | HSE06 (eV) | Change |
| --- | --- | --- | --- |
| 1 | 2.019 | 3.094 | +1.075 |
| 2 | 5.148 | 5.866 | +0.718 |

So one shift doesn't suit every transition. The table of error bars also has the values with all of them moved by 0.718 eV, which shows what that could do to the permittivity and index, and doesn't apply to the edge.

For an error bar both were run again on a 1×1×2 mesh. First r²SCAN+U, then HSE06:

```
 spin component 1
 k-point     1 :       0.0000    0.0000    0.0000
  band No.  band energies     occupation
    287       3.9591      1.00000
    288       3.9700      1.00000
    289       6.0375      0.00000
    290       6.0861      0.00000
 spin component 2
 k-point     3 :      -0.3333    0.0000    0.3333
  band No.  band energies     occupation
    251       0.6738      1.00000
    252       0.7102      1.00000
    253       5.9033      0.00000
    254       6.0293      0.00000
```

```
 spin component 1
 k-point     1 :       0.0000    0.0000    0.0000
  band No.  band energies     occupation
    287       3.2046      1.00000
    288       3.2149      1.00000
    289       6.3539      0.00000
    290       6.3877      0.00000
 spin component 2
 k-point     3 :      -0.3333    0.0000    0.3333
  band No.  band energies     occupation
    251       0.1689      1.00000
    252       0.2808      1.00000
    253       6.1575      0.00000
    254       6.2940      0.00000
```

Here the gaps are 5.9033 − 3.9700 = 1.933 eV and 6.1575 − 3.2149 = 2.943 eV, so the hybrid's change is +1.009 eV. HSE06's gaps on the two meshes differ by |2.9415 − 2.9426| = 0.0011 eV.

Heavy atoms' orbitals make up part of the band edges, but the run with spin–orbit coupling gave no result, because the electrons didn't settle.

#### Which transitions are allowed

A transition's oscillator strength along an axis is f = ΔE |r|² / (ħ²/2m), with r the dipole between its two states, read from VASP's file WAVEDER. It is added up over degenerate levels, for one spin. ħ²/2m is 3.810 eV Å². Here and below, physical constants are CODATA's. V1 is the highest filled band and C1 the lowest empty one. Here a transition counts as allowed if f reaches 0.05 along some axis, as forbidden if it stays under 0.001, and as weak in between. These are the lowest at the points of the further run, among those from at most the 11 highest filled bands to at most the 7 lowest empty ones, with r²SCAN+rVV10+U's own energies.

At (0, 0, 0.5):

| ΔE (eV) | Spin | From | To | r² along x, y, z (Å²) | f along x | f along y | f along z | Kind |
| --- | --- | --- | --- | --- | --- | --- | --- | --- |
| 1.954 | 1 | V1 (V d 97%) | C1 (V d 75% and Tl p 20%) | 0.0010, 0.0001, 0.0002 | 0.0005 | 0.0001 | 0.0001 | forbidden |
| 1.964 | 1 | V2 (V d 97%) | C1 (V d 75% and Tl p 20%) | 0.0024, 0.0012, 0.0012 | 0.0012 | 0.0006 | 0.0006 | weak |
| 1.993 | 1 | V3 (V d 97%) | C1 (V d 75% and Tl p 20%) | 0.0009, 0.0002, 0.0000 | 0.0005 | 0.0001 | 0.0000 | forbidden |
| 2.051 | 1 | V1 (V d 97%) | C2 (V d 64% and Tl p 26%) | 0.0004, 0.0000, 0.0001 | 0.0002 | 0.0000 | 0.0001 | forbidden |
| 2.062 | 1 | V2 (V d 97%) | C2 (V d 64% and Tl p 26%) | 0.0002, 0.0001, 0.0001 | 0.0001 | 0.0000 | 0.0000 | forbidden |
| 2.091 | 1 | V3 (V d 97%) | C2 (V d 64% and Tl p 26%) | 0.0000, 0.0001, 0.0003 | 0.0000 | 0.0000 | 0.0002 | forbidden |
| 2.172 | 1 | V1 (V d 97%) | C3 (V d 70% and Tl p 22%) | 0.0075, 0.0025, 0.0013 | 0.0043 | 0.0014 | 0.0007 | weak |
| 2.182 | 1 | V2 (V d 97%) | C3 (V d 70% and Tl p 22%) | 0.0004, 0.0000, 0.0024 | 0.0002 | 0.0000 | 0.0014 | weak |
| 2.206 | 1 | V1 (V d 97%) | C4 (V d 72% and Tl p 20%) | 0.0064, 0.0011, 0.0042 | 0.0037 | 0.0006 | 0.0024 | weak |
| 2.211 | 1 | V3 (V d 97%) | C3 (V d 70% and Tl p 22%) | 0.0000, 0.0002, 0.0090 | 0.0000 | 0.0001 | 0.0052 | weak |
| 2.216 | 1 | V2 (V d 97%) | C4 (V d 72% and Tl p 20%) | 0.0034, 0.0013, 0.0046 | 0.0020 | 0.0007 | 0.0027 | weak |
| 2.245 | 1 | V3 (V d 97%) | C4 (V d 72% and Tl p 20%) | 0.0041, 0.0005, 0.0035 | 0.0024 | 0.0003 | 0.0021 | weak |

At Γ:

| ΔE (eV) | Spin | From | To | r² along x, y, z (Å²) | f along x | f along y | f along z | Kind |
| --- | --- | --- | --- | --- | --- | --- | --- | --- |
| 2.032 | 1 | V1 (V d 97%) | C1 (V d 69% and Tl p 24%) | 0.0160, 0.0013, 0.0064 | 0.0085 | 0.0007 | 0.0034 | weak |
| 2.042 | 1 | V2 (V d 97%) | C1 (V d 69% and Tl p 24%) | 0.0004, 0.0005, 0.0017 | 0.0002 | 0.0003 | 0.0009 | forbidden |
| 2.079 | 1 | V1 (V d 97%) | C2 (V d 66% and Tl p 24%) | 0.0010, 0.0006, 0.0006 | 0.0005 | 0.0003 | 0.0003 | forbidden |
| 2.080 | 1 | V3 (V d 98%) | C1 (V d 69% and Tl p 24%) | 0.0001, 0.0001, 0.0004 | 0.0000 | 0.0001 | 0.0002 | forbidden |
| 2.089 | 1 | V2 (V d 97%) | C2 (V d 66% and Tl p 24%) | 0.0039, 0.0002, 0.0021 | 0.0022 | 0.0001 | 0.0012 | weak |
| 2.100 | 1 | V1 (V d 97%) | C3 (V d 70% and Tl p 22%) | 0.0004, 0.0010, 0.0000 | 0.0002 | 0.0006 | 0.0000 | forbidden |
| 2.110 | 1 | V2 (V d 97%) | C3 (V d 70% and Tl p 22%) | 0.0059, 0.0006, 0.0042 | 0.0032 | 0.0003 | 0.0023 | weak |
| 2.126 | 1 | V3 (V d 98%) | C2 (V d 66% and Tl p 24%) | 0.0015, 0.0003, 0.0019 | 0.0008 | 0.0002 | 0.0010 | weak |
| 2.147 | 1 | V3 (V d 98%) | C3 (V d 70% and Tl p 22%) | 0.0032, 0.0001, 0.0025 | 0.0018 | 0.0001 | 0.0014 | weak |
| 2.212 | 1 | V1 (V d 97%) | C4 (V d 73% and Tl p 18%) | 0.0000, 0.0012, 0.0061 | 0.0000 | 0.0007 | 0.0036 | weak |
| 2.222 | 1 | V2 (V d 97%) | C4 (V d 73% and Tl p 18%) | 0.0004, 0.0002, 0.0012 | 0.0002 | 0.0001 | 0.0007 | forbidden |
| 2.260 | 1 | V3 (V d 98%) | C4 (V d 73% and Tl p 18%) | 0.0000, 0.0000, 0.0017 | 0.0000 | 0.0000 | 0.0010 | forbidden |

At (-0.333, 0, 0.333):

| ΔE (eV) | Spin | From | To | r² along x, y, z (Å²) | f along x | f along y | f along z | Kind |
| --- | --- | --- | --- | --- | --- | --- | --- | --- |
| 1.988 | 1 | V1 (V d 97%) | C1 (V d 73% and Tl p 21%) | 0.0029, 0.0001, 0.0018 | 0.0015 | 0.0001 | 0.0010 | weak |
| 1.999 | 1 | V2 (V d 97%) | C1 (V d 73% and Tl p 21%) | 0.0010, 0.0003, 0.0064 | 0.0005 | 0.0002 | 0.0034 | weak |
| 2.030 | 1 | V3 (V d 98%) | C1 (V d 73% and Tl p 21%) | 0.0000, 0.0002, 0.0002 | 0.0000 | 0.0001 | 0.0001 | forbidden |
| 2.061 | 1 | V1 (V d 97%) | C2 (V d 62% and Tl p 26%) | 0.0004, 0.0000, 0.0000 | 0.0002 | 0.0000 | 0.0000 | forbidden |
| 2.072 | 1 | V2 (V d 97%) | C2 (V d 62% and Tl p 26%) | 0.0003, 0.0001, 0.0001 | 0.0002 | 0.0001 | 0.0001 | forbidden |
| 2.103 | 1 | V3 (V d 98%) | C2 (V d 62% and Tl p 26%) | 0.0003, 0.0000, 0.0003 | 0.0001 | 0.0000 | 0.0002 | forbidden |
| 2.111 | 1 | V1 (V d 97%) | C3 (V d 68% and Tl p 23%) | 0.0030, 0.0038, 0.0009 | 0.0017 | 0.0021 | 0.0005 | weak |
| 2.122 | 1 | V2 (V d 97%) | C3 (V d 68% and Tl p 23%) | 0.0056, 0.0016, 0.0007 | 0.0031 | 0.0009 | 0.0004 | weak |
| 2.153 | 1 | V3 (V d 98%) | C3 (V d 68% and Tl p 23%) | 0.0069, 0.0002, 0.0041 | 0.0039 | 0.0001 | 0.0023 | weak |
| 2.203 | 1 | V1 (V d 97%) | C4 (V d 75% and Tl p 17%) | 0.0071, 0.0010, 0.0088 | 0.0041 | 0.0006 | 0.0051 | weak |
| 2.214 | 1 | V2 (V d 97%) | C4 (V d 75% and Tl p 17%) | 0.0002, 0.0001, 0.0007 | 0.0001 | 0.0000 | 0.0004 | forbidden |
| 2.245 | 1 | V3 (V d 98%) | C4 (V d 75% and Tl p 17%) | 0.0009, 0.0000, 0.0025 | 0.0006 | 0.0000 | 0.0015 | weak |

The lowest transition, at (0, 0, 0.5), goes from V d 97% to V d 75% and Tl p 20%. It is forbidden. None of the transitions listed is allowed.

#### The spectrum

These are rows of VASP's imaginary part, every 0.1 eV and then every 0.5, on the 2×1×2 mesh, from just under the gap, before any shift.

```
  frequency dependent IMAGINARY DIELECTRIC FUNCTION (independent particle, no local field effects) density-density
     E(ev)      X         Y         Z
    1.700000    0.000003    0.000001    0.000002
    1.800000    0.000289    0.000119    0.000267
    1.900000    0.005198    0.001966    0.004646
    2.000000    0.020829    0.006590    0.016222
    2.100000    0.032904    0.009015    0.027405
    2.200000    0.033931    0.007577    0.037774
    2.300000    0.012832    0.002582    0.016228
    2.400000    0.003839    0.002003    0.003639
    2.500000    0.006426    0.003882    0.005651
    2.600000    0.016121    0.008026    0.016545
    2.700000    0.067483    0.031325    0.078336
    2.800000    0.196792    0.108285    0.208289
    2.900000    0.238399    0.175997    0.230794
    3.000000    0.163350    0.142795    0.170768
    3.100000    0.148194    0.098854    0.159273
    3.200000    0.265872    0.069041    0.247213
    3.300000    0.372504    0.080619    0.368666
    3.400000    0.463924    0.159365    0.445643
    3.500000    0.460563    0.250010    0.438053
    3.600000    0.321335    0.263960    0.327260
    3.700000    0.222888    0.227035    0.221101
    3.800000    0.161928    0.208404    0.158439
    3.900000    0.115435    0.190385    0.142283
    4.000000    0.092901    0.162362    0.130789
    4.100000    0.092819    0.123102    0.091997
    4.200000    0.134430    0.118406    0.097883
    4.300000    0.124300    0.109211    0.093777
    4.400000    0.101224    0.087227    0.086950
    4.500000    0.080364    0.067321    0.086918
    4.600000    0.047276    0.033327    0.067394
    4.700000    0.026408    0.007819    0.041705
    4.800000    0.023987    0.007030    0.027668
    4.900000    0.032201    0.020161    0.037356
    5.000000    0.054067    0.027409    0.041570
    5.100000    0.166799    0.140878    0.067726
    5.200000    0.207783    0.398802    0.148278
    5.300000    0.249603    0.535019    0.178031
    5.400000    0.300950    0.621753    0.242899
    5.500000    0.394149    0.965926    0.380729
    5.600000    0.746597    2.326244    0.568028
    5.700000    1.304696    4.078369    1.006717
    5.800000    1.642308    3.745703    1.205339
    5.900000    1.960397    2.786646    1.696974
    6.000000    2.570613    2.825329    2.599449
    6.100000    3.007817    3.208916    3.355922
    6.200000    3.756710    4.627773    3.902574
    6.300000    4.260275    6.001497    4.128452
    6.400000    4.392782    5.864620    4.237832
    6.500000    4.404564    5.591424    4.123083
    6.600000    4.540051    4.129661    4.430410
    6.700000    4.427562    3.027292    4.546773
    6.800000    4.358737    3.094621    4.808215
    6.900000    4.847068    3.810940    5.385275
    7.000000    5.344107    4.217914    5.746788
    7.100000    4.977542    4.338130    5.030018
    7.200000    4.369883    4.348740    4.339420
    7.300000    4.246428    5.126119    4.142674
    7.400000    4.411793    5.534659    4.270795
    7.500000    4.764037    4.587887    4.632835
    7.600000    4.516716    3.377978    4.595583
    7.700000    3.669497    2.864455    3.812946
    7.800000    3.177312    3.057489    3.404981
    7.900000    3.346792    3.889758    3.408108
    8.000000    3.285810    5.285199    3.336043
    8.100000    2.704566    5.781879    2.841835
    8.200000    2.442075    4.728323    2.529924
    8.300000    2.533674    3.582545    2.577488
    8.400000    2.756887    2.951795    2.721050
    8.500000    2.744498    2.498152    2.718902
    8.600000    2.796122    2.355222    2.799676
    8.700000    2.750727    2.387492    2.651212
    8.800000    2.557960    2.374414    2.493598
    8.900000    2.647263    2.589084    2.609326
    9.000000    2.867706    3.202153    2.655522
    9.100000    3.066938    3.981045    2.777220
    9.200000    3.163932    4.115815    3.069995
    9.300000    3.069657    3.678501    3.132089
    9.400000    2.946496    3.000215    3.116668
    9.500000    3.009301    2.752622    3.107589
    9.600000    3.162768    2.780466    3.224751
    9.700000    3.371744    2.755433    3.394135
    9.800000    3.202796    2.705715    3.212230
    9.900000    3.110059    2.647376    3.082908
   10.000000    3.079250    2.849169    3.008219
   10.100000    3.250167    3.093500    3.001899
   10.200000    3.337911    3.237048    3.163565
   10.300000    3.425344    3.192329    3.294868
   10.400000    3.510859    3.170053    3.408458
   10.500000    3.373884    3.125940    3.414326
   10.600000    3.196423    3.149452    3.253617
   10.700000    3.008108    3.126594    3.067320
   10.800000    2.947427    3.268867    2.933347
   10.900000    2.811675    3.455793    2.835659
   11.000000    2.710590    3.481559    2.739995
   11.100000    2.657584    3.420535    2.634606
   11.200000    2.574683    3.362340    2.538903
   11.300000    2.541944    3.114629    2.498381
   11.400000    2.507358    2.904070    2.478740
   11.500000    2.517289    2.845204    2.518952
   11.600000    2.520595    2.654578    2.485460
   11.700000    2.556957    2.563929    2.486209
   11.800000    2.467259    2.510580    2.496124
   11.900000    2.438508    2.460904    2.564338
   12.000000    2.553234    2.394833    2.607639
   12.500000    2.702348    2.362508    2.699317
   13.000000    2.955349    2.436347    2.916268
   13.500000    2.757100    2.368290    2.740339
   14.000000    2.603199    2.474501    2.576080
   14.500000    2.265265    2.739550    2.295675
   15.000000    2.138208    2.385245    2.136178
   15.500000    1.697796    1.593576    1.705468
   16.000000    1.440783    1.268248    1.477746
   16.500000    1.281603    0.990167    1.242026
   17.000000    1.285646    1.218673    1.311675
   17.500000    1.345693    1.258336    1.385237
   18.000000    1.349286    1.286263    1.303966
   18.500000    1.174126    1.246976    1.121942
   19.000000    1.101290    1.070213    1.199225
   19.500000    1.011913    0.952510    1.026423
   20.000000    0.783917    0.904039    0.841193
   20.500000    0.809138    0.799275    0.778623
```

Every transition under 30 eV was moved up by the 1.065 eV that brings the gap to HSE06's, with its dipole kept, and ε₁ was found again. That takes the mean static permittivity from 3.46 to 3.20, with principal values from 3.17 to 3.28.

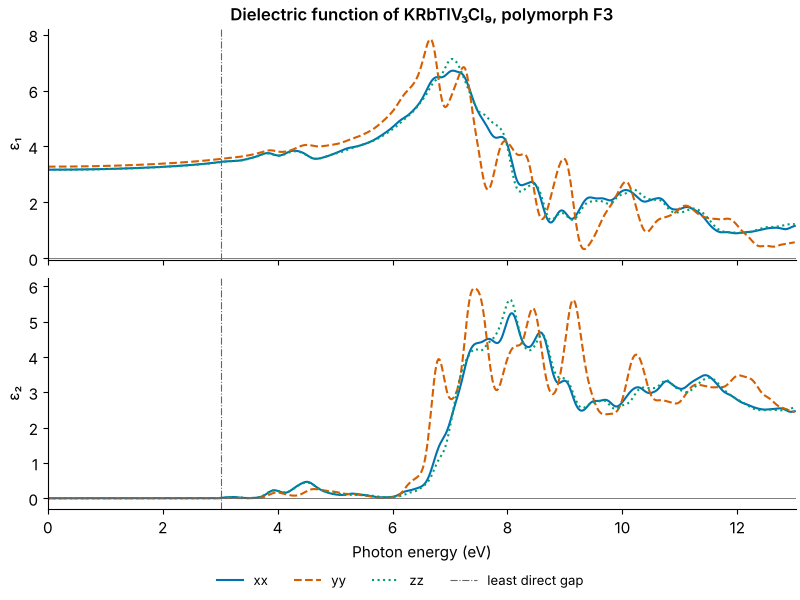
Ordering F3-448 (P1). The real (top) and imaginary (bottom) diagonal parts of the dielectric tensor from independent transitions in r²SCAN+rVV10+U, moved up by 1.06 eV to HSE06's gap, smoothed by 0.05 eV.

The table gives the tensor that results, in the axes above, each value as a mean over 0.02 eV. The complex index is n + ik = √ε, the absorption coefficient is α = 4πk/λ, and the reflectance face on is |(√ε − 1)/(√ε + 1)|². In the table n, k and α are those of the mean of the tensor's diagonal, and R is the mean over its three principal polarisations.

| Energy (eV) | ε₁ xx | ε₁ yy | ε₁ zz | ε₁ xy | ε₁ xz | ε₁ yz | ε₂ xx | ε₂ yy | ε₂ zz | ε₂ xy | ε₂ xz | ε₂ yz | n | k | α (1/µm) | R (%) |
| --- | --- | --- | --- | --- | --- | --- | --- | --- | --- | --- | --- | --- | --- | --- | --- | --- |
| 0.0 | 3.17 | 3.28 | 3.17 | 0.01 | 0.00 | 0.00 | 0.00 | 0.00 | 0.00 | 0.00 | 0.00 | 0.00 | 1.790 | 0.000 | 0.00 | 8.0 |
| 0.5 | 3.18 | 3.29 | 3.17 | 0.02 | 0.00 | 0.00 | 0.00 | 0.00 | 0.00 | 0.00 | 0.00 | 0.00 | 1.792 | 0.000 | 0.00 | 8.0 |
| 1.0 | 3.19 | 3.30 | 3.19 | 0.02 | 0.00 | 0.00 | 0.00 | 0.00 | 0.00 | 0.00 | 0.00 | 0.00 | 1.797 | 0.000 | 0.00 | 8.1 |
| 1.5 | 3.23 | 3.34 | 3.22 | 0.02 | 0.00 | 0.00 | 0.00 | 0.00 | 0.00 | 0.00 | 0.00 | 0.00 | 1.806 | 0.000 | 0.00 | 8.2 |
| 2.0 | 3.27 | 3.39 | 3.27 | 0.02 | 0.00 | 0.00 | 0.00 | 0.00 | 0.00 | 0.00 | 0.00 | 0.00 | 1.819 | 0.000 | 0.00 | 8.4 |
| 2.1 | 3.28 | 3.40 | 3.28 | 0.02 | 0.00 | 0.00 | 0.00 | 0.00 | 0.00 | 0.00 | 0.00 | 0.00 | 1.822 | 0.000 | 0.00 | 8.5 |
| 2.2 | 3.30 | 3.41 | 3.29 | 0.02 | 0.00 | 0.00 | 0.00 | 0.00 | 0.00 | 0.00 | 0.00 | 0.00 | 1.825 | 0.000 | 0.00 | 8.5 |
| 2.3 | 3.31 | 3.42 | 3.30 | 0.02 | 0.00 | 0.00 | 0.00 | 0.00 | 0.00 | 0.00 | 0.00 | 0.00 | 1.829 | 0.000 | 0.00 | 8.6 |
| 2.4 | 3.32 | 3.44 | 3.32 | 0.02 | 0.00 | 0.00 | 0.00 | 0.00 | 0.00 | 0.00 | 0.00 | 0.00 | 1.833 | 0.000 | 0.00 | 8.6 |
| 2.5 | 3.34 | 3.45 | 3.33 | 0.02 | 0.00 | 0.00 | 0.00 | 0.00 | 0.00 | 0.00 | 0.00 | 0.00 | 1.837 | 0.000 | 0.00 | 8.7 |
| 2.6 | 3.36 | 3.47 | 3.35 | 0.02 | 0.00 | 0.00 | 0.00 | 0.00 | 0.00 | 0.00 | 0.00 | 0.00 | 1.842 | 0.000 | 0.00 | 8.8 |
| 2.7 | 3.37 | 3.49 | 3.37 | 0.02 | 0.00 | 0.00 | 0.00 | 0.00 | 0.00 | 0.00 | 0.00 | 0.00 | 1.847 | 0.000 | 0.00 | 8.8 |
| 2.8 | 3.39 | 3.51 | 3.39 | 0.02 | 0.00 | 0.00 | 0.00 | 0.00 | 0.00 | 0.00 | 0.00 | 0.00 | 1.852 | 0.000 | 0.00 | 8.9 |
| 2.9 | 3.42 | 3.53 | 3.41 | 0.02 | 0.00 | 0.00 | 0.00 | 0.00 | 0.00 | 0.00 | 0.00 | 0.00 | 1.859 | 0.000 | 0.00 | 9.0 |
| 3.0 | 3.45 | 3.55 | 3.44 | 0.01 | 0.00 | 0.00 | 0.00 | 0.00 | 0.00 | 0.00 | 0.00 | 0.00 | 1.866 | 0.000 | 0.00 | 9.1 |
| 3.1 | 3.47 | 3.57 | 3.46 | 0.02 | 0.00 | 0.00 | 0.03 | 0.01 | 0.02 | -0.01 | 0.00 | 0.00 | 1.871 | 0.005 | 0.15 | 9.2 |
| 3.2 | 3.48 | 3.59 | 3.48 | 0.02 | 0.00 | 0.00 | 0.04 | 0.01 | 0.03 | -0.01 | 0.00 | 0.00 | 1.875 | 0.007 | 0.22 | 9.3 |
| 3.3 | 3.48 | 3.62 | 3.48 | 0.03 | 0.00 | 0.00 | 0.03 | 0.01 | 0.03 | -0.01 | 0.00 | 0.00 | 1.878 | 0.006 | 0.20 | 9.3 |
| 3.4 | 3.52 | 3.65 | 3.51 | 0.04 | 0.00 | 0.00 | 0.01 | 0.00 | 0.01 | 0.00 | 0.00 | 0.00 | 1.886 | 0.002 | 0.05 | 9.4 |
| 3.5 | 3.57 | 3.69 | 3.56 | 0.04 | 0.00 | 0.00 | 0.00 | 0.00 | 0.00 | 0.00 | 0.00 | 0.00 | 1.898 | 0.001 | 0.03 | 9.6 |
| 3.6 | 3.62 | 3.73 | 3.61 | 0.04 | 0.00 | 0.00 | 0.01 | 0.00 | 0.01 | 0.00 | 0.00 | 0.00 | 1.912 | 0.002 | 0.06 | 9.8 |
| 3.7 | 3.69 | 3.78 | 3.69 | 0.05 | 0.00 | 0.00 | 0.03 | 0.01 | 0.03 | 0.00 | 0.00 | 0.00 | 1.930 | 0.006 | 0.22 | 10.1 |
| 3.8 | 3.77 | 3.85 | 3.77 | 0.07 | 0.00 | 0.00 | 0.11 | 0.05 | 0.12 | 0.02 | 0.01 | 0.01 | 1.949 | 0.024 | 0.93 | 10.4 |
| 3.9 | 3.74 | 3.87 | 3.72 | 0.04 | -0.01 | -0.02 | 0.23 | 0.14 | 0.23 | 0.07 | 0.01 | 0.00 | 1.944 | 0.052 | 2.05 | 10.3 |
| 4.0 | 3.66 | 3.82 | 3.65 | -0.01 | -0.01 | -0.01 | 0.21 | 0.17 | 0.21 | 0.05 | 0.00 | -0.01 | 1.927 | 0.052 | 2.10 | 10.1 |
| 4.1 | 3.70 | 3.80 | 3.69 | -0.01 | 0.00 | 0.00 | 0.15 | 0.13 | 0.15 | 0.02 | 0.00 | -0.01 | 1.932 | 0.037 | 1.53 | 10.1 |
| 4.2 | 3.82 | 3.84 | 3.79 | -0.01 | 0.00 | 0.01 | 0.18 | 0.09 | 0.18 | 0.02 | 0.00 | 0.00 | 1.955 | 0.038 | 1.63 | 10.5 |
| 4.3 | 3.86 | 3.92 | 3.84 | -0.01 | 0.00 | 0.00 | 0.31 | 0.07 | 0.29 | 0.00 | 0.00 | 0.00 | 1.969 | 0.056 | 2.46 | 10.7 |
| 4.4 | 3.82 | 4.02 | 3.80 | 0.00 | 0.00 | 0.00 | 0.41 | 0.10 | 0.40 | -0.01 | 0.00 | 0.00 | 1.971 | 0.077 | 3.43 | 10.8 |
| 4.5 | 3.71 | 4.07 | 3.70 | 0.00 | -0.01 | 0.00 | 0.48 | 0.19 | 0.46 | -0.02 | 0.00 | 0.00 | 1.958 | 0.097 | 4.41 | 10.6 |
| 4.6 | 3.57 | 4.03 | 3.58 | 0.02 | -0.01 | 0.00 | 0.41 | 0.27 | 0.41 | -0.02 | -0.01 | 0.01 | 1.932 | 0.094 | 4.38 | 10.2 |
| 4.7 | 3.56 | 3.99 | 3.55 | 0.02 | 0.00 | 0.00 | 0.28 | 0.25 | 0.28 | -0.01 | -0.01 | 0.01 | 1.925 | 0.070 | 3.35 | 10.0 |
| 4.8 | 3.61 | 4.01 | 3.61 | 0.03 | 0.00 | 0.00 | 0.20 | 0.22 | 0.19 | -0.02 | -0.01 | 0.01 | 1.936 | 0.053 | 2.57 | 10.2 |
| 4.9 | 3.67 | 4.04 | 3.68 | 0.04 | 0.01 | -0.01 | 0.14 | 0.20 | 0.15 | -0.01 | 0.00 | 0.01 | 1.950 | 0.042 | 2.09 | 10.4 |
| 5.0 | 3.75 | 4.08 | 3.75 | 0.04 | 0.00 | -0.01 | 0.11 | 0.18 | 0.14 | 0.00 | 0.00 | 0.00 | 1.965 | 0.037 | 1.86 | 10.6 |
| 5.1 | 3.84 | 4.12 | 3.79 | 0.03 | 0.00 | -0.01 | 0.09 | 0.15 | 0.12 | 0.00 | -0.01 | 0.00 | 1.979 | 0.029 | 1.52 | 10.8 |
| 5.2 | 3.93 | 4.20 | 3.88 | 0.04 | 0.01 | -0.01 | 0.11 | 0.12 | 0.09 | -0.01 | 0.00 | 0.00 | 2.001 | 0.026 | 1.39 | 11.1 |
| 5.3 | 3.97 | 4.28 | 3.94 | 0.05 | 0.00 | -0.01 | 0.14 | 0.12 | 0.10 | -0.01 | 0.01 | 0.00 | 2.016 | 0.029 | 1.58 | 11.4 |
| 5.4 | 4.01 | 4.35 | 4.01 | 0.06 | -0.01 | 0.00 | 0.11 | 0.10 | 0.09 | 0.00 | 0.01 | 0.00 | 2.031 | 0.025 | 1.38 | 11.6 |
| 5.5 | 4.08 | 4.44 | 4.08 | 0.06 | -0.01 | -0.01 | 0.10 | 0.08 | 0.09 | 0.00 | 0.00 | 0.00 | 2.049 | 0.021 | 1.20 | 11.8 |
| 5.6 | 4.15 | 4.54 | 4.15 | 0.06 | -0.01 | -0.01 | 0.07 | 0.06 | 0.08 | 0.00 | -0.01 | 0.00 | 2.069 | 0.017 | 0.95 | 12.1 |
| 5.7 | 4.26 | 4.67 | 4.23 | 0.07 | 0.00 | -0.01 | 0.04 | 0.02 | 0.06 | 0.00 | -0.01 | 0.00 | 2.094 | 0.009 | 0.54 | 12.5 |
| 5.8 | 4.39 | 4.84 | 4.34 | 0.08 | 0.00 | -0.01 | 0.02 | 0.00 | 0.03 | 0.00 | 0.00 | 0.00 | 2.127 | 0.005 | 0.29 | 13.0 |
| 5.9 | 4.53 | 5.03 | 4.48 | 0.09 | -0.01 | -0.01 | 0.03 | 0.01 | 0.03 | 0.00 | 0.00 | 0.00 | 2.163 | 0.005 | 0.32 | 13.5 |
| 6.0 | 4.68 | 5.24 | 4.61 | 0.11 | -0.01 | -0.02 | 0.03 | 0.02 | 0.04 | 0.00 | 0.00 | 0.00 | 2.201 | 0.007 | 0.44 | 14.1 |
| 6.1 | 4.89 | 5.54 | 4.77 | 0.14 | -0.01 | -0.03 | 0.09 | 0.05 | 0.05 | 0.02 | -0.01 | 0.00 | 2.251 | 0.013 | 0.83 | 14.8 |
| 6.2 | 5.02 | 5.87 | 4.97 | 0.16 | -0.01 | -0.03 | 0.20 | 0.24 | 0.09 | 0.07 | -0.01 | -0.02 | 2.300 | 0.038 | 2.41 | 15.5 |
| 6.3 | 5.17 | 6.07 | 5.13 | 0.14 | -0.01 | -0.02 | 0.22 | 0.45 | 0.17 | 0.13 | -0.01 | -0.02 | 2.337 | 0.059 | 3.79 | 16.0 |
| 6.4 | 5.37 | 6.33 | 5.33 | 0.10 | 0.01 | -0.03 | 0.27 | 0.56 | 0.19 | 0.15 | -0.01 | -0.02 | 2.384 | 0.071 | 4.63 | 16.7 |
| 6.5 | 5.64 | 6.83 | 5.61 | 0.08 | 0.00 | -0.02 | 0.32 | 0.68 | 0.30 | 0.16 | 0.01 | -0.06 | 2.456 | 0.088 | 5.81 | 17.8 |
| 6.6 | 6.05 | 7.70 | 5.89 | 0.03 | -0.03 | 0.03 | 0.47 | 1.30 | 0.41 | 0.19 | 0.01 | -0.06 | 2.563 | 0.142 | 9.50 | 19.3 |
| 6.7 | 6.44 | 7.94 | 6.29 | -0.02 | -0.04 | 0.03 | 0.92 | 3.05 | 0.70 | 0.12 | -0.06 | -0.03 | 2.642 | 0.295 | 20.00 | 20.9 |
| 6.8 | 6.48 | 6.35 | 6.43 | 0.04 | 0.05 | 0.03 | 1.48 | 4.22 | 1.12 | 0.14 | -0.07 | -0.01 | 2.572 | 0.442 | 30.44 | 21.0 |
| 6.9 | 6.48 | 5.22 | 6.72 | -0.03 | 0.06 | 0.04 | 1.72 | 3.31 | 1.30 | 0.15 | 0.01 | 0.00 | 2.513 | 0.420 | 29.37 | 20.1 |
| 7.0 | 6.72 | 5.68 | 7.17 | -0.05 | 0.00 | 0.00 | 2.13 | 2.72 | 2.00 | 0.08 | 0.02 | 0.04 | 2.592 | 0.440 | 31.24 | 20.9 |
| 7.1 | 6.68 | 6.20 | 7.08 | 0.06 | 0.06 | -0.04 | 2.74 | 2.91 | 2.89 | -0.02 | -0.02 | -0.03 | 2.636 | 0.540 | 38.84 | 22.0 |
| 7.2 | 6.66 | 6.83 | 6.69 | 0.30 | 0.04 | 0.02 | 3.25 | 3.50 | 3.61 | 0.18 | 0.12 | -0.06 | 2.673 | 0.646 | 47.13 | 23.1 |
| 7.3 | 6.30 | 6.76 | 6.11 | 0.05 | -0.15 | 0.10 | 4.00 | 5.30 | 3.97 | 0.61 | 0.03 | -0.04 | 2.661 | 0.831 | 61.48 | 24.5 |
| 7.4 | 5.68 | 5.01 | 5.67 | -0.48 | -0.03 | 0.07 | 4.36 | 6.01 | 4.24 | 0.44 | -0.14 | 0.09 | 2.526 | 0.964 | 72.30 | 24.6 |
| 7.5 | 5.17 | 3.88 | 5.18 | -0.56 | 0.10 | -0.05 | 4.38 | 5.93 | 4.16 | 0.02 | -0.06 | 0.05 | 2.399 | 1.005 | 76.42 | 23.9 |
| 7.6 | 4.89 | 2.52 | 5.18 | -0.37 | 0.09 | -0.01 | 4.46 | 5.14 | 4.25 | -0.35 | 0.04 | -0.04 | 2.285 | 1.010 | 77.81 | 23.2 |
| 7.7 | 4.49 | 2.42 | 4.90 | 0.03 | 0.04 | 0.07 | 4.54 | 3.61 | 4.45 | -0.38 | 0.08 | 0.00 | 2.201 | 0.954 | 74.44 | 21.2 |
| 7.8 | 4.27 | 3.39 | 4.78 | 0.20 | -0.02 | 0.02 | 4.35 | 2.92 | 4.61 | -0.21 | 0.07 | 0.08 | 2.223 | 0.891 | 70.46 | 20.3 |
| 7.9 | 4.39 | 4.20 | 4.62 | 0.33 | -0.05 | -0.02 | 4.48 | 3.34 | 4.97 | -0.06 | 0.04 | 0.07 | 2.295 | 0.929 | 74.42 | 21.6 |
| 8.0 | 4.15 | 4.18 | 4.07 | 0.36 | -0.02 | -0.09 | 5.07 | 3.99 | 5.62 | 0.21 | -0.01 | 0.05 | 2.295 | 1.066 | 86.45 | 23.4 |
| 8.1 | 3.22 | 3.88 | 2.85 | 0.16 | -0.02 | -0.06 | 5.33 | 4.31 | 5.58 | 0.44 | 0.07 | -0.05 | 2.165 | 1.172 | 96.25 | 24.1 |
| 8.2 | 2.56 | 3.62 | 2.32 | -0.09 | -0.13 | -0.01 | 4.69 | 4.29 | 4.72 | 0.45 | 0.00 | -0.03 | 2.026 | 1.127 | 93.66 | 22.5 |
| 8.3 | 2.65 | 3.82 | 2.46 | -0.34 | -0.01 | -0.01 | 4.30 | 4.56 | 4.23 | 0.36 | -0.11 | -0.05 | 2.032 | 1.073 | 90.30 | 21.6 |
| 8.4 | 2.73 | 3.28 | 2.64 | -0.43 | 0.07 | 0.04 | 4.24 | 5.39 | 4.16 | 0.06 | 0.00 | -0.04 | 2.039 | 1.128 | 96.01 | 22.3 |
| 8.5 | 2.69 | 1.92 | 2.68 | -0.28 | -0.04 | 0.04 | 4.58 | 5.33 | 4.37 | -0.15 | 0.08 | 0.01 | 1.971 | 1.207 | 103.99 | 23.4 |
| 8.6 | 1.98 | 1.25 | 2.21 | -0.04 | -0.11 | 0.05 | 4.76 | 4.10 | 4.73 | -0.18 | -0.04 | 0.04 | 1.830 | 1.238 | 107.88 | 23.4 |
| 8.7 | 1.29 | 1.75 | 1.41 | 0.07 | -0.02 | -0.01 | 4.24 | 3.12 | 4.35 | 0.01 | -0.12 | 0.07 | 1.682 | 1.160 | 102.33 | 21.1 |
| 8.8 | 1.29 | 2.59 | 1.37 | -0.02 | 0.06 | -0.05 | 3.41 | 2.86 | 3.59 | 0.12 | -0.06 | 0.06 | 1.654 | 0.993 | 88.60 | 18.1 |
| 8.9 | 1.73 | 3.35 | 1.63 | -0.10 | 0.04 | -0.09 | 3.21 | 3.29 | 3.40 | 0.12 | -0.01 | 0.01 | 1.764 | 0.935 | 84.37 | 17.7 |
| 9.0 | 1.69 | 3.71 | 1.61 | -0.17 | 0.02 | -0.07 | 3.39 | 4.32 | 3.41 | 0.08 | -0.01 | -0.04 | 1.832 | 1.011 | 92.27 | 19.4 |
| 9.1 | 1.34 | 2.82 | 1.34 | -0.15 | 0.03 | -0.06 | 3.09 | 5.66 | 3.19 | 0.01 | 0.01 | -0.05 | 1.763 | 1.128 | 104.08 | 20.6 |
| 9.2 | 1.53 | 1.05 | 1.43 | -0.13 | -0.01 | -0.02 | 2.57 | 5.53 | 2.71 | 0.03 | 0.02 | -0.08 | 1.610 | 1.120 | 104.40 | 19.4 |
| 9.3 | 1.94 | 0.25 | 1.80 | -0.18 | 0.00 | 0.02 | 2.44 | 4.28 | 2.51 | 0.04 | 0.00 | -0.06 | 1.530 | 1.006 | 94.80 | 17.9 |
| 9.4 | 2.21 | 0.41 | 2.04 | -0.20 | -0.01 | 0.02 | 2.62 | 3.32 | 2.65 | -0.05 | 0.02 | -0.05 | 1.551 | 0.923 | 87.96 | 16.8 |
| 9.5 | 2.14 | 0.73 | 2.03 | -0.14 | -0.05 | 0.04 | 2.77 | 2.77 | 2.71 | -0.09 | -0.02 | -0.03 | 1.554 | 0.884 | 85.16 | 15.6 |
| 9.6 | 2.15 | 1.18 | 2.08 | -0.12 | 0.01 | 0.02 | 2.74 | 2.41 | 2.74 | -0.09 | -0.07 | -0.01 | 1.580 | 0.832 | 80.98 | 14.3 |
| 9.7 | 2.14 | 1.61 | 1.98 | -0.09 | 0.03 | 0.03 | 2.81 | 2.37 | 2.79 | -0.10 | -0.01 | -0.02 | 1.609 | 0.825 | 81.07 | 14.0 |
| 9.8 | 2.04 | 1.88 | 1.95 | -0.07 | 0.02 | 0.02 | 2.70 | 2.39 | 2.58 | -0.10 | -0.02 | 0.00 | 1.608 | 0.794 | 78.91 | 13.5 |
| 9.9 | 2.23 | 2.25 | 2.19 | -0.04 | 0.02 | 0.01 | 2.56 | 2.42 | 2.50 | -0.07 | -0.01 | -0.02 | 1.668 | 0.747 | 74.98 | 13.1 |
| 10.0 | 2.43 | 2.67 | 2.29 | -0.08 | 0.01 | 0.01 | 2.71 | 2.74 | 2.65 | -0.06 | -0.01 | -0.01 | 1.749 | 0.772 | 78.23 | 14.2 |
| 10.1 | 2.45 | 2.79 | 2.36 | -0.08 | 0.01 | 0.03 | 2.94 | 3.51 | 2.66 | -0.09 | -0.03 | -0.03 | 1.801 | 0.843 | 86.28 | 15.7 |
| 10.2 | 2.31 | 2.14 | 2.50 | -0.08 | 0.04 | 0.04 | 3.11 | 4.10 | 2.89 | -0.12 | -0.04 | 0.02 | 1.789 | 0.941 | 97.31 | 17.4 |
| 10.3 | 2.10 | 1.35 | 2.33 | -0.02 | 0.07 | 0.00 | 3.16 | 4.03 | 3.13 | -0.18 | -0.01 | 0.00 | 1.714 | 1.003 | 104.74 | 18.3 |
| 10.4 | 2.00 | 0.87 | 2.16 | 0.09 | 0.08 | 0.01 | 3.00 | 3.43 | 3.13 | -0.14 | 0.06 | -0.02 | 1.624 | 0.980 | 103.33 | 17.7 |
| 10.5 | 2.10 | 1.06 | 2.10 | 0.11 | -0.02 | 0.03 | 2.97 | 2.85 | 3.11 | -0.05 | 0.08 | -0.03 | 1.613 | 0.923 | 98.25 | 16.3 |
| 10.6 | 2.15 | 1.37 | 2.10 | 0.05 | -0.03 | 0.03 | 3.03 | 2.75 | 3.12 | 0.02 | 0.02 | -0.01 | 1.641 | 0.905 | 97.23 | 15.9 |
| 10.7 | 2.14 | 1.44 | 2.06 | 0.01 | -0.03 | 0.05 | 3.26 | 2.79 | 3.30 | -0.02 | 0.03 | -0.02 | 1.662 | 0.938 | 101.72 | 16.6 |
| 10.8 | 1.83 | 1.51 | 1.75 | 0.03 | -0.06 | 0.06 | 3.33 | 2.73 | 3.35 | -0.03 | -0.04 | 0.01 | 1.622 | 0.967 | 105.87 | 16.9 |
| 10.9 | 1.74 | 1.59 | 1.63 | 0.05 | 0.04 | 0.06 | 3.16 | 2.68 | 3.15 | -0.04 | -0.03 | 0.03 | 1.593 | 0.941 | 103.95 | 16.2 |
| 11.0 | 1.75 | 1.80 | 1.64 | 0.10 | -0.01 | 0.04 | 3.09 | 2.70 | 3.07 | 0.01 | 0.05 | 0.06 | 1.605 | 0.919 | 102.48 | 15.9 |
| 11.1 | 1.86 | 1.91 | 1.67 | 0.05 | -0.08 | 0.01 | 3.13 | 2.93 | 2.98 | 0.10 | -0.04 | 0.05 | 1.632 | 0.923 | 103.89 | 16.1 |
| 11.2 | 1.80 | 1.81 | 1.80 | -0.03 | 0.00 | 0.00 | 3.28 | 3.16 | 3.05 | 0.07 | -0.10 | 0.07 | 1.650 | 0.960 | 108.92 | 16.9 |
| 11.3 | 1.68 | 1.60 | 1.76 | 0.02 | 0.08 | -0.08 | 3.37 | 3.23 | 3.21 | 0.03 | -0.08 | 0.04 | 1.637 | 0.999 | 114.37 | 17.7 |
| 11.4 | 1.52 | 1.49 | 1.64 | 0.02 | 0.10 | -0.04 | 3.48 | 3.19 | 3.35 | 0.09 | 0.00 | -0.04 | 1.618 | 1.032 | 119.29 | 18.3 |
| 11.5 | 1.23 | 1.43 | 1.42 | -0.03 | 0.07 | 0.01 | 3.47 | 3.15 | 3.42 | 0.13 | 0.03 | -0.04 | 1.577 | 1.062 | 123.80 | 18.8 |
| 11.6 | 1.03 | 1.42 | 1.15 | -0.09 | 0.05 | 0.07 | 3.32 | 3.13 | 3.37 | 0.13 | 0.03 | -0.02 | 1.531 | 1.069 | 125.66 | 18.9 |
| 11.7 | 0.92 | 1.38 | 0.99 | -0.15 | 0.05 | 0.06 | 3.12 | 3.14 | 3.19 | 0.10 | 0.02 | 0.07 | 1.488 | 1.058 | 125.51 | 18.7 |
| 11.8 | 0.95 | 1.42 | 0.94 | -0.19 | 0.08 | 0.00 | 2.96 | 3.16 | 3.02 | 0.05 | 0.05 | 0.07 | 1.474 | 1.033 | 123.59 | 18.1 |
| 11.9 | 0.91 | 1.40 | 0.92 | -0.21 | 0.03 | -0.02 | 2.91 | 3.34 | 2.89 | -0.02 | 0.14 | 0.08 | 1.468 | 1.038 | 125.21 | 18.2 |
| 12.0 | 0.89 | 1.18 | 0.92 | -0.18 | -0.09 | -0.09 | 2.78 | 3.50 | 2.80 | -0.07 | 0.11 | 0.06 | 1.446 | 1.046 | 127.21 | 18.3 |
| 12.1 | 0.93 | 0.93 | 0.91 | -0.16 | -0.10 | -0.08 | 2.69 | 3.44 | 2.70 | -0.12 | 0.00 | -0.03 | 1.416 | 1.040 | 127.51 | 18.1 |
| 12.2 | 0.94 | 0.77 | 0.92 | -0.12 | -0.03 | -0.03 | 2.64 | 3.42 | 2.60 | -0.14 | -0.04 | -0.04 | 1.395 | 1.034 | 127.92 | 17.9 |
| 12.3 | 0.97 | 0.51 | 0.99 | -0.08 | 0.01 | -0.02 | 2.56 | 3.29 | 2.51 | -0.19 | 0.00 | -0.03 | 1.367 | 1.020 | 127.22 | 17.6 |
| 12.4 | 1.01 | 0.41 | 1.06 | 0.01 | -0.02 | 0.01 | 2.52 | 3.02 | 2.49 | -0.16 | 0.03 | -0.04 | 1.347 | 0.994 | 124.90 | 17.1 |
| 12.5 | 1.07 | 0.47 | 1.12 | 0.00 | -0.03 | 0.03 | 2.50 | 2.88 | 2.49 | -0.09 | -0.02 | 0.01 | 1.352 | 0.970 | 122.95 | 16.6 |
| 12.6 | 1.09 | 0.40 | 1.12 | -0.01 | 0.02 | -0.02 | 2.52 | 2.79 | 2.52 | -0.09 | 0.00 | 0.02 | 1.345 | 0.969 | 123.78 | 16.6 |
| 12.7 | 1.10 | 0.45 | 1.14 | -0.02 | 0.00 | -0.03 | 2.54 | 2.60 | 2.48 | -0.10 | 0.04 | -0.01 | 1.340 | 0.949 | 122.10 | 16.2 |
| 12.8 | 1.04 | 0.51 | 1.17 | 0.03 | -0.05 | -0.01 | 2.55 | 2.56 | 2.49 | -0.13 | 0.02 | -0.03 | 1.340 | 0.944 | 122.44 | 16.0 |
| 12.9 | 1.06 | 0.54 | 1.23 | 0.08 | -0.05 | 0.01 | 2.43 | 2.48 | 2.52 | -0.06 | -0.03 | -0.01 | 1.339 | 0.924 | 120.78 | 15.5 |
| 13.0 | 1.18 | 0.58 | 1.22 | 0.02 | 0.01 | -0.01 | 2.48 | 2.43 | 2.58 | 0.00 | -0.04 | 0.00 | 1.356 | 0.920 | 121.22 | 15.4 |
| 13.5 | 1.12 | 0.64 | 1.09 | 0.04 | 0.01 | 0.03 | 2.70 | 2.41 | 2.69 | -0.10 | -0.02 | -0.03 | 1.364 | 0.953 | 130.42 | 16.1 |
| 14.0 | 0.92 | 0.73 | 0.87 | 0.09 | 0.04 | 0.03 | 2.97 | 2.37 | 2.92 | -0.05 | -0.03 | 0.02 | 1.364 | 1.010 | 143.26 | 17.4 |
| 14.5 | 0.45 | 0.54 | 0.49 | 0.06 | 0.01 | -0.01 | 2.78 | 2.34 | 2.68 | 0.03 | 0.00 | 0.03 | 1.253 | 1.037 | 152.47 | 18.5 |
| 15.0 | 0.18 | 0.58 | 0.21 | -0.03 | 0.01 | -0.06 | 2.66 | 2.47 | 2.61 | -0.01 | 0.04 | -0.01 | 1.210 | 1.067 | 162.23 | 19.7 |
| 15.5 | -0.10 | 0.20 | -0.07 | 0.01 | 0.01 | 0.02 | 2.26 | 2.73 | 2.32 | 0.02 | -0.01 | -0.01 | 1.106 | 1.101 | 173.04 | 21.8 |
| 16.0 | -0.02 | -0.27 | -0.03 | 0.02 | -0.02 | -0.01 | 2.09 | 2.41 | 2.11 | 0.00 | 0.01 | -0.02 | 1.024 | 1.075 | 174.39 | 22.0 |
| 16.5 | -0.28 | -0.71 | -0.30 | 0.00 | 0.02 | 0.00 | 1.74 | 1.72 | 1.76 | -0.02 | -0.01 | 0.00 | 0.826 | 1.055 | 176.45 | 25.8 |
| 17.0 | -0.25 | -0.41 | -0.27 | 0.05 | 0.01 | -0.01 | 1.50 | 1.32 | 1.55 | -0.01 | 0.01 | 0.01 | 0.767 | 0.950 | 163.62 | 23.9 |
| 17.5 | 0.00 | 0.00 | -0.05 | 0.03 | -0.02 | -0.02 | 1.27 | 0.97 | 1.27 | 0.03 | 0.00 | -0.03 | 0.760 | 0.770 | 136.64 | 17.7 |
| 18.0 | 0.07 | 0.17 | 0.09 | 0.02 | 0.03 | 0.02 | 1.29 | 1.20 | 1.33 | 0.04 | -0.01 | -0.07 | 0.832 | 0.763 | 139.26 | 15.5 |
| 18.5 | 0.08 | 0.10 | 0.09 | 0.02 | -0.06 | 0.04 | 1.36 | 1.29 | 1.40 | 0.02 | 0.04 | 0.03 | 0.850 | 0.795 | 149.09 | 16.2 |
| 19.0 | 0.07 | 0.19 | 0.02 | 0.02 | 0.01 | -0.01 | 1.35 | 1.26 | 1.31 | 0.02 | -0.04 | 0.04 | 0.837 | 0.780 | 150.25 | 15.9 |
| 19.5 | -0.05 | -0.08 | 0.00 | -0.03 | 0.04 | 0.00 | 1.18 | 1.28 | 1.11 | 0.03 | 0.00 | 0.01 | 0.758 | 0.785 | 155.14 | 18.2 |
| 20.0 | -0.03 | -0.05 | 0.01 | -0.05 | 0.01 | -0.01 | 1.09 | 1.03 | 1.16 | 0.02 | 0.00 | -0.02 | 0.732 | 0.748 | 151.57 | 17.8 |
| 20.5 | -0.11 | -0.05 | -0.12 | -0.02 | 0.01 | 0.01 | 1.06 | 0.98 | 1.08 | 0.02 | 0.02 | 0.00 | 0.688 | 0.754 | 156.74 | 19.5 |
| 21.0 | -0.12 | -0.13 | -0.10 | -0.04 | -0.01 | -0.04 | 0.84 | 0.97 | 0.86 | -0.01 | 0.00 | 0.02 | 0.625 | 0.713 | 151.75 | 20.6 |
| 21.5 | 0.08 | -0.02 | 0.02 | 0.01 | 0.00 | -0.01 | 0.80 | 0.80 | 0.77 | -0.01 | -0.01 | -0.01 | 0.639 | 0.618 | 134.74 | 16.7 |

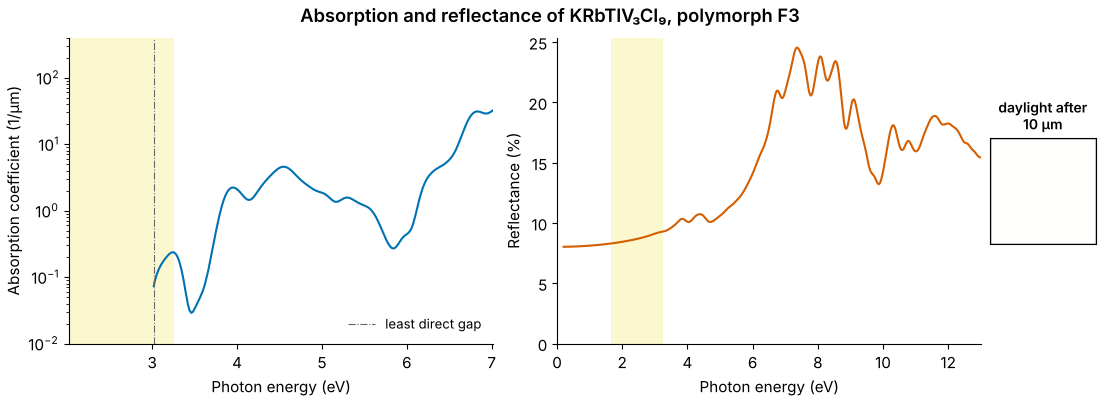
Ordering F3-448 (P1). The absorption coefficient of the mean permittivity (left), and the reflectance face on as a mean over polarisations, smoothed by 0.05 eV (middle), moved up by 1.06 eV to HSE06's gap. Yellow marks the visible range. The square is the colour of daylight after 10 µm of the crystal, with no loss to reflection.

Daylight that has passed 10 µm of the crystal has the CIELAB coordinates L* 100, a* 0, b* 1, which is colourless. With no shift it has L* 73, a* -30, b* 51, which is yellow-green. Daylight and the eye are the CIE's standards, D65 and the observer of 1931. Excitons, which are left out, absorb below the gap, and so could colour it.

These are the most prominent peaks of the mean ε₂ between bands below 13 eV, after smoothing by 0.1 eV. The shares are those of the transitions within 0.25 eV of each, by the shells on which they start and end.

| Energy (eV) | ε₂ | Largest shares |
| --- | --- | --- |
| 4.54 | 0.34 | V d → V d 70% and V d → Tl p 11% |
| 7.48 | 4.73 | Cl p → V d 48% and Cl p → Tl p 20% |
| 8.08 | 4.83 | Cl p → V d 58% and Cl p → Tl p 14% |
| 11.46 | 3.32 | Cl p → K d 17%, Cl p → Rb d 14% and Cl p → V d 12% |

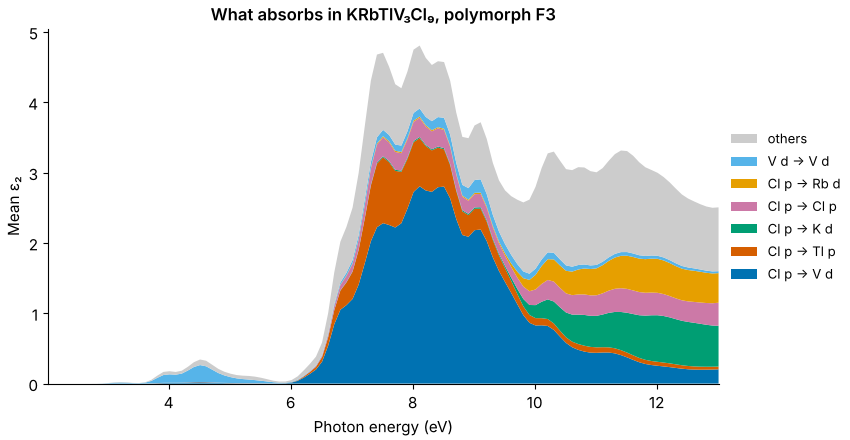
Ordering F3-448 (P1). The mean ε₂, moved up by 1.06 eV to HSE06's gap, smoothed by 0.1 eV and split by the shells on which its transitions start and end. The shares are those at the coarser mesh's points, by the states' weights in the atoms' spheres.

#### Energy loss and films

A fast electron loses energy in proportion to −Im(1/ε), which peaks at a plasmon, where ε₁ passes through zero. A peak at which ε₁ stays far from zero comes from transitions between bands, and the main plasmon can lie above the range shown. Local fields, which are left out, move such peaks, and transitions above 30 eV count here only by their static part. The curve is highest near the end of its range, and isn't reliable there, since local fields can damp such a rise strongly and the calculated bands are running out.

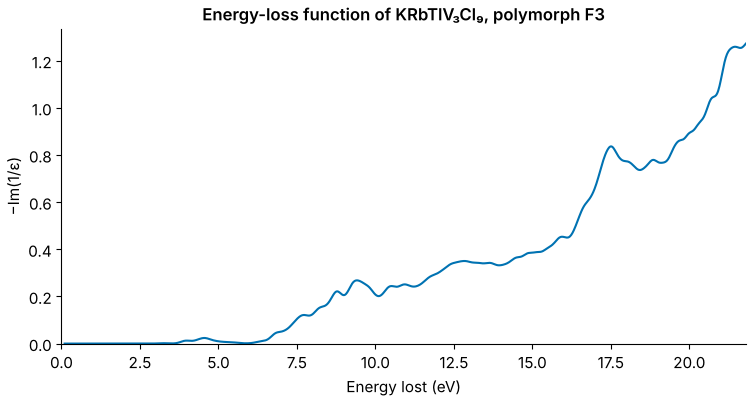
Ordering F3-448 (P1). The loss function of the mean permittivity, as fast electrons would see it at small angles, moved up by 1.06 eV to HSE06's gap, smoothed by 0.1 eV.

A free-standing film of thickness d passes the share |(1 − r²) e^(iδ) / (1 − r² e^(2iδ))|² of the light, with r = (√ε − 1)/(√ε + 1) and δ = 2π √ε d/λ. The table gives it in %, for the mean permittivity.

| Wavelength (nm) | 50 nm | 200 nm | 1000 nm |
| --- | --- | --- | --- |
| 193 | 53.0 | 30.0 | 0.6 |
| 248 | 76.7 | 58.5 | 12.7 |
| 355 | 68.2 | 91.7 | 73.5 |
| 405 | 69.2 | 89.0 | 74.3 |
| 486 | 73.4 | 70.5 | 71.4 |
| 589 | 78.3 | 84.3 | 88.9 |
| 656 | 81.1 | 95.8 | 71.7 |
| 1064 | 91.0 | 78.2 | 74.8 |
| 1550 | 95.4 | 72.6 | 78.9 |
| 2500 | 98.1 | 81.1 | 73.3 |

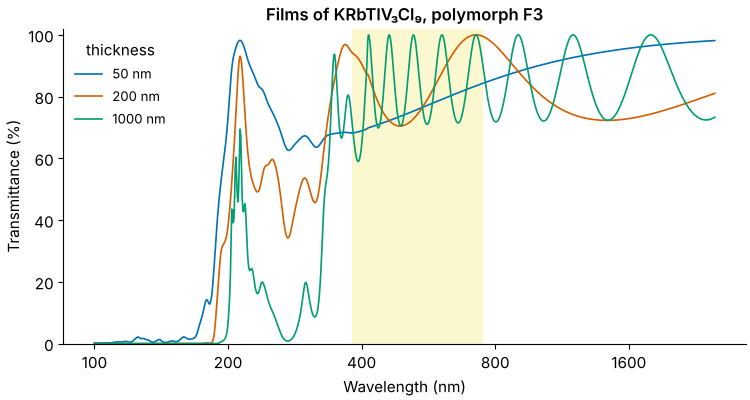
Ordering F3-448 (P1). The transmittance of free-standing films of fine grains, with their interference fringes, moved up by 1.06 eV to HSE06's gap. Yellow marks the visible range.

#### Refractive index

Under the gap the principal indices are the roots of the tensor's eigenvalues, and the birefringence is the greatest less the least. The lattice's part, which lowers the index in the infrared, is left out.

| Wavelength (nm) | Least | Middle | Greatest | Mean | Birefringence |
| --- | --- | --- | --- | --- | --- |
| 486 | 1.828 | 1.829 | 1.862 | 1.839 | 0.034 |
| 589 | 1.811 | 1.812 | 1.844 | 1.822 | 0.034 |
| 656 | 1.804 | 1.805 | 1.837 | 1.815 | 0.033 |
| 1064 | 1.788 | 1.789 | 1.821 | 1.799 | 0.033 |
| 1550 | 1.783 | 1.784 | 1.816 | 1.794 | 0.032 |
| 2500 | 1.781 | 1.781 | 1.813 | 1.792 | 0.032 |
| 5000 | 1.779 | 1.780 | 1.812 | 1.791 | 0.032 |

The Abbe number is (n₅₈₉ − 1)/(n₄₈₆ − n₆₅₆) = 0.8221/0.02400 = 34. Infrared phonons and excitons, which are missing, would both lower it.

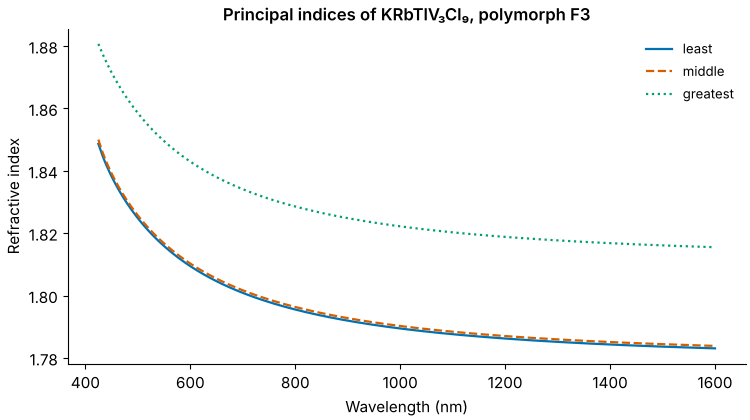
Ordering F3-448 (P1). The three principal refractive indices where the crystal doesn't absorb by direct transitions, moved up by 1.06 eV to HSE06's gap. The lattice's part is left out.

Up to 2.26 eV the mean permittivity fits Sellmeier's form n² = 2.0211 + 1.1836 λ²/(λ² − 0.03092), with λ in µm, and misses by 3.2e-05 as a root mean square. From it come the group index, n − λ dn/dλ, and the dispersion of the group velocity, λ³/(2πc²) d²n/dλ². The lattice's part, which turns the dispersion negative in the infrared, is left out.

| Wavelength (nm) | Index | Group index | Dispersion (fs²/mm) |
| --- | --- | --- | --- |
| 589 | 1.822 | 1.892 | 244 |
| 656 | 1.816 | 1.870 | 207 |
| 1064 | 1.799 | 1.818 | 111 |
| 1550 | 1.794 | 1.803 | 73 |
| 2500 | 1.792 | 1.795 | 44 |

#### As a solar absorber

A film of thickness d with a mirror behind it absorbs the share 1 − exp(−2αd) of each energy in the standard spectrum AM1.5G (ASTM G173, 1000 W/m²), which gives its short-circuit current J. Its dark current is taken as the emission of a perfect absorber with its gap of 2.9415 eV, without spin–orbit coupling, at 300 K: J₀ = 2πq (kT)³ (x² + 2x + 2) exp(−x)/(h³c²) = 1.39e-43 mA/cm², with q the electron's charge and x the gap over kT. So a weak edge lowers the current, and isn't allowed to raise the open-circuit voltage, V = kT ln(J/J₀ + 1)/q. The efficiency is the greatest power on the diode's curve, J × V × the fill factor, over the sunlight's. All the sunlight above the gap would give 2.2 mA/cm² and 5.3%, which is Shockley and Queisser's limit. Defects, reflection and transport are left out.

| Thickness (nm) | J (mA/cm²) | Share of the light above the gap (%) | V (V) | Fill factor | Efficiency (%) |
| --- | --- | --- | --- | --- | --- |
| 50 | 0.04 | 2 | 2.467 | 0.942 | 0.1 |
| 100 | 0.07 | 3 | 2.484 | 0.943 | 0.2 |
| 200 | 0.14 | 6 | 2.500 | 0.943 | 0.3 |
| 500 | 0.29 | 13 | 2.520 | 0.943 | 0.7 |
| 1000 | 0.49 | 22 | 2.533 | 0.943 | 1.2 |
| 2000 | 0.78 | 35 | 2.545 | 0.944 | 1.9 |
| 5000 | 1.24 | 56 | 2.557 | 0.944 | 3.0 |

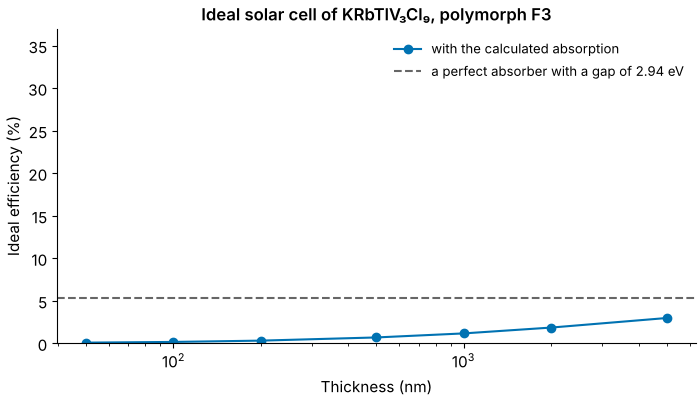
Ordering F3-448 (P1). An ideal solar cell's efficiency against the film's thickness, with two passes of the light and a perfect absorber's dark current.

#### Error bars

Each value was found again from the coarser mesh's spectrum, and with the gap raised by its own error bar. Its error bar is the root of the sum of the two changes' squares. That covers the sampling of the Brillouin zone alone, and not along a₂, where both meshes have the same count. The last column has each value with r²SCAN+rVV10+U's own gap, and so shows how much it hangs on the functional. Neither covers excitons, local fields or the lattice's motion.

|  | Finer mesh | Coarser mesh | Gap raised by its error bar | ± | Shifted by 0.72 eV | With no shift |
| --- | --- | --- | --- | --- | --- | --- |
| Mean electronic permittivity after the shift | 3.205 | 3.203 | 3.204 | 0.002 | 3.282 | 3.465 |
| Least principal permittivity | 3.165 | 3.159 | 3.165 | 0.006 | 3.241 | 3.419 |
| Greatest principal permittivity | 3.281 | 3.279 | 3.281 | 0.002 | 3.362 | 3.553 |
| Mean index at 589 nm | 1.8221 | 1.8216 | 1.8221 | 0.0005 | 1.8486 | – |
| Birefringence at 589 nm without local fields | 0.0336 | 0.0347 | 0.0336 | 0.0012 | 0.0344 | – |
| Abbe number | 34.3 | 34.2 | 34.3 | 0.0 | 28.4 | – |
| Energy at which absorption first reaches 1 per µm (eV) | 3.806 | 3.840 | 3.807 | 0.034 | 3.468 | 2.775 |
| Absorption 0.5 eV above the least direct gap (1/µm) | 0.04 | 0.02 | 0.04 | 0.02 | 0.03 | 0.03 |
| Absorption 1 eV above the least direct gap (1/µm) | 2.00 | 2.13 | 2.00 | 0.14 | 1.81 | 1.44 |
| Ideal solar efficiency of a 500 nm film (%) | 0.70 | 0.70 | 0.69 | 0.00 | 1.80 | 5.62 |
| Ideal solar efficiency of a 2 µm film (%) | 1.86 | 1.88 | 1.85 | 0.02 | 4.11 | 10.59 |
| Solar limit of a perfect absorber with the same gap (%) | 5.33 | 5.33 | 5.31 | 0.01 | 10.77 | 25.49 |
| Reflectance at 589 nm (%) | 8.49 | 8.48 | 8.49 | 0.01 | 8.87 | 9.85 |

The error bar of HSE06's gaps is the 0.0011 eV between its two meshes, and covers the mesh alone.

### Ordering F3-88 (P1)

#### Set-up

The cell has 60 atoms, and these vectors in Å, which fix the axes x, y and z and all fractional coordinates: a₁ = (11.8350, 0.0000, 0.0000); a₂ = (-0.0070, 12.3781, 0.0000); a₃ = (-5.9156, -5.7778, 10.2266). The ground state is that of r²SCAN+rVV10 in VASP, at 600 eV on a 2×2×2 mesh, with 540 valence electrons. A Hubbard U − J of 1 eV on the d shell of V is added, as calculated in VASP for this composition, chosen within the range tried to match HSE06's moment, and the structure is kept as it was relaxed, without a U and with the relaxation's own spins. The spins are parallel, as in the relaxation, which need not be the lowest order.

```
       N       E                     dE             d eps       ncg     rms          rms(c)
DAV:   1     0.108847725269E+05    0.10885E+05   -0.23562E+05 11895   0.177E+03
DAV:   2     0.208627040582E+04   -0.87985E+04   -0.83688E+04 17610   0.103E+03
DAV:   3    -0.462730718135E+03   -0.25490E+04   -0.24282E+04 21975   0.631E+02
DAV:   4    -0.910392164523E+03   -0.44766E+03   -0.43497E+03 22080   0.251E+02
DAV:   5    -0.979025759304E+03   -0.68634E+02   -0.66263E+02 22080   0.129E+02
DAV:   6    -0.995398778723E+03   -0.16373E+02   -0.15614E+02 22080   0.558E+01    0.720E+02
DAV:   7    -0.787934607257E+03    0.20746E+03   -0.26832E+02 19350   0.747E+01    0.255E+01
DAV:   8    -0.797557790861E+03   -0.96232E+01   -0.92982E+01 21495   0.349E+01    0.237E+01
DAV:   9    -0.803704919152E+03   -0.61471E+01   -0.36097E+01 22065   0.177E+01    0.107E+02
DAV:  10    -0.806626336959E+03   -0.29214E+01   -0.13691E+01 21585   0.138E+01    0.848E+01
DAV:  11    -0.807525547419E+03   -0.89921E+00   -0.63705E+00 21315   0.869E+00    0.610E+01
DAV:  12    -0.807981829161E+03   -0.45628E+00   -0.31463E+00 21255   0.608E+00    0.249E+01
DAV:  13    -0.808100545460E+03   -0.11872E+00   -0.95792E-01 21930   0.351E+00    0.150E+01
DAV:  14    -0.808113922342E+03   -0.13377E-01   -0.27192E-01 22080   0.167E+00    0.102E+01
DAV:  15    -0.808108922215E+03    0.50001E-02   -0.11902E-01 21735   0.112E+00    0.578E+00
DAV:  16    -0.808115246890E+03   -0.63247E-02   -0.53068E-02 21540   0.771E-01    0.589E-01
DAV:  17    -0.808116765294E+03   -0.15184E-02   -0.16462E-02 21975   0.427E-01    0.724E-01
DAV:  18    -0.808117253603E+03   -0.48831E-03   -0.61683E-03 22080   0.255E-01    0.608E-01
DAV:  19    -0.808117427865E+03   -0.17426E-03   -0.33428E-03 21480   0.197E-01    0.315E-01
DAV:  20    -0.808117484662E+03   -0.56797E-04   -0.18271E-03 20850   0.135E-01    0.465E-01
DAV:  21    -0.808117447520E+03    0.37142E-04   -0.53061E-04 16170   0.102E-01    0.393E-01
DAV:  22    -0.808117486251E+03   -0.38731E-04   -0.40400E-04 17505   0.775E-02    0.111E-01
DAV:  23    -0.808117504602E+03   -0.18350E-04   -0.11630E-04 11745   0.598E-02    0.631E-02
DAV:  24    -0.808117496251E+03    0.83509E-05   -0.70011E-05 10770   0.485E-02
   1 F= -.80811750E+03 E0= -.80811750E+03  d E =-.277060E-49  mag=    36.0004
```

Its density was then held while many empty bands were found on other meshes. ε₂ is the sum of the squared dipoles of all the vertical transitions at each energy, broadened by Gaussians of 0.1 eV, since tetrahedra need too much memory in so large a cell. This treats electrons and holes as independent, so it has no excitons, no local fields and no transitions that need a phonon. These are the optical run's main settings.

```
ENCUT = 600
NBANDS = 698
ISMEAR = 0
SIGMA = 0.1
ISPIN = 2
LDAU = True
LDAUL = -1 -1 2 -1 -1
LDAUU = 0 0 1 0 0
METAGGA = R2SCAN
LUSE_VDW = True
BPARAM = 11.95
CPARAM = 0.0093
ICHARG = 11
LOPTICS = True
OMEGAMAX = 120
NEDOS = 12001
CSHIFT = 1e-06
```

#### Convergence

On the 1×1×1 mesh VASP's real part begins with the static tensor:

```
  frequency dependent      REAL DIELECTRIC FUNCTION (independent particle, no local field effects) density-density
     E(ev)        X           Y           Z
    0.000000    3.417370    3.546793    3.418561
```

On the 2×1×2 mesh VASP's real part begins with the static tensor:

```
  frequency dependent      REAL DIELECTRIC FUNCTION (independent particle, no local field effects) density-density
     E(ev)        X           Y           Z
    0.000000    3.417935    3.550512    3.422521
```

| Mesh | Distinct points | Bands | Complete to (eV) | Least direct gap (eV) | ε₁(0) along x | Along y | Along z | Mean |
| --- | --- | --- | --- | --- | --- | --- | --- | --- |
| 1×1×1 | 1 | 720 | 20.87 | 2.082 | 3.417 | 3.547 | 3.418 | 3.461 |
| 2×1×2 | 4 | 720 | 20.76 | 2.000 | 3.418 | 3.550 | 3.422 | 3.463 |

A run is complete up to its top band's lowest level, measured from the valence top. VASP rounds the number of bands up to suit its processors, so two meshes can have unlike numbers. The finer mesh is the one used from here on. As a check, the static limit was also summed directly from the dipoles at the mesh's points, as ε = 1 + (8π e²/V) Σ w r²/ΔE, where r² is the squared dipole as a mean over x, y and z, with e² = 14.400 eV Å, V = 1498.15 Å³ and w each point's weight with its spins. That gives 3.463, against 3.464 from VASP. Up to 18 eV, where both runs are complete, this sum is 3.259 on the coarser mesh and 3.261 on the finer. The table shows how this sum and the oscillator strengths build up with the transitions' energy.

| Up to (eV) | ε₁(0) so far | Electrons' worth of strength |
| --- | --- | --- |
| 3 | 1.012 | 0.10 |
| 4 | 1.056 | 0.68 |
| 5 | 1.067 | 0.90 |
| 6 | 1.188 | 5.22 |
| 7 | 1.600 | 24.22 |
| 8 | 1.961 | 46.03 |
| 9 | 2.183 | 63.32 |
| 10 | 2.394 | 83.94 |
| 12 | 2.730 | 127.56 |
| 14 | 2.988 | 174.94 |
| 16 | 3.165 | 217.69 |
| 18 | 3.261 | 247.62 |
| 20 | 3.335 | 276.70 |
| 22 | 3.383 | 299.27 |
| 24 | 3.411 | 315.49 |
| 26 | 3.426 | 325.60 |
| 28 | 3.433 | 330.69 |
| 30 | 3.437 | 335.04 |
| all | 3.463 | 380.30 |

A complete set of bands would give about the cell's 540 electrons, so 160 are missing, all in transitions above 20.76 eV. One electron's strength at the energy ΔE adds (4π e² ħ²/mV)/ΔE² = 0.92 eV²/ΔE² to the static permittivity. So the permittivity here is too low, by at most 160 × 0.92/20.76² = 0.34, and by less as far as those transitions lie higher.

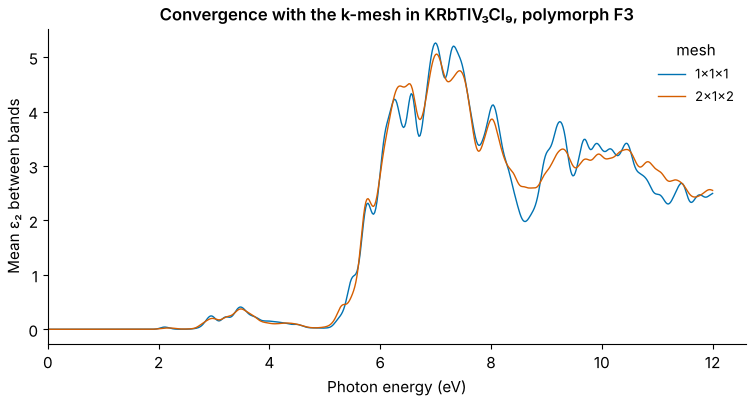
Ordering F3-88 (P1). The mean ε₂ of transitions between bands on each k-mesh, as calculated, with no shift and no further smoothing.

#### The gap

The band edges were sought on the finer mesh and in a further run at the held density, at Γ and at the points where the band edges lay without a U. These are VASP's levels in eV round the gap, where the edges and the least direct gap lie.

```
 spin component 1
 k-point     2 :       0.0000    0.0000    0.0000
  band No.  band energies     occupation
    287       3.9454      1.00000
    288       3.9551      1.00000
    289       6.0374      0.00000
    290       6.0507      0.00000
 spin component 2
 k-point     3 :       0.0000    0.0000    0.5000
  band No.  band energies     occupation
    251       0.6632      1.00000
    252       0.7150      1.00000
    253       5.8280      0.00000
    254       5.9939      0.00000
 spin component 1
 k-point     1 :       0.5000    0.0000    0.0000
  band No.  band energies     occupation
    287       3.9436      1.00000
    288       3.9519      1.00000
    289       5.9521      0.00000
    290       6.0852      0.00000
```

So r²SCAN+rVV10+U has the valence top at Γ, spin 1 and the conduction bottom at (0, 0, 0.5), spin 2, and its gap is 5.8280 − 3.9551 = 1.873 eV. The least direct gap is 2.000 eV, at (0.5, 0, 0), spin 1.

A semilocal functional tends to make gaps too narrow, so the levels were calculated again in the hybrid HSE06, with no U. A gap needs fewer k-points than a spectrum does. It was run at 500 eV on a 1×1×1 mesh, with the points where the band edges lay without a U added at no weight where the mesh lacks them. r²SCAN+U was run first with the same settings and no rVV10, to give the starting orbitals and a gap to compare with.

```
 spin component 1
 k-point     1 :       0.0000    0.0000    0.0000
  band No.  band energies     occupation
    287       3.9536      1.00000
    288       3.9634      1.00000
    289       6.0773      0.00000
    290       6.0957      0.00000
 k-point     2 :       0.0000    0.0000    0.3333
  band No.  band energies     occupation
    287       3.9510      1.00000
    288       3.9623      1.00000
    289       6.0235      0.00000
    290       6.0293      0.00000
 spin component 2
 k-point     1 :       0.0000    0.0000    0.0000
  band No.  band energies     occupation
    251       0.6924      1.00000
    252       0.7517      1.00000
    253       5.9437      0.00000
    254       6.0177      0.00000
 k-point     2 :       0.0000    0.0000    0.3333
  band No.  band energies     occupation
    251       0.6850      1.00000
    252       0.6993      1.00000
    253       5.8927      0.00000
    254       6.0333      0.00000
```

Its gap is 5.8927 − 3.9634 = 1.929 eV, and its least direct gap among these few points 2.061 eV. The hybrid then took these settings and cycles.

```
ENCUT = 500
NBANDS = 330
ISPIN = 2
GGA = PE
LHFCALC = True
HFSCREEN = 0.20787
PRECFOCK = Fast
```

```
       N       E                     dE             d eps       ncg     rms          rms(c)
DAV:   1    -0.392350207918E+03   -0.39235E+03   -0.80276E+00  3555   0.138E+01    0.719E+00
DAV:   2    -0.392449068014E+03   -0.98860E-01   -0.72202E-01  5190   0.449E+00    0.101E+01
DAV:   3    -0.392450281850E+03   -0.12138E-02   -0.83993E-02  5070   0.152E+00    0.820E+00
DAV:   4    -0.392448746192E+03    0.15357E-02   -0.18429E-02  3060   0.631E-01    0.662E+00
DAV:   5    -0.392447569306E+03    0.11769E-02   -0.86190E-03  2790   0.410E-01    0.512E+00
DAV:   6    -0.392446730152E+03    0.83915E-03   -0.41274E-03  2370   0.391E-01    0.403E+00
DAV:   7    -0.392446320174E+03    0.40998E-03   -0.35036E-03  2370   0.358E-01
   1 F= -.39244632E+03 E0= -.39244632E+03  d E =-.161795E-64  mag=    36.0000
```

These are its levels at every point that was run.

```
 spin component 1
 k-point     1 :       0.0000    0.0000    0.0000
  band No.  band energies     occupation
    287       3.1978      1.00000
    288       3.2087      1.00000
    289       6.4045      0.00000
    290       6.4078      0.00000
 k-point     2 :       0.0000    0.0000    0.3333
  band No.  band energies     occupation
    287       3.1952      1.00000
    288       3.2074      1.00000
    289       6.3362      0.00000
    290       6.3461      0.00000
 spin component 2
 k-point     1 :       0.0000    0.0000    0.0000
  band No.  band energies     occupation
    251       0.2486      1.00000
    252       0.2929      1.00000
    253       6.2069      0.00000
    254       6.2927      0.00000
 k-point     2 :       0.0000    0.0000    0.3333
  band No.  band energies     occupation
    251       0.2612      1.00000
    252       0.2813      1.00000
    253       6.1488      0.00000
    254       6.3032      0.00000
```

The valence top lies at Γ in spin 1 and the conduction bottom at (0, 0, 0.333) in spin 2, so the gap is 6.1488 − 3.2087 = 2.940 eV. Among these points the least direct gap is 3.129 eV, at (0, 0, 0.333). At the same settings the hybrid thus changes the gap by +1.011 eV. Those settings, with no rVV10, a lower cutoff and fewer points, take the gap from r²SCAN+rVV10+U's 1.873 to 1.929 eV, which no error bar here covers. Against the gap of the spectrum's own bands, HSE06's lies 2.9401 − 1.8729 = 1.0672 eV higher. Moving all their empty levels up by that puts their least direct gap at 2.000 + 1.067 = 3.07 eV.

These are the gaps within each spin, from the levels of those two runs.

| Spin | r²SCAN+U (eV) | HSE06 (eV) | Change |
| --- | --- | --- | --- |
| 1 | 2.060 | 3.128 | +1.068 |
| 2 | 5.141 | 5.856 | +0.715 |

So one shift doesn't suit every transition. The table of error bars also has the values with all of them moved by 0.715 eV, which shows what that could do to the permittivity and index, and doesn't apply to the edge.

For an error bar both were run again on a 1×1×2 mesh. First r²SCAN+U, then HSE06:

```
 spin component 1
 k-point     1 :       0.0000    0.0000    0.0000
  band No.  band energies     occupation
    287       3.9526      1.00000
    288       3.9627      1.00000
    289       6.0767      0.00000
    290       6.0952      0.00000
 spin component 2
 k-point     2 :       0.0000    0.0000    0.5000
  band No.  band energies     occupation
    251       0.6709      1.00000
    252       0.7233      1.00000
    253       5.8774      0.00000
    254       6.0350      0.00000
```

```
 spin component 1
 k-point     1 :       0.0000    0.0000    0.0000
  band No.  band energies     occupation
    287       3.1973      1.00000
    288       3.2081      1.00000
    289       6.4039      0.00000
    290       6.4074      0.00000
 spin component 2
 k-point     2 :       0.0000    0.0000    0.5000
  band No.  band energies     occupation
    251       0.2646      1.00000
    252       0.2969      1.00000
    253       6.1309      0.00000
    254       6.3043      0.00000
```

Here the gaps are 5.8774 − 3.9627 = 1.915 eV and 6.1309 − 3.2081 = 2.923 eV, so the hybrid's change is +1.008 eV. HSE06's gaps on the two meshes differ by |2.9401 − 2.9228| = 0.0173 eV.

Heavy atoms' orbitals make up part of the band edges, so r²SCAN+U was also run with spinors and spin–orbit coupling, self-consistently on a 1×1×1 mesh with the points where the band edges lay without a U added, and with the spins along z. These are the edges without the coupling, and then with it, where each level holds one electron.

```
 spin component 1
 k-point     1 :       0.0000    0.0000    0.0000
  band No.  band energies     occupation
    287       3.8196      1.00000
    288       3.8297      1.00000
    289       5.9436      0.00000
    290       5.9619      0.00000
 spin component 2
 k-point     2 :       0.0000    0.0000    0.3333
  band No.  band energies     occupation
    251       0.5513      1.00000
    252       0.5656      1.00000
    253       5.7590      0.00000
    254       5.8996      0.00000
```

```
 k-point     2 :       0.0000    0.0000    0.3333
  band No.  band energies     occupation
    537       3.0502      1.00000
    538       3.0643      1.00000
    539       3.0663      1.00000
    540       3.0678      1.00000
    541       5.5842      0.00000
    542       5.6336      0.00000
    543       5.6441      0.00000
    544       5.6975      0.00000
```

The gap goes from 5.7590 − 3.8297 = 1.929 eV to 5.5842 − 3.0678 = 2.516 eV, a change of +0.587 eV. Added to HSE06's gap, that gives 3.53 eV. The spectrum below leaves the coupling out.

#### Which transitions are allowed

A transition's oscillator strength along an axis is f = ΔE |r|² / (ħ²/2m), with r the dipole between its two states, read from VASP's file WAVEDER. It is added up over degenerate levels, for one spin. ħ²/2m is 3.810 eV Å². Here and below, physical constants are CODATA's. V1 is the highest filled band and C1 the lowest empty one. Here a transition counts as allowed if f reaches 0.05 along some axis, as forbidden if it stays under 0.001, and as weak in between. These are the lowest at the points of the further run, among those from at most the 11 highest filled bands to at most the 7 lowest empty ones, with r²SCAN+rVV10+U's own energies.

At (0.5, 0, 0):

| ΔE (eV) | Spin | From | To | r² along x, y, z (Å²) | f along x | f along y | f along z | Kind |
| --- | --- | --- | --- | --- | --- | --- | --- | --- |
| 2.000 | 1 | V1 (V d 97%) | C1 (V d 74% and Tl p 20%) | 0.0012, 0.0023, 0.0004 | 0.0006 | 0.0012 | 0.0002 | weak |
| 2.008 | 1 | V2 (V d 97%) | C1 (V d 74% and Tl p 20%) | 0.0008, 0.0017, 0.0003 | 0.0004 | 0.0009 | 0.0001 | forbidden |
| 2.036 | 1 | V3 (V d 97%) | C1 (V d 74% and Tl p 20%) | 0.0001, 0.0000, 0.0001 | 0.0001 | 0.0000 | 0.0000 | forbidden |
| 2.133 | 1 | V1 (V d 97%) | C2 (V d 71% and Tl p 20%) | 0.0030, 0.0000, 0.0005 | 0.0017 | 0.0000 | 0.0003 | weak |
| 2.142 | 1 | V2 (V d 97%) | C2 (V d 71% and Tl p 20%) | 0.0005, 0.0012, 0.0028 | 0.0003 | 0.0007 | 0.0016 | weak |
| 2.168 | 1 | V1 (V d 97%) | C3 (V d 74% and Tl p 18%) | 0.0015, 0.0006, 0.0005 | 0.0009 | 0.0003 | 0.0003 | forbidden |
| 2.169 | 1 | V3 (V d 97%) | C2 (V d 71% and Tl p 20%) | 0.0039, 0.0000, 0.0001 | 0.0022 | 0.0000 | 0.0001 | weak |
| 2.176 | 1 | V2 (V d 97%) | C3 (V d 74% and Tl p 18%) | 0.0021, 0.0001, 0.0043 | 0.0012 | 0.0001 | 0.0024 | weak |
| 2.204 | 1 | V3 (V d 97%) | C3 (V d 74% and Tl p 18%) | 0.0030, 0.0001, 0.0023 | 0.0017 | 0.0000 | 0.0013 | weak |
| 2.262 | 1 | V1 (V d 97%) | C4 (V d 69% and Tl p 20%) | 0.0028, 0.0022, 0.0036 | 0.0017 | 0.0013 | 0.0021 | weak |
| 2.270 | 1 | V2 (V d 97%) | C4 (V d 69% and Tl p 20%) | 0.0045, 0.0004, 0.0004 | 0.0027 | 0.0003 | 0.0002 | weak |
| 2.298 | 1 | V3 (V d 97%) | C4 (V d 69% and Tl p 20%) | 0.0007, 0.0003, 0.0086 | 0.0004 | 0.0001 | 0.0052 | weak |

At Γ:

| ΔE (eV) | Spin | From | To | r² along x, y, z (Å²) | f along x | f along y | f along z | Kind |
| --- | --- | --- | --- | --- | --- | --- | --- | --- |
| 2.082 | 1 | V1 (V d 97%) | C1 (V d 74% and Tl p 18%) | 0.0184, 0.0000, 0.0000 | 0.0101 | 0.0000 | 0.0000 | weak |
| 2.092 | 1 | V2 (V d 97%) | C1 (V d 74% and Tl p 18%) | 0.0019, 0.0000, 0.0000 | 0.0011 | 0.0000 | 0.0000 | weak |
| 2.096 | 1 | V1 (V d 97%) | C2 (V d 67% and Tl p 24%) | 0.0000, 0.0037, 0.0011 | 0.0000 | 0.0020 | 0.0006 | weak |
| 2.105 | 1 | V2 (V d 97%) | C2 (V d 67% and Tl p 24%) | 0.0000, 0.0004, 0.0105 | 0.0000 | 0.0002 | 0.0058 | weak |
| 2.124 | 1 | V1 (V d 97%) | C3 (V d 71% and Tl p 21%) | 0.0000, 0.0028, 0.0062 | 0.0000 | 0.0015 | 0.0034 | weak |
| 2.127 | 1 | V3 (V d 97%) | C1 (V d 74% and Tl p 18%) | 0.0006, 0.0001, 0.0001 | 0.0003 | 0.0001 | 0.0000 | forbidden |
| 2.133 | 1 | V2 (V d 97%) | C3 (V d 71% and Tl p 21%) | 0.0000, 0.0001, 0.0028 | 0.0000 | 0.0000 | 0.0015 | weak |
| 2.140 | 1 | V3 (V d 97%) | C2 (V d 67% and Tl p 24%) | 0.0000, 0.0001, 0.0032 | 0.0000 | 0.0000 | 0.0018 | weak |
| 2.168 | 1 | V3 (V d 97%) | C3 (V d 71% and Tl p 21%) | 0.0000, 0.0004, 0.0053 | 0.0000 | 0.0002 | 0.0030 | weak |
| 2.194 | 1 | V1 (V d 97%) | C4 (V d 70% and Tl p 21%) | 0.0000, 0.0001, 0.0000 | 0.0000 | 0.0000 | 0.0000 | forbidden |
| 2.204 | 1 | V2 (V d 97%) | C4 (V d 70% and Tl p 21%) | 0.0046, 0.0000, 0.0000 | 0.0027 | 0.0000 | 0.0000 | weak |
| 2.239 | 1 | V3 (V d 97%) | C4 (V d 70% and Tl p 21%) | 0.0015, 0.0000, 0.0000 | 0.0009 | 0.0000 | 0.0000 | forbidden |

At (0, 0, 0.333):

| ΔE (eV) | Spin | From | To | r² along x, y, z (Å²) | f along x | f along y | f along z | Kind |
| --- | --- | --- | --- | --- | --- | --- | --- | --- |
| 2.027 | 1 | V1 (V d 97%) | C1 (V d 73% and Tl p 20%) | 0.0031, 0.0001, 0.0003 | 0.0016 | 0.0001 | 0.0001 | weak |
| 2.033 | 1 | V1 (V d 97%) | C2 (V d 73% and Tl p 20%) | 0.0019, 0.0001, 0.0012 | 0.0010 | 0.0001 | 0.0006 | weak |
| 2.039 | 1 | V2 (V d 97%) | C1 (V d 73% and Tl p 20%) | 0.0032, 0.0001, 0.0010 | 0.0017 | 0.0000 | 0.0006 | weak |
| 2.045 | 1 | V2 (V d 97%) | C2 (V d 73% and Tl p 20%) | 0.0001, 0.0003, 0.0052 | 0.0000 | 0.0001 | 0.0028 | weak |
| 2.067 | 1 | V3 (V d 97%) | C1 (V d 73% and Tl p 20%) | 0.0000, 0.0000, 0.0004 | 0.0000 | 0.0000 | 0.0002 | forbidden |
| 2.072 | 1 | V3 (V d 97%) | C2 (V d 73% and Tl p 20%) | 0.0001, 0.0002, 0.0003 | 0.0001 | 0.0001 | 0.0002 | forbidden |
| 2.191 | 1 | V1 (V d 97%) | C3 (V d 65% and Tl p 25%) | 0.0006, 0.0068, 0.0022 | 0.0003 | 0.0039 | 0.0013 | weak |
| 2.202 | 1 | V2 (V d 97%) | C3 (V d 65% and Tl p 25%) | 0.0001, 0.0006, 0.0008 | 0.0000 | 0.0003 | 0.0005 | forbidden |
| 2.230 | 1 | V3 (V d 97%) | C3 (V d 65% and Tl p 25%) | 0.0000, 0.0002, 0.0117 | 0.0000 | 0.0001 | 0.0069 | weak |
| 2.232 | 1 | V1 (V d 97%) | C4 (V d 75% and Tl p 16%) | 0.0096, 0.0001, 0.0001 | 0.0056 | 0.0001 | 0.0001 | weak |
| 2.243 | 1 | V2 (V d 97%) | C4 (V d 75% and Tl p 16%) | 0.0029, 0.0001, 0.0003 | 0.0017 | 0.0000 | 0.0002 | weak |
| 2.271 | 1 | V3 (V d 97%) | C4 (V d 75% and Tl p 16%) | 0.0007, 0.0000, 0.0003 | 0.0004 | 0.0000 | 0.0002 | forbidden |

The lowest transition, at (0.5, 0, 0), goes from V d 97% to V d 74% and Tl p 20%. It is weak, with f = 0.001 along y. None of the transitions listed is allowed.

#### The spectrum

These are rows of VASP's imaginary part, every 0.1 eV and then every 0.5, on the 2×1×2 mesh, from just under the gap, before any shift.

```
  frequency dependent IMAGINARY DIELECTRIC FUNCTION (independent particle, no local field effects) density-density
     E(ev)      X         Y         Z
    1.800000    0.000059    0.000068    0.000028
    1.900000    0.001876    0.001554    0.000995
    2.000000    0.012161    0.006170    0.008284
    2.100000    0.025004    0.009295    0.024897
    2.200000    0.030324    0.009903    0.031502
    2.300000    0.018555    0.004947    0.021973
    2.400000    0.005153    0.002453    0.006644
    2.500000    0.005107    0.003744    0.005665
    2.600000    0.011265    0.006689    0.013807
    2.700000    0.059788    0.021230    0.049828
    2.800000    0.139588    0.073554    0.127163
    2.900000    0.182052    0.158707    0.194146
    3.000000    0.202244    0.160025    0.234234
    3.100000    0.209267    0.114838    0.190621
    3.200000    0.298670    0.084501    0.264741
    3.300000    0.348415    0.080473    0.321583
    3.400000    0.424300    0.155487    0.402702
    3.500000    0.428271    0.255958    0.434243
    3.600000    0.321996    0.271668    0.365731
    3.700000    0.253245    0.242698    0.272280
    3.800000    0.180719    0.187828    0.165738
    3.900000    0.125484    0.150665    0.113767
    4.000000    0.092652    0.132440    0.105579
    4.100000    0.083788    0.113360    0.104354
    4.200000    0.095864    0.118650    0.109149
    4.300000    0.106713    0.128502    0.107354
    4.400000    0.099533    0.126603    0.098609
    4.500000    0.085620    0.102248    0.089727
    4.600000    0.065579    0.054258    0.067444
    4.700000    0.047764    0.017443    0.047993
    4.800000    0.034457    0.014071    0.032716
    4.900000    0.043036    0.013649    0.032759
    5.000000    0.048393    0.032344    0.048499
    5.100000    0.082003    0.076139    0.102646
    5.200000    0.183321    0.262168    0.253625
    5.300000    0.234018    0.699982    0.361834
    5.400000    0.248655    0.854012    0.305072
    5.500000    0.362943    1.178968    0.386394
    5.600000    0.494767    2.152630    0.659659
    5.700000    0.903218    4.022002    1.365363
    5.800000    1.485082    4.158364    1.518226
    5.900000    1.978367    3.085785    1.809412
    6.000000    2.860325    3.010782    2.617687
    6.100000    3.472808    3.482115    3.530932
    6.200000    4.152670    4.005366    3.972787
    6.300000    4.262327    4.848214    4.108900
    6.400000    4.184780    5.110569    4.072643
    6.500000    4.279323    5.109186    4.124509
    6.600000    4.263446    4.399985    4.342489
    6.700000    4.129834    3.320281    4.144355
    6.800000    4.564326    3.323580    4.374435
    6.900000    5.049691    4.095823    4.927385
    7.000000    5.193631    4.675582    5.238518
    7.100000    4.829100    4.815046    4.957317
    7.200000    4.332165    4.714522    4.658366
    7.300000    4.171313    5.171709    4.474940
    7.400000    4.432545    5.427968    4.339561
    7.500000    4.838318    4.528883    4.634959
    7.600000    4.600704    3.316936    4.612253
    7.700000    3.842711    2.740548    3.919169
    7.800000    3.477781    3.010926    3.352124
    7.900000    3.430194    3.897872    3.392097
    8.000000    3.142323    5.133614    3.284356
    8.100000    2.662699    5.635372    2.725423
    8.200000    2.458690    4.849877    2.498845
    8.300000    2.628777    3.761123    2.625077
    8.400000    2.886074    2.837511    2.883724
    8.500000    2.740067    2.480655    2.792886
    8.600000    2.645852    2.479176    2.738207
    8.700000    2.586609    2.567165    2.640078
    8.800000    2.543103    2.635338    2.592332
    8.900000    2.552372    2.868439    2.720501
    9.000000    2.761662    3.044520    2.870344
    9.100000    2.755545    3.483557    2.921783
    9.200000    2.887101    3.757012    3.089621
    9.300000    3.285525    3.537562    3.106455
    9.400000    3.263176    3.205588    3.059686
    9.500000    2.974293    2.910101    3.052395
    9.600000    3.122933    2.736067    3.205965
    9.700000    3.447759    2.743040    3.212346
    9.800000    3.385053    2.755534    3.185568
    9.900000    3.397553    2.819035    3.380921
   10.000000    3.287739    2.913823    3.342407
   10.100000    3.153515    2.928087    3.317032
   10.200000    3.206310    3.041568    3.229931
   10.300000    3.247764    3.104201    3.359414
   10.400000    3.382844    3.083880    3.408801
   10.500000    3.465505    3.103394    3.244692
   10.600000    3.261569    3.040637    2.986633
   10.700000    3.004389    3.089505    2.873389
   10.800000    2.918903    3.410908    2.888323
   10.900000    2.754389    3.594878    2.741390
   11.000000    2.590450    3.589264    2.599378
   11.100000    2.492646    3.469327    2.562327
   11.200000    2.454306    3.220942    2.493524
   11.300000    2.579700    3.125136    2.511185
   11.400000    2.656407    2.961162    2.552456
   11.500000    2.619504    2.714370    2.500484
   11.600000    2.522139    2.485720    2.380066
   11.700000    2.493998    2.466155    2.347972
   11.800000    2.538117    2.515119    2.372971
   11.900000    2.605336    2.562952    2.483051
   12.000000    2.618864    2.474981    2.564651
   12.500000    2.536249    2.491031    2.679083
   13.000000    3.025546    2.469793    2.941167
   13.500000    2.860783    2.362476    2.873803
   14.000000    2.590645    2.402225    2.546836
   14.500000    2.280884    2.716878    2.335077
   15.000000    2.108769    2.316906    2.148810
   15.500000    1.678814    1.585858    1.668609
   16.000000    1.446188    1.163880    1.416723
   16.500000    1.219676    0.967268    1.273357
   17.000000    1.343190    1.293485    1.318319
   17.500000    1.391955    1.290432    1.287987
   18.000000    1.287741    1.273166    1.371174
   18.500000    1.088877    1.341989    1.207273
   19.000000    1.212609    1.097854    1.155994
   19.500000    1.058018    0.944652    1.058610
   20.000000    0.795180    0.867008    0.767442
   20.500000    0.839593    0.807809    0.824309
```

Every transition under 30 eV was moved up by the 1.067 eV that brings the gap to HSE06's, with its dipole kept, and ε₁ was found again. That takes the mean static permittivity from 3.46 to 3.20, with principal values from 3.16 to 3.28.

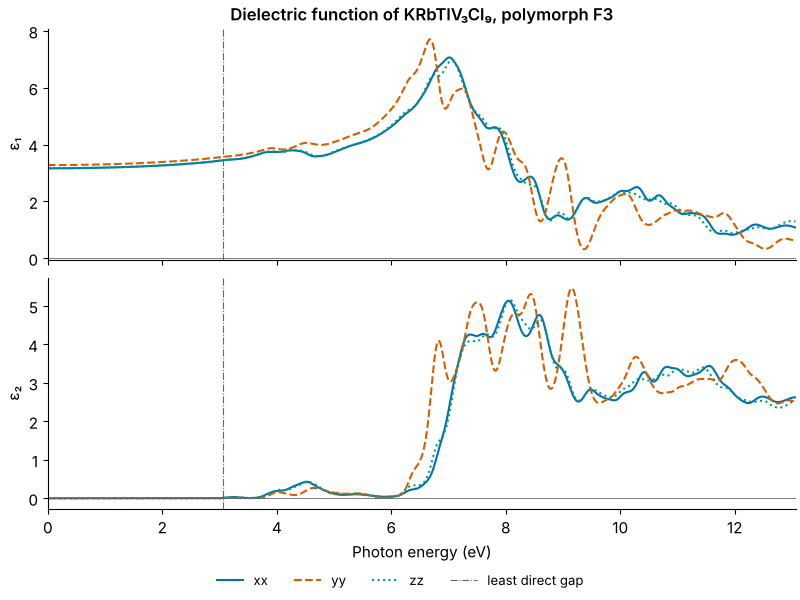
Ordering F3-88 (P1). The real (top) and imaginary (bottom) diagonal parts of the dielectric tensor from independent transitions in r²SCAN+rVV10+U, moved up by 1.07 eV to HSE06's gap, smoothed by 0.05 eV.

The table gives the tensor that results, in the axes above, each value as a mean over 0.02 eV. The complex index is n + ik = √ε, the absorption coefficient is α = 4πk/λ, and the reflectance face on is |(√ε − 1)/(√ε + 1)|². In the table n, k and α are those of the mean of the tensor's diagonal, and R is the mean over its three principal polarisations.

| Energy (eV) | ε₁ xx | ε₁ yy | ε₁ zz | ε₁ xy | ε₁ xz | ε₁ yz | ε₂ xx | ε₂ yy | ε₂ zz | ε₂ xy | ε₂ xz | ε₂ yz | n | k | α (1/µm) | R (%) |
| --- | --- | --- | --- | --- | --- | --- | --- | --- | --- | --- | --- | --- | --- | --- | --- | --- |
| 0.0 | 3.16 | 3.28 | 3.17 | 0.00 | 0.00 | -0.01 | 0.00 | 0.00 | 0.00 | 0.00 | 0.00 | 0.00 | 1.790 | 0.000 | 0.00 | 8.0 |
| 0.5 | 3.17 | 3.28 | 3.17 | 0.00 | 0.00 | -0.01 | 0.00 | 0.00 | 0.00 | 0.00 | 0.00 | 0.00 | 1.791 | 0.000 | 0.00 | 8.0 |
| 1.0 | 3.19 | 3.30 | 3.19 | 0.00 | 0.00 | -0.01 | 0.00 | 0.00 | 0.00 | 0.00 | 0.00 | 0.00 | 1.797 | 0.000 | 0.00 | 8.1 |
| 1.5 | 3.22 | 3.34 | 3.22 | 0.00 | 0.00 | -0.02 | 0.00 | 0.00 | 0.00 | 0.00 | 0.00 | 0.00 | 1.805 | 0.000 | 0.00 | 8.2 |
| 2.0 | 3.26 | 3.39 | 3.27 | 0.00 | 0.00 | -0.02 | 0.00 | 0.00 | 0.00 | 0.00 | 0.00 | 0.00 | 1.818 | 0.000 | 0.00 | 8.4 |
| 2.1 | 3.28 | 3.40 | 3.28 | 0.00 | 0.00 | -0.02 | 0.00 | 0.00 | 0.00 | 0.00 | 0.00 | 0.00 | 1.822 | 0.000 | 0.00 | 8.5 |
| 2.2 | 3.29 | 3.41 | 3.29 | 0.00 | 0.00 | -0.02 | 0.00 | 0.00 | 0.00 | 0.00 | 0.00 | 0.00 | 1.825 | 0.000 | 0.00 | 8.5 |
| 2.3 | 3.30 | 3.42 | 3.31 | 0.00 | 0.00 | -0.02 | 0.00 | 0.00 | 0.00 | 0.00 | 0.00 | 0.00 | 1.829 | 0.000 | 0.00 | 8.6 |
| 2.4 | 3.32 | 3.44 | 3.32 | 0.00 | 0.00 | -0.02 | 0.00 | 0.00 | 0.00 | 0.00 | 0.00 | 0.00 | 1.832 | 0.000 | 0.00 | 8.6 |
| 2.5 | 3.33 | 3.45 | 3.33 | 0.00 | 0.00 | -0.02 | 0.00 | 0.00 | 0.00 | 0.00 | 0.00 | 0.00 | 1.837 | 0.000 | 0.00 | 8.7 |
| 2.6 | 3.35 | 3.47 | 3.35 | 0.00 | 0.00 | -0.02 | 0.00 | 0.00 | 0.00 | 0.00 | 0.00 | 0.00 | 1.841 | 0.000 | 0.00 | 8.8 |
| 2.7 | 3.36 | 3.49 | 3.37 | 0.00 | 0.00 | -0.02 | 0.00 | 0.00 | 0.00 | 0.00 | 0.00 | 0.00 | 1.846 | 0.000 | 0.00 | 8.8 |
| 2.8 | 3.38 | 3.51 | 3.39 | 0.00 | 0.00 | -0.02 | 0.00 | 0.00 | 0.00 | 0.00 | 0.00 | 0.00 | 1.851 | 0.000 | 0.00 | 8.9 |
| 2.9 | 3.41 | 3.53 | 3.41 | 0.00 | 0.00 | -0.02 | 0.00 | 0.00 | 0.00 | 0.00 | 0.00 | 0.00 | 1.857 | 0.000 | 0.00 | 9.0 |
| 3.0 | 3.43 | 3.55 | 3.44 | 0.00 | 0.00 | -0.02 | 0.00 | 0.00 | 0.00 | 0.00 | 0.00 | 0.00 | 1.864 | 0.000 | 0.00 | 9.1 |
| 3.1 | 3.46 | 3.57 | 3.47 | 0.00 | 0.00 | -0.01 | 0.02 | 0.01 | 0.01 | 0.00 | 0.00 | 0.00 | 1.871 | 0.003 | 0.11 | 9.2 |
| 3.2 | 3.47 | 3.60 | 3.48 | 0.00 | 0.00 | -0.02 | 0.03 | 0.01 | 0.03 | 0.00 | 0.00 | 0.01 | 1.875 | 0.006 | 0.19 | 9.3 |
| 3.3 | 3.48 | 3.62 | 3.49 | 0.00 | 0.00 | -0.03 | 0.03 | 0.01 | 0.03 | 0.00 | 0.00 | 0.01 | 1.879 | 0.006 | 0.20 | 9.3 |
| 3.4 | 3.51 | 3.65 | 3.51 | 0.00 | 0.00 | -0.03 | 0.01 | 0.00 | 0.02 | 0.00 | 0.00 | 0.00 | 1.885 | 0.003 | 0.10 | 9.4 |
| 3.5 | 3.55 | 3.68 | 3.55 | 0.00 | 0.00 | -0.03 | 0.00 | 0.00 | 0.01 | 0.00 | 0.00 | 0.00 | 1.896 | 0.001 | 0.04 | 9.6 |
| 3.6 | 3.60 | 3.72 | 3.61 | 0.00 | 0.00 | -0.03 | 0.01 | 0.00 | 0.01 | 0.00 | 0.00 | 0.00 | 1.909 | 0.002 | 0.06 | 9.8 |
| 3.7 | 3.67 | 3.77 | 3.67 | 0.00 | 0.00 | -0.04 | 0.02 | 0.01 | 0.02 | 0.00 | 0.00 | 0.00 | 1.925 | 0.004 | 0.16 | 10.0 |
| 3.8 | 3.74 | 3.83 | 3.74 | 0.00 | 0.00 | -0.05 | 0.09 | 0.03 | 0.07 | 0.00 | 0.00 | -0.01 | 1.942 | 0.017 | 0.65 | 10.3 |
| 3.9 | 3.74 | 3.88 | 3.76 | 0.00 | 0.00 | -0.05 | 0.16 | 0.10 | 0.15 | 0.00 | 0.00 | -0.04 | 1.948 | 0.035 | 1.39 | 10.4 |
| 4.0 | 3.74 | 3.85 | 3.76 | -0.01 | 0.00 | -0.02 | 0.19 | 0.17 | 0.21 | 0.00 | 0.00 | -0.06 | 1.945 | 0.049 | 2.00 | 10.3 |
| 4.1 | 3.74 | 3.82 | 3.72 | 0.01 | 0.00 | 0.02 | 0.20 | 0.14 | 0.22 | -0.01 | 0.00 | -0.04 | 1.939 | 0.048 | 1.99 | 10.2 |
| 4.2 | 3.80 | 3.85 | 3.78 | 0.00 | 0.00 | 0.01 | 0.24 | 0.11 | 0.20 | 0.00 | 0.00 | -0.01 | 1.952 | 0.047 | 1.99 | 10.4 |
| 4.3 | 3.79 | 3.91 | 3.81 | 0.00 | 0.00 | 0.01 | 0.32 | 0.08 | 0.29 | 0.00 | 0.00 | 0.00 | 1.960 | 0.059 | 2.56 | 10.6 |
| 4.4 | 3.78 | 4.01 | 3.80 | 0.00 | 0.00 | 0.00 | 0.37 | 0.10 | 0.34 | 0.00 | 0.00 | 0.01 | 1.967 | 0.068 | 3.04 | 10.7 |
| 4.5 | 3.71 | 4.07 | 3.75 | 0.00 | 0.00 | -0.01 | 0.44 | 0.19 | 0.43 | 0.00 | 0.00 | 0.01 | 1.963 | 0.090 | 4.12 | 10.7 |
| 4.6 | 3.59 | 4.04 | 3.64 | 0.00 | 0.00 | -0.01 | 0.40 | 0.27 | 0.41 | 0.00 | 0.00 | 0.02 | 1.940 | 0.093 | 4.33 | 10.3 |
| 4.7 | 3.58 | 4.00 | 3.59 | 0.00 | 0.00 | -0.02 | 0.29 | 0.26 | 0.34 | 0.00 | -0.01 | 0.03 | 1.931 | 0.077 | 3.68 | 10.1 |
| 4.8 | 3.60 | 3.99 | 3.59 | 0.00 | 0.00 | -0.03 | 0.23 | 0.23 | 0.24 | 0.00 | 0.00 | 0.02 | 1.931 | 0.060 | 2.93 | 10.1 |
| 4.9 | 3.65 | 4.02 | 3.66 | 0.00 | 0.00 | -0.04 | 0.16 | 0.17 | 0.14 | 0.00 | 0.00 | 0.01 | 1.944 | 0.040 | 2.00 | 10.3 |
| 5.0 | 3.73 | 4.09 | 3.76 | 0.00 | 0.00 | -0.04 | 0.11 | 0.14 | 0.11 | 0.00 | 0.00 | 0.01 | 1.964 | 0.031 | 1.59 | 10.6 |
| 5.1 | 3.81 | 4.15 | 3.83 | 0.00 | 0.00 | -0.04 | 0.09 | 0.13 | 0.10 | 0.00 | 0.00 | 0.01 | 1.983 | 0.027 | 1.38 | 10.9 |
| 5.2 | 3.90 | 4.24 | 3.91 | 0.00 | 0.00 | -0.05 | 0.09 | 0.11 | 0.11 | 0.00 | 0.00 | 0.01 | 2.003 | 0.025 | 1.34 | 11.2 |
| 5.3 | 3.97 | 4.32 | 3.97 | 0.00 | 0.00 | -0.05 | 0.10 | 0.12 | 0.11 | 0.00 | 0.00 | 0.00 | 2.021 | 0.027 | 1.47 | 11.4 |
| 5.4 | 4.02 | 4.38 | 4.03 | 0.00 | -0.01 | -0.05 | 0.11 | 0.13 | 0.11 | 0.00 | 0.00 | 0.00 | 2.036 | 0.028 | 1.54 | 11.6 |
| 5.5 | 4.08 | 4.45 | 4.10 | 0.00 | 0.00 | -0.05 | 0.10 | 0.12 | 0.10 | 0.00 | 0.00 | 0.00 | 2.052 | 0.025 | 1.42 | 11.9 |
| 5.6 | 4.15 | 4.53 | 4.17 | 0.00 | 0.00 | -0.06 | 0.08 | 0.09 | 0.08 | 0.00 | 0.00 | 0.00 | 2.070 | 0.020 | 1.14 | 12.1 |
| 5.7 | 4.24 | 4.66 | 4.26 | 0.00 | 0.00 | -0.07 | 0.06 | 0.04 | 0.06 | 0.00 | 0.00 | 0.00 | 2.094 | 0.013 | 0.73 | 12.5 |
| 5.8 | 4.35 | 4.83 | 4.37 | 0.00 | 0.00 | -0.08 | 0.04 | 0.01 | 0.04 | 0.00 | 0.00 | 0.00 | 2.125 | 0.008 | 0.45 | 13.0 |
| 5.9 | 4.49 | 5.02 | 4.51 | 0.00 | 0.00 | -0.09 | 0.04 | 0.01 | 0.03 | 0.00 | 0.00 | 0.00 | 2.161 | 0.006 | 0.36 | 13.5 |
| 6.0 | 4.63 | 5.24 | 4.67 | 0.00 | 0.00 | -0.11 | 0.04 | 0.02 | 0.04 | 0.00 | 0.00 | 0.00 | 2.201 | 0.008 | 0.46 | 14.1 |
| 6.1 | 4.79 | 5.51 | 4.86 | 0.00 | -0.01 | -0.14 | 0.05 | 0.04 | 0.06 | 0.00 | 0.00 | -0.01 | 2.248 | 0.012 | 0.71 | 14.7 |
| 6.2 | 5.00 | 5.87 | 5.08 | 0.00 | -0.01 | -0.19 | 0.11 | 0.11 | 0.14 | 0.00 | 0.00 | -0.03 | 2.305 | 0.026 | 1.64 | 15.6 |
| 6.3 | 5.15 | 6.32 | 5.23 | 0.00 | -0.01 | -0.24 | 0.21 | 0.40 | 0.30 | 0.00 | -0.01 | -0.16 | 2.360 | 0.064 | 4.11 | 16.4 |
| 6.4 | 5.31 | 6.46 | 5.30 | 0.00 | 0.00 | -0.10 | 0.23 | 0.78 | 0.35 | 0.00 | -0.01 | -0.26 | 2.387 | 0.095 | 6.14 | 16.8 |
| 6.5 | 5.59 | 6.81 | 5.58 | -0.01 | 0.00 | -0.06 | 0.28 | 0.92 | 0.32 | -0.01 | 0.00 | -0.22 | 2.450 | 0.104 | 6.82 | 17.7 |
| 6.6 | 5.89 | 7.42 | 5.97 | 0.01 | -0.01 | 0.04 | 0.40 | 1.41 | 0.44 | -0.02 | 0.00 | -0.29 | 2.540 | 0.148 | 9.91 | 19.0 |
| 6.7 | 6.32 | 7.91 | 6.46 | 0.02 | -0.02 | 0.16 | 0.59 | 2.80 | 0.87 | -0.01 | -0.03 | -0.15 | 2.639 | 0.269 | 18.25 | 20.8 |
| 6.8 | 6.73 | 6.67 | 6.40 | 0.03 | 0.03 | 0.03 | 1.11 | 4.30 | 1.48 | 0.01 | -0.04 | -0.06 | 2.607 | 0.441 | 30.37 | 21.4 |
| 6.9 | 6.86 | 5.18 | 6.48 | 0.02 | 0.02 | 0.07 | 1.61 | 3.78 | 1.53 | 0.04 | 0.01 | -0.18 | 2.526 | 0.457 | 31.96 | 20.6 |
| 7.0 | 7.13 | 5.37 | 6.93 | -0.05 | 0.03 | 0.13 | 2.25 | 2.92 | 2.05 | 0.06 | -0.04 | -0.08 | 2.587 | 0.465 | 32.99 | 21.0 |
| 7.1 | 6.92 | 5.87 | 6.99 | -0.08 | 0.08 | 0.10 | 3.09 | 3.17 | 2.95 | -0.03 | 0.05 | -0.08 | 2.633 | 0.583 | 41.96 | 22.2 |
| 7.2 | 6.61 | 5.95 | 6.46 | 0.01 | -0.05 | 0.09 | 3.71 | 3.59 | 3.73 | -0.06 | 0.07 | -0.03 | 2.614 | 0.703 | 51.30 | 22.9 |
| 7.3 | 5.93 | 5.97 | 5.86 | 0.02 | -0.05 | 0.13 | 4.23 | 4.31 | 4.04 | 0.02 | -0.01 | -0.10 | 2.567 | 0.817 | 60.43 | 23.3 |
| 7.4 | 5.33 | 5.25 | 5.35 | -0.03 | -0.02 | 0.22 | 4.27 | 5.01 | 4.10 | -0.02 | -0.04 | 0.05 | 2.474 | 0.901 | 67.61 | 23.2 |
| 7.5 | 5.03 | 4.45 | 5.07 | 0.02 | 0.03 | 0.10 | 4.18 | 5.11 | 4.06 | -0.05 | -0.04 | 0.19 | 2.391 | 0.931 | 70.76 | 22.7 |
| 7.6 | 4.78 | 3.55 | 4.96 | 0.07 | 0.04 | -0.06 | 4.32 | 5.00 | 4.21 | 0.00 | 0.02 | 0.17 | 2.318 | 0.972 | 74.90 | 22.7 |
| 7.7 | 4.50 | 2.96 | 4.55 | 0.02 | 0.02 | -0.13 | 4.16 | 3.99 | 4.28 | 0.06 | 0.03 | 0.11 | 2.210 | 0.938 | 73.18 | 21.1 |
| 7.8 | 4.66 | 3.64 | 4.57 | -0.03 | 0.00 | -0.20 | 4.26 | 3.18 | 4.16 | 0.02 | 0.03 | 0.03 | 2.243 | 0.862 | 68.12 | 20.2 |
| 7.9 | 4.49 | 4.45 | 4.62 | 0.01 | -0.02 | -0.20 | 4.73 | 3.55 | 4.55 | -0.01 | 0.03 | -0.05 | 2.317 | 0.923 | 73.87 | 21.8 |
| 8.0 | 3.97 | 4.46 | 4.21 | 0.00 | -0.03 | -0.28 | 5.14 | 4.32 | 5.09 | 0.03 | 0.01 | -0.14 | 2.306 | 1.052 | 85.27 | 23.4 |
| 8.1 | 3.19 | 3.97 | 3.39 | -0.02 | -0.02 | -0.20 | 5.12 | 4.80 | 5.22 | 0.01 | -0.01 | -0.40 | 2.199 | 1.148 | 94.22 | 23.9 |
| 8.2 | 2.68 | 3.46 | 2.89 | -0.02 | -0.01 | 0.08 | 4.66 | 4.77 | 4.82 | 0.00 | 0.00 | -0.49 | 2.078 | 1.144 | 95.04 | 22.9 |
| 8.3 | 2.69 | 3.40 | 2.73 | -0.01 | -0.02 | 0.35 | 4.23 | 4.80 | 4.61 | -0.03 | 0.00 | -0.33 | 2.044 | 1.112 | 93.58 | 22.2 |
| 8.4 | 2.89 | 2.96 | 2.56 | 0.03 | -0.03 | 0.35 | 4.20 | 5.34 | 4.40 | 0.00 | -0.02 | -0.07 | 2.028 | 1.145 | 97.48 | 22.6 |
| 8.5 | 2.83 | 1.78 | 2.61 | 0.00 | 0.00 | 0.26 | 4.59 | 5.24 | 4.42 | 0.01 | -0.04 | 0.08 | 1.966 | 1.208 | 104.04 | 23.5 |
| 8.6 | 2.14 | 1.16 | 2.21 | 0.01 | 0.04 | 0.10 | 4.86 | 4.09 | 4.70 | 0.01 | -0.01 | 0.11 | 1.836 | 1.239 | 108.01 | 23.5 |
| 8.7 | 1.40 | 1.61 | 1.47 | 0.00 | 0.01 | 0.05 | 4.37 | 3.04 | 4.43 | 0.02 | 0.03 | 0.03 | 1.691 | 1.168 | 102.95 | 21.2 |
| 8.8 | 1.37 | 2.56 | 1.27 | -0.03 | -0.01 | 0.05 | 3.66 | 2.75 | 3.66 | 0.01 | 0.00 | 0.02 | 1.659 | 1.011 | 90.17 | 18.5 |
| 8.9 | 1.56 | 3.37 | 1.61 | -0.01 | 0.00 | 0.03 | 3.48 | 3.25 | 3.33 | -0.02 | -0.01 | 0.02 | 1.757 | 0.954 | 86.06 | 18.1 |
| 9.0 | 1.42 | 3.63 | 1.61 | 0.01 | 0.01 | 0.00 | 3.35 | 4.30 | 3.41 | -0.01 | 0.00 | -0.04 | 1.806 | 1.021 | 93.10 | 19.5 |
| 9.1 | 1.32 | 2.81 | 1.31 | 0.01 | 0.00 | 0.04 | 2.98 | 5.45 | 3.12 | 0.00 | 0.00 | -0.09 | 1.742 | 1.105 | 101.94 | 20.1 |
| 9.2 | 1.56 | 1.28 | 1.53 | 0.02 | 0.00 | 0.12 | 2.56 | 5.45 | 2.59 | 0.00 | 0.00 | -0.10 | 1.624 | 1.087 | 101.39 | 18.7 |
| 9.3 | 1.97 | 0.39 | 1.95 | 0.01 | 0.01 | 0.16 | 2.48 | 4.50 | 2.51 | 0.03 | 0.00 | 0.00 | 1.567 | 1.009 | 95.14 | 18.0 |
| 9.4 | 2.18 | 0.26 | 2.19 | -0.02 | 0.01 | 0.09 | 2.74 | 3.42 | 2.72 | 0.01 | 0.00 | 0.03 | 1.562 | 0.947 | 90.27 | 17.5 |
| 9.5 | 1.98 | 0.74 | 2.03 | 0.00 | 0.01 | 0.07 | 2.87 | 2.67 | 2.90 | -0.01 | 0.01 | 0.01 | 1.551 | 0.906 | 87.25 | 15.9 |
| 9.6 | 1.95 | 1.30 | 1.99 | 0.01 | -0.02 | 0.07 | 2.69 | 2.45 | 2.76 | 0.02 | 0.01 | -0.01 | 1.566 | 0.841 | 81.84 | 14.2 |
| 9.7 | 2.00 | 1.68 | 2.01 | -0.02 | 0.01 | 0.10 | 2.62 | 2.51 | 2.70 | 0.01 | -0.02 | 0.00 | 1.600 | 0.815 | 80.13 | 13.8 |
| 9.8 | 2.10 | 1.89 | 2.10 | -0.01 | 0.01 | 0.09 | 2.58 | 2.58 | 2.62 | 0.00 | 0.03 | 0.02 | 1.632 | 0.795 | 79.00 | 13.7 |
| 9.9 | 2.20 | 2.12 | 2.25 | -0.01 | -0.03 | 0.09 | 2.52 | 2.71 | 2.62 | 0.00 | 0.01 | 0.02 | 1.674 | 0.782 | 78.44 | 13.7 |
| 10.0 | 2.40 | 2.20 | 2.35 | -0.01 | -0.03 | 0.09 | 2.64 | 2.93 | 2.78 | 0.00 | -0.02 | 0.02 | 1.723 | 0.808 | 81.93 | 14.6 |
| 10.1 | 2.34 | 2.30 | 2.30 | -0.02 | 0.01 | 0.14 | 2.77 | 3.17 | 2.88 | 0.00 | -0.03 | 0.01 | 1.740 | 0.844 | 86.38 | 15.3 |
| 10.2 | 2.42 | 2.12 | 2.33 | -0.01 | 0.00 | 0.18 | 2.77 | 3.60 | 2.97 | -0.02 | 0.01 | 0.14 | 1.755 | 0.888 | 91.79 | 16.2 |
| 10.3 | 2.55 | 1.60 | 2.21 | 0.01 | -0.02 | 0.02 | 3.00 | 3.72 | 3.11 | -0.02 | -0.02 | 0.22 | 1.736 | 0.944 | 98.55 | 17.3 |
| 10.4 | 2.29 | 1.25 | 2.08 | 0.02 | 0.01 | -0.08 | 3.35 | 3.44 | 3.10 | 0.00 | -0.02 | 0.13 | 1.682 | 0.979 | 103.17 | 17.7 |
| 10.5 | 1.96 | 1.15 | 2.05 | 0.00 | 0.02 | -0.08 | 3.15 | 3.10 | 3.05 | 0.01 | -0.02 | 0.04 | 1.622 | 0.955 | 101.65 | 16.9 |
| 10.6 | 2.14 | 1.25 | 2.11 | -0.02 | 0.01 | -0.05 | 2.98 | 2.84 | 3.09 | -0.01 | 0.00 | 0.00 | 1.631 | 0.910 | 97.73 | 16.0 |
| 10.7 | 2.26 | 1.42 | 2.01 | 0.01 | 0.02 | -0.04 | 3.25 | 2.72 | 3.25 | -0.02 | 0.00 | 0.00 | 1.659 | 0.926 | 100.39 | 16.4 |
| 10.8 | 1.97 | 1.56 | 1.88 | 0.02 | 0.01 | -0.04 | 3.45 | 2.75 | 3.16 | 0.00 | 0.01 | -0.04 | 1.645 | 0.949 | 103.93 | 16.7 |
| 10.9 | 1.81 | 1.62 | 1.96 | 0.01 | 0.00 | 0.04 | 3.37 | 2.75 | 3.25 | 0.02 | 0.00 | -0.04 | 1.643 | 0.950 | 104.99 | 16.7 |
| 11.0 | 1.65 | 1.72 | 1.76 | -0.03 | 0.00 | 0.01 | 3.38 | 2.88 | 3.39 | 0.00 | 0.00 | 0.03 | 1.636 | 0.983 | 109.61 | 17.3 |
| 11.1 | 1.52 | 1.65 | 1.62 | 0.01 | 0.02 | -0.01 | 3.22 | 2.91 | 3.33 | -0.02 | -0.01 | -0.04 | 1.601 | 0.985 | 110.78 | 17.2 |
| 11.2 | 1.60 | 1.69 | 1.50 | 0.01 | 0.02 | 0.03 | 3.16 | 2.97 | 3.28 | 0.00 | 0.03 | -0.01 | 1.600 | 0.980 | 111.29 | 17.1 |
| 11.3 | 1.58 | 1.65 | 1.53 | 0.02 | -0.02 | -0.01 | 3.22 | 3.06 | 3.25 | -0.01 | 0.02 | -0.03 | 1.602 | 0.991 | 113.54 | 17.4 |
| 11.4 | 1.55 | 1.54 | 1.40 | 0.02 | 0.01 | 0.04 | 3.28 | 3.11 | 3.41 | 0.03 | 0.01 | -0.05 | 1.595 | 1.023 | 118.22 | 18.0 |
| 11.5 | 1.42 | 1.50 | 1.12 | 0.00 | -0.01 | 0.05 | 3.43 | 3.09 | 3.38 | 0.02 | 0.03 | -0.05 | 1.567 | 1.054 | 122.81 | 18.6 |
| 11.6 | 1.07 | 1.43 | 0.91 | 0.00 | -0.03 | 0.11 | 3.45 | 3.11 | 3.16 | 0.03 | 0.00 | -0.04 | 1.512 | 1.071 | 125.89 | 19.0 |
| 11.7 | 0.85 | 1.46 | 0.92 | -0.03 | -0.01 | 0.12 | 3.17 | 3.02 | 2.92 | 0.02 | -0.01 | 0.03 | 1.466 | 1.036 | 122.82 | 18.2 |
| 11.8 | 0.88 | 1.63 | 1.00 | -0.03 | -0.01 | 0.05 | 2.96 | 3.17 | 2.87 | 0.00 | 0.00 | 0.07 | 1.481 | 1.013 | 121.11 | 17.7 |
| 11.9 | 0.84 | 1.49 | 0.92 | -0.03 | -0.01 | 0.03 | 2.88 | 3.49 | 2.86 | -0.02 | -0.02 | 0.02 | 1.474 | 1.044 | 125.95 | 18.3 |
| 12.0 | 0.82 | 1.17 | 0.87 | 0.00 | 0.03 | 0.03 | 2.68 | 3.61 | 2.67 | -0.04 | -0.02 | 0.00 | 1.430 | 1.045 | 127.05 | 18.2 |
| 12.1 | 0.91 | 0.86 | 0.97 | 0.01 | 0.01 | 0.07 | 2.56 | 3.57 | 2.59 | -0.01 | 0.03 | -0.04 | 1.407 | 1.033 | 126.72 | 17.8 |
| 12.2 | 1.01 | 0.59 | 0.99 | 0.00 | -0.02 | 0.15 | 2.47 | 3.38 | 2.54 | -0.02 | 0.02 | 0.01 | 1.376 | 1.016 | 125.59 | 17.5 |
| 12.3 | 1.17 | 0.55 | 1.06 | 0.03 | -0.03 | 0.12 | 2.48 | 3.18 | 2.50 | -0.02 | -0.01 | 0.11 | 1.378 | 0.987 | 122.99 | 16.9 |
| 12.4 | 1.19 | 0.44 | 1.10 | 0.03 | 0.00 | 0.04 | 2.62 | 3.10 | 2.51 | 0.02 | -0.01 | 0.10 | 1.378 | 0.995 | 125.11 | 17.2 |
| 12.5 | 1.10 | 0.33 | 1.07 | -0.01 | 0.00 | 0.05 | 2.65 | 2.88 | 2.55 | 0.03 | 0.00 | 0.08 | 1.351 | 0.997 | 126.28 | 17.4 |
| 12.6 | 1.03 | 0.34 | 1.01 | -0.02 | -0.01 | 0.05 | 2.59 | 2.63 | 2.46 | 0.00 | 0.00 | 0.10 | 1.318 | 0.972 | 124.12 | 16.8 |
| 12.7 | 1.06 | 0.51 | 1.08 | 0.00 | -0.01 | 0.03 | 2.50 | 2.46 | 2.36 | -0.01 | -0.01 | 0.10 | 1.319 | 0.925 | 119.10 | 15.5 |
| 12.8 | 1.13 | 0.66 | 1.19 | 0.00 | 0.01 | 0.01 | 2.50 | 2.47 | 2.35 | 0.01 | -0.01 | 0.11 | 1.347 | 0.906 | 117.50 | 15.0 |
| 12.9 | 1.16 | 0.70 | 1.29 | -0.02 | -0.01 | -0.02 | 2.55 | 2.54 | 2.40 | 0.00 | 0.01 | 0.10 | 1.372 | 0.911 | 119.16 | 15.1 |
| 13.0 | 1.12 | 0.63 | 1.31 | 0.01 | -0.01 | -0.03 | 2.63 | 2.55 | 2.52 | -0.01 | -0.03 | 0.08 | 1.375 | 0.932 | 122.80 | 15.7 |
| 13.5 | 1.12 | 0.62 | 1.12 | 0.01 | -0.01 | -0.05 | 2.47 | 2.51 | 2.67 | -0.02 | -0.01 | 0.05 | 1.356 | 0.941 | 128.71 | 15.9 |
| 14.0 | 1.03 | 0.73 | 0.83 | -0.01 | 0.04 | -0.08 | 2.97 | 2.45 | 3.01 | 0.01 | -0.03 | 0.08 | 1.378 | 1.019 | 144.63 | 17.7 |
| 14.5 | 0.55 | 0.57 | 0.46 | 0.01 | 0.02 | -0.06 | 2.86 | 2.37 | 2.91 | 0.04 | -0.03 | -0.02 | 1.283 | 1.058 | 155.45 | 18.9 |
| 15.0 | 0.12 | 0.56 | 0.08 | 0.02 | -0.02 | -0.04 | 2.62 | 2.37 | 2.59 | 0.03 | -0.01 | 0.02 | 1.182 | 1.069 | 162.56 | 20.0 |
| 15.5 | -0.09 | 0.24 | -0.02 | -0.03 | -0.02 | -0.03 | 2.30 | 2.73 | 2.38 | -0.01 | -0.02 | 0.00 | 1.122 | 1.101 | 172.98 | 21.6 |
| 16.0 | -0.10 | -0.47 | -0.01 | -0.01 | 0.00 | 0.03 | 2.08 | 2.39 | 2.09 | -0.01 | 0.00 | 0.00 | 1.000 | 1.092 | 177.15 | 22.9 |
| 16.5 | -0.32 | -0.64 | -0.38 | 0.01 | -0.01 | -0.01 | 1.75 | 1.66 | 1.75 | 0.01 | 0.01 | 0.05 | 0.817 | 1.054 | 176.32 | 26.1 |
| 17.0 | -0.29 | -0.47 | -0.27 | 0.00 | 0.01 | -0.06 | 1.51 | 1.23 | 1.47 | 0.01 | 0.00 | 0.00 | 0.743 | 0.945 | 162.90 | 24.7 |
| 17.5 | -0.05 | -0.01 | 0.02 | 0.00 | -0.01 | -0.09 | 1.25 | 0.99 | 1.26 | 0.01 | 0.01 | -0.02 | 0.760 | 0.768 | 136.28 | 17.7 |
| 18.0 | 0.16 | 0.25 | 0.09 | -0.01 | 0.02 | 0.04 | 1.33 | 1.27 | 1.32 | -0.01 | -0.02 | -0.11 | 0.864 | 0.758 | 138.34 | 14.6 |
| 18.5 | 0.02 | 0.12 | 0.13 | 0.02 | -0.02 | 0.05 | 1.43 | 1.31 | 1.30 | -0.01 | 0.01 | 0.05 | 0.848 | 0.794 | 148.90 | 16.2 |
| 19.0 | 0.05 | 0.14 | 0.07 | 0.01 | 0.01 | -0.06 | 1.28 | 1.29 | 1.38 | 0.01 | 0.01 | 0.00 | 0.840 | 0.785 | 151.15 | 16.1 |
| 19.5 | 0.01 | -0.08 | -0.02 | 0.01 | -0.02 | 0.02 | 1.10 | 1.43 | 1.20 | -0.01 | 0.00 | -0.03 | 0.777 | 0.797 | 157.59 | 18.1 |
| 20.0 | 0.07 | -0.08 | -0.06 | 0.00 | 0.02 | 0.03 | 1.21 | 1.12 | 1.17 | 0.01 | 0.01 | -0.01 | 0.756 | 0.773 | 156.63 | 17.9 |
| 20.5 | -0.15 | -0.05 | -0.09 | 0.00 | 0.01 | 0.02 | 1.12 | 0.96 | 1.06 | 0.00 | 0.00 | -0.01 | 0.691 | 0.757 | 157.26 | 19.5 |
| 21.0 | -0.10 | -0.10 | -0.10 | -0.01 | 0.00 | 0.01 | 0.81 | 0.89 | 0.79 | 0.00 | 0.01 | 0.04 | 0.606 | 0.684 | 145.62 | 20.5 |
| 21.5 | 0.05 | -0.03 | 0.06 | -0.01 | -0.01 | -0.01 | 0.84 | 0.81 | 0.80 | -0.01 | -0.01 | -0.01 | 0.649 | 0.630 | 137.32 | 16.7 |

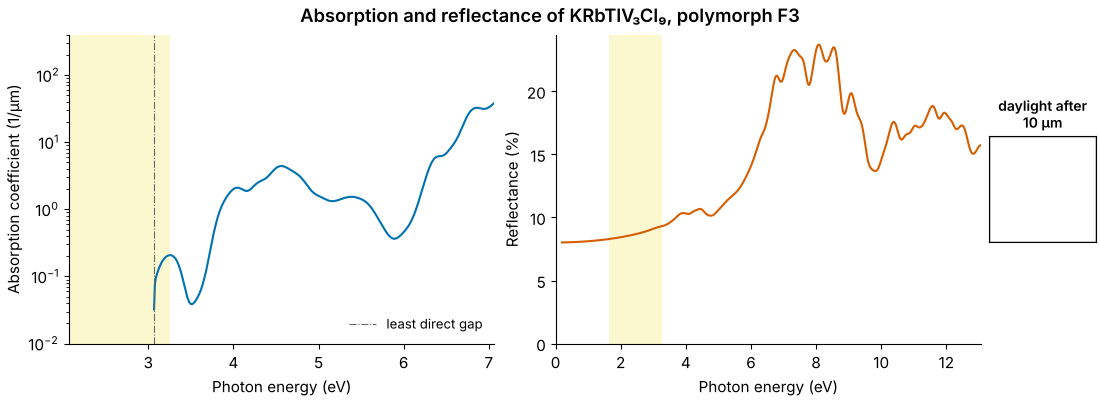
Ordering F3-88 (P1). The absorption coefficient of the mean permittivity (left), and the reflectance face on as a mean over polarisations, smoothed by 0.05 eV (middle), moved up by 1.07 eV to HSE06's gap. Yellow marks the visible range. The square is the colour of daylight after 10 µm of the crystal, with no loss to reflection.

Daylight that has passed 10 µm of the crystal has the CIELAB coordinates L* 100, a* 0, b* 0, which is colourless. With no shift it has L* 74, a* -8, b* 46, which is yellow. Daylight and the eye are the CIE's standards, D65 and the observer of 1931. Excitons, which are left out, absorb below the gap, and so could colour it.

These are the most prominent peaks of the mean ε₂ between bands below 13 eV, after smoothing by 0.1 eV. The shares are those of the transitions within 0.25 eV of each, by the shells on which they start and end.

| Energy (eV) | ε₂ | Largest shares |
| --- | --- | --- |
| 4.56 | 0.33 | V d → V d 71% and V d → Tl p 11% |
| 8.10 | 4.85 | Cl p → V d 59% and Cl p → Tl p 14% |
| 11.46 | 3.26 | Cl p → K d 17%, Cl p → Rb d 15% and Cl p → V d 12% |

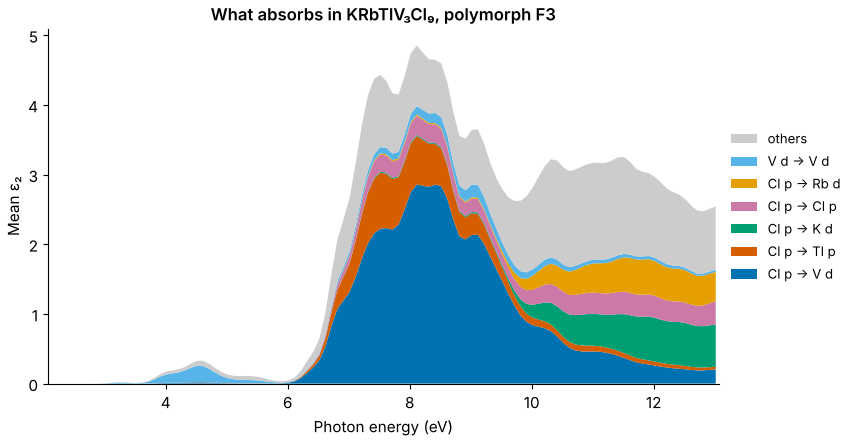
Ordering F3-88 (P1). The mean ε₂, moved up by 1.07 eV to HSE06's gap, smoothed by 0.1 eV and split by the shells on which its transitions start and end. The shares are those at the coarser mesh's points, by the states' weights in the atoms' spheres.

#### Energy loss and films

A fast electron loses energy in proportion to −Im(1/ε), which peaks at a plasmon, where ε₁ passes through zero. A peak at which ε₁ stays far from zero comes from transitions between bands, and the main plasmon can lie above the range shown. Local fields, which are left out, move such peaks, and transitions above 30 eV count here only by their static part. The curve is highest near the end of its range, and isn't reliable there, since local fields can damp such a rise strongly and the calculated bands are running out.

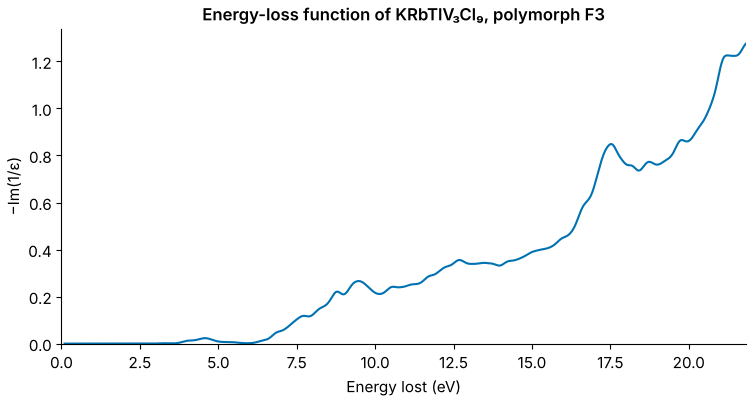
Ordering F3-88 (P1). The loss function of the mean permittivity, as fast electrons would see it at small angles, moved up by 1.07 eV to HSE06's gap, smoothed by 0.1 eV.

A free-standing film of thickness d passes the share |(1 − r²) e^(iδ) / (1 − r² e^(2iδ))|² of the light, with r = (√ε − 1)/(√ε + 1) and δ = 2π √ε d/λ. The table gives it in %, for the mean permittivity.

| Wavelength (nm) | 50 nm | 200 nm | 1000 nm |
| --- | --- | --- | --- |
| 193 | 49.5 | 22.1 | 0.1 |
| 248 | 77.7 | 62.2 | 16.8 |
| 355 | 68.3 | 91.8 | 72.2 |
| 405 | 69.5 | 91.0 | 83.6 |
| 486 | 73.5 | 70.5 | 71.4 |
| 589 | 78.4 | 84.3 | 89.1 |
| 656 | 81.1 | 95.9 | 71.7 |
| 1064 | 91.0 | 78.2 | 74.9 |
| 1550 | 95.4 | 72.6 | 78.9 |
| 2500 | 98.1 | 81.1 | 73.3 |

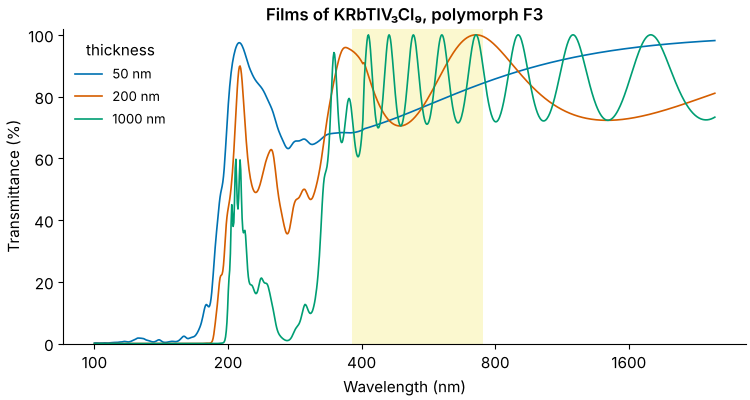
Ordering F3-88 (P1). The transmittance of free-standing films of fine grains, with their interference fringes, moved up by 1.07 eV to HSE06's gap. Yellow marks the visible range.

#### Refractive index

Under the gap the principal indices are the roots of the tensor's eigenvalues, and the birefringence is the greatest less the least. The lattice's part, which lowers the index in the infrared, is left out.

| Wavelength (nm) | Least | Middle | Greatest | Mean | Birefringence |
| --- | --- | --- | --- | --- | --- |
| 486 | 1.827 | 1.828 | 1.861 | 1.839 | 0.034 |
| 589 | 1.810 | 1.811 | 1.844 | 1.822 | 0.034 |
| 656 | 1.804 | 1.804 | 1.837 | 1.815 | 0.034 |
| 1064 | 1.788 | 1.788 | 1.821 | 1.799 | 0.033 |
| 1550 | 1.783 | 1.783 | 1.816 | 1.794 | 0.033 |
| 2500 | 1.780 | 1.781 | 1.813 | 1.791 | 0.033 |
| 5000 | 1.779 | 1.780 | 1.812 | 1.790 | 0.033 |

The Abbe number is (n₅₈₉ − 1)/(n₄₈₆ − n₆₅₆) = 0.8216/0.02379 = 35. Infrared phonons and excitons, which are missing, would both lower it.

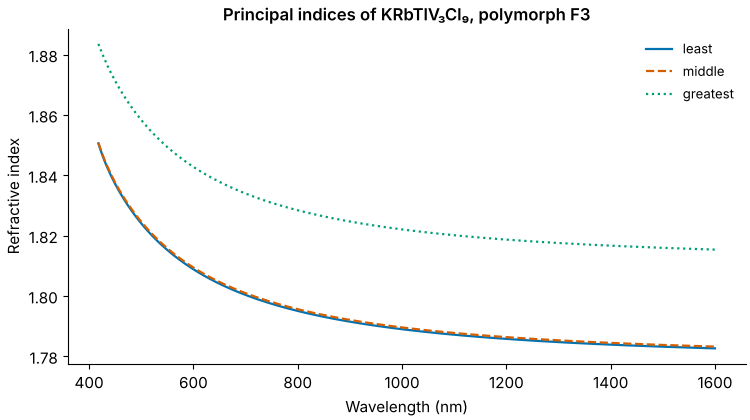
Ordering F3-88 (P1). The three principal refractive indices where the crystal doesn't absorb by direct transitions, moved up by 1.07 eV to HSE06's gap. The lattice's part is left out.

Up to 2.30 eV the mean permittivity fits Sellmeier's form n² = 2.0028 + 1.2005 λ²/(λ² − 0.03040), with λ in µm, and misses by 3.2e-05 as a root mean square. From it come the group index, n − λ dn/dλ, and the dispersion of the group velocity, λ³/(2πc²) d²n/dλ². The lattice's part, which turns the dispersion negative in the infrared, is left out.

| Wavelength (nm) | Index | Group index | Dispersion (fs²/mm) |
| --- | --- | --- | --- |
| 589 | 1.822 | 1.891 | 242 |
| 656 | 1.815 | 1.869 | 206 |
| 1064 | 1.799 | 1.818 | 111 |
| 1550 | 1.794 | 1.803 | 73 |
| 2500 | 1.791 | 1.795 | 44 |

#### As a solar absorber

A film of thickness d with a mirror behind it absorbs the share 1 − exp(−2αd) of each energy in the standard spectrum AM1.5G (ASTM G173, 1000 W/m²), which gives its short-circuit current J. Its dark current is taken as the emission of a perfect absorber with its gap of 2.9401 eV, without spin–orbit coupling, at 300 K: J₀ = 2πq (kT)³ (x² + 2x + 2) exp(−x)/(h³c²) = 1.46e-43 mA/cm², with q the electron's charge and x the gap over kT. So a weak edge lowers the current, and isn't allowed to raise the open-circuit voltage, V = kT ln(J/J₀ + 1)/q. The efficiency is the greatest power on the diode's curve, J × V × the fill factor, over the sunlight's. All the sunlight above the gap would give 2.2 mA/cm² and 5.3%, which is Shockley and Queisser's limit. Defects, reflection and transport are left out.

| Thickness (nm) | J (mA/cm²) | Share of the light above the gap (%) | V (V) | Fill factor | Efficiency (%) |
| --- | --- | --- | --- | --- | --- |
| 50 | 0.03 | 1 | 2.459 | 0.942 | 0.1 |
| 100 | 0.06 | 3 | 2.476 | 0.942 | 0.1 |
| 200 | 0.11 | 5 | 2.492 | 0.943 | 0.3 |
| 500 | 0.24 | 11 | 2.513 | 0.943 | 0.6 |
| 1000 | 0.41 | 18 | 2.527 | 0.943 | 1.0 |
| 2000 | 0.65 | 30 | 2.539 | 0.944 | 1.6 |
| 5000 | 1.05 | 48 | 2.551 | 0.944 | 2.5 |

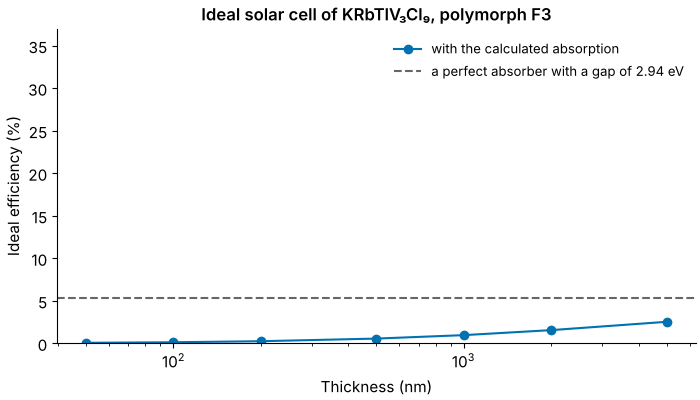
Ordering F3-88 (P1). An ideal solar cell's efficiency against the film's thickness, with two passes of the light and a perfect absorber's dark current.

#### Error bars

Each value was found again from the coarser mesh's spectrum, and with the gap raised by its own error bar. Its error bar is the root of the sum of the two changes' squares. That covers the sampling of the Brillouin zone alone, and not along a₂, where both meshes have the same count. The last column has each value with r²SCAN+rVV10+U's own gap, and so shows how much it hangs on the functional. Neither covers excitons, local fields or the lattice's motion.

|  | Finer mesh | Coarser mesh | Gap raised by its error bar | ± | Shifted by 0.71 eV | With no shift |
| --- | --- | --- | --- | --- | --- | --- |
| Mean electronic permittivity after the shift | 3.203 | 3.202 | 3.200 | 0.004 | 3.282 | 3.463 |
| Least principal permittivity | 3.164 | 3.163 | 3.160 | 0.004 | 3.240 | 3.418 |
| Greatest principal permittivity | 3.280 | 3.278 | 3.277 | 0.004 | 3.363 | 3.553 |
| Mean index at 589 nm | 1.8216 | 1.8213 | 1.8204 | 0.0013 | 1.8484 | – |
| Birefringence at 589 nm without local fields | 0.0340 | 0.0335 | 0.0339 | 0.0005 | 0.0350 | – |
| Abbe number | 34.5 | 34.4 | 34.8 | 0.2 | 29.1 | – |
| Energy at which absorption first reaches 1 per µm (eV) | 3.847 | 3.875 | 3.863 | 0.032 | 3.509 | 2.835 |
| Absorption 0.5 eV above the least direct gap (1/µm) | 0.05 | 0.02 | 0.05 | 0.03 | 0.04 | 0.03 |
| Absorption 1 eV above the least direct gap (1/µm) | 2.08 | 2.32 | 2.09 | 0.24 | 1.89 | 1.51 |
| Ideal solar efficiency of a 500 nm film (%) | 0.57 | 0.56 | 0.53 | 0.04 | 1.61 | 5.20 |
| Ideal solar efficiency of a 2 µm film (%) | 1.56 | 1.49 | 1.47 | 0.11 | 3.68 | 9.78 |
| Solar limit of a perfect absorber with the same gap (%) | 5.34 | 5.34 | 5.13 | 0.21 | 10.90 | 25.57 |
| Reflectance at 589 nm (%) | 8.48 | 8.47 | 8.46 | 0.02 | 8.87 | 9.85 |

The error bar of HSE06's gaps is the 0.0173 eV between its two meshes, and covers the mesh alone.

### Means over the orderings

The weights are scaled to add to one: 0.466, 0.366 and 0.168. The spread is the weighted standard deviation, and the error bar is the weighted mean of the orderings' own.

|  | F3-1213 (P1) | F3-448 (P1) | F3-88 (P1) | Weighted mean | Spread |
| --- | --- | --- | --- | --- | --- |
| Gap in r²SCAN+rVV10+U (eV) | 1.91 | 1.88 | 1.87 | 1.89 | 0.02 |
| Least direct gap in r²SCAN+rVV10+U (eV) | 1.94 | 1.95 | 2.00 | 1.95 | 0.02 |
| Gap in HSE06 (eV) | 2.96 | 2.94 | 2.94 | 2.95 ± 0.01 | 0.01 |
| Least direct gap after the shift (eV) | 2.99 | 3.02 | 3.07 | 3.01 ± 0.01 | 0.03 |
| Mean electronic permittivity after the shift | 3.21 | 3.20 | 3.20 | 3.21 ± 0.01 | 0.00 |
| Most that the missing bands could add to it, by the sum rule | 0.34 | 0.34 | 0.34 | 0.34 | 0.00 |
| Least principal permittivity | 3.17 | 3.17 | 3.16 | 3.17 ± 0.01 | 0.00 |
| Greatest principal permittivity | 3.28 | 3.28 | 3.28 | 3.28 ± 0.01 | 0.00 |
| Mean permittivity with no shift | 3.47 | 3.46 | 3.46 | 3.46 | 0.00 |
| Mean index at 589 nm | 1.824 | 1.822 | 1.822 | 1.823 ± 0.001 | 0.001 |
| Birefringence at 589 nm without local fields | 0.031 | 0.034 | 0.034 | 0.032 ± 0.001 | 0.001 |
| Abbe number | 34 | 34 | 35 | 34 ± 1 | 0 |
| Energy at which absorption first reaches 1 per µm (eV) | 3.77 | 3.81 | 3.85 | 3.80 ± 0.02 | 0.03 |
| Absorption 0.5 eV above the least direct gap (1/µm) | 0.1 | 0.0 | 0.0 | 0.0 ± 0.1 | 0.0 |
| Absorption 1 eV above the least direct gap (1/µm) | 2.0 | 2.0 | 2.1 | 2.0 ± 0.2 | 0.0 |
| Ideal solar efficiency of a 500 nm film (%) | 0.9 | 0.7 | 0.6 | 0.8 ± 0.1 | 0.1 |
| Ideal solar efficiency of a 2 µm film (%) | 2.4 | 1.9 | 1.6 | 2.0 ± 0.1 | 0.3 |
| Solar limit of a perfect absorber with the same gap (%) | 5.1 | 5.3 | 5.3 | 5.2 ± 0.1 | 0.1 |
| Reflectance at 589 nm (%) | 8.5 | 8.5 | 8.5 | 8.5 ± 0.1 | 0.0 |

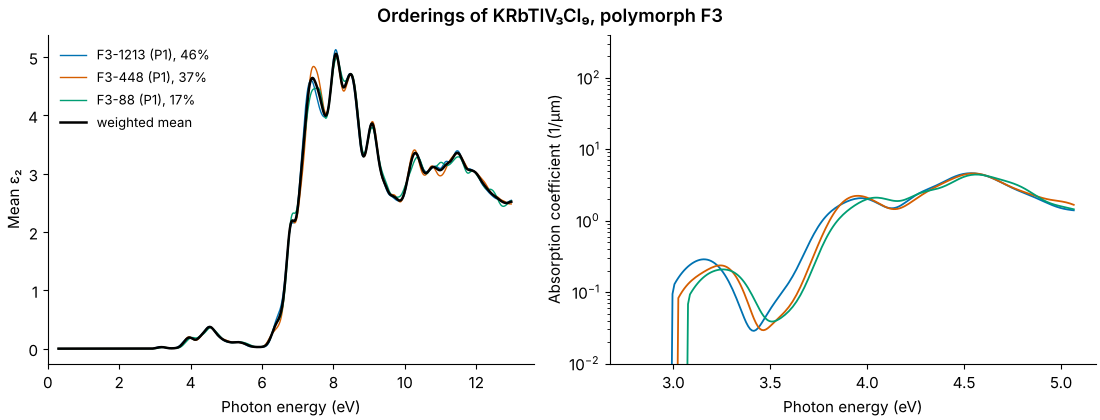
The mean ε₂ of each ordering, with the weight that it stands for at 300 K, and their weighted mean, smoothed by 0.05 eV (left), and each one's absorption near its edge (right). Any shift is each ordering's own.

### Limits

The run with spin–orbit coupling gave no result, because the electrons didn't settle.

The shift rests on HSE06. Another hybrid can give another gap, which the error bars don't cover.

Local fields differ between the axes, so they can change the birefringence by far more than its error bar here. A self-consistent response to a field includes them, and this spectrum doesn't.

Gaussians at a few k-points give the absorption just above the edge as separate bumps, and what they spill under the least direct gap is cut from ε₂ but kept in ε₁. So the onset and any thin film's efficiency are rough.

Transitions within an open shell (d–d or f–f), which are weak but can set a crystal's colour, aren't described by independent electrons. Nor are the multiplets and the pull of a hole left in such a shell, so an edge that starts on one is rough.



Not in the ±: the run with spin–orbit coupling ended with another net spin moment than the run without it (1.8 μB against 36.0 in F3-88), so the gap's change includes a change of the spins, and is unreliable.

Further known sources of error: the limited number of empty bands.

## Carrier masses

The bands are VASP's, in r²SCAN, with a Hubbard U where the polymorph has one.

### Carrier masses of KRbTlV3Cl9 (F3)

The values are means over the orderings F3-1213 (46%), F3-448 (37%) and F3-1 (0%), by the shares that they stand for at 300 K. The other 17% of the polymorph is left out, and may differ. Each is treated as a perfect crystal, so the scattering by disorder among them is left out.

### Ordering F3-1213

#### The bands

The cell, in Å, is the one relaxed in r²SCAN+rVV10, with 60 atoms. Tensors below are in its Cartesian frame, directions in square brackets are the nearest short multiples of its vectors, within 8°, and k-points are fractions of its reciprocal vectors.

```
   11.8296    -0.0263     0.0051
   -0.1562    12.3655     0.0170
   -5.8418    -6.0890    10.2205
```

The density was found in r²SCAN+U without spin–orbit coupling, in VASP, with plane waves to 500 eV on a 3×3×3 mesh. rVV10, which serves the forces, is left out. U − J is 1 eV on V d, as fixed by matching HSE06's moment in this compound. The moments were started parallel, which needn't be the lowest order, and the cell ended with 36.0 μB. That state is kept at every temperature. That parts the two spins' edges by over 1.2 eV for holes and 19 meV for electrons. Once heat disorders the moments both spins would count alike, which can double a band's effective density of states and add up to (k/e) ln 2 to the size of its Seebeck coefficient.

VASP printed these iterations, with the energy, its change and the residuals:

```
       N       E                     dE             d eps       ncg     rms          rms(c)
DAV:   1     0.999234684681E+04    0.99923E+04   -0.21584E+05 21195   0.154E+03
DAV:   2     0.174632152997E+04   -0.82460E+04   -0.78265E+04 29625   0.942E+02
DAV:   3    -0.553824967924E+03   -0.23001E+04   -0.21946E+04 38520   0.565E+02
DAV:   4    -0.941033084775E+03   -0.38721E+03   -0.37670E+03 38640   0.227E+02
DAV:   5    -0.999087808064E+03   -0.58055E+02   -0.56174E+02 38640   0.120E+02
DAV:   6    -0.101261261814E+04   -0.13525E+02   -0.12901E+02 38640   0.464E+01    0.659E+02
DAV:   7    -0.807449872471E+03    0.20516E+03   -0.22995E+02 33495   0.681E+01    0.264E+01
DAV:   8    -0.814809166469E+03   -0.73593E+01   -0.75971E+01 36795   0.297E+01    0.250E+01
DAV:   9    -0.820151846540E+03   -0.53427E+01   -0.28696E+01 38640   0.152E+01    0.100E+02
DAV:  10    -0.822579681833E+03   -0.24278E+01   -0.10485E+01 37530   0.114E+01    0.772E+01
DAV:  11    -0.823146457657E+03   -0.56678E+00   -0.60782E+00 36480   0.818E+00    0.464E+01
DAV:  12    -0.823732360801E+03   -0.58590E+00   -0.23694E+00 37215   0.575E+00    0.245E+01
DAV:  13    -0.823833641571E+03   -0.10128E+00   -0.59442E-01 38025   0.274E+00    0.173E+01
DAV:  14    -0.823834622147E+03   -0.98058E-03   -0.16679E-01 37620   0.137E+00    0.101E+01
DAV:  15    -0.823829574520E+03    0.50476E-02   -0.78626E-02 37725   0.798E-01    0.384E+00
DAV:  16    -0.823835572912E+03   -0.59984E-02   -0.27152E-02 36870   0.638E-01    0.176E+00
DAV:  17    -0.823836438591E+03   -0.86568E-03   -0.90609E-03 32595   0.300E-01    0.960E-01
DAV:  18    -0.823836835845E+03   -0.39725E-03   -0.42984E-03 28335   0.220E-01    0.230E-01
DAV:  19    -0.823836785488E+03    0.50357E-04   -0.28400E-03 27465   0.207E-01    0.707E-01
DAV:  20    -0.823836813232E+03   -0.27744E-04   -0.10423E-03 21615   0.143E-01    0.524E-01
DAV:  21    -0.823836855084E+03   -0.41852E-04   -0.40372E-04 18585   0.126E-01    0.319E-01
DAV:  22    -0.823836859255E+03   -0.41709E-05   -0.26483E-04 17100   0.116E-01    0.203E-01
DAV:  23    -0.823836866584E+03   -0.73288E-05   -0.16335E-04 16050   0.103E-01    0.779E-02
DAV:  24    -0.823836878394E+03   -0.11810E-04   -0.12793E-04 15960   0.919E-02    0.176E-02
DAV:  25    -0.823836888847E+03   -0.10453E-04   -0.10104E-04 15960   0.858E-02
   1 F= -.82383689E+03 E0= -.82383689E+03  d E =-.818997E-62  mag=    36.0003
```

Transport needs the bands' slopes within a few kT of each edge, which a uniform mesh smooths over where a valley is narrow. So the levels were found on a 4×4×4 mesh. It wasn't refined, though some bands bend sharply, so a light valley may come out too heavy. The mesh has 36 distinct k-points. 33 valence and 47 conduction levels come within 1.2 eV of the edges, and BoltzTraP2 fitted each by a Fourier series that reaches 78 Å in real space. The density, the levels and the fit took 20696 s on 60 CPUs (Intel Xeon).

These are the levels in eV that VASP returned at those k-points, beginning with the nearest to either edge. V1 is the highest valence level and C1 the lowest conduction level.

| k | V3 | V2 | V1 | C1 | C2 | C3 |
| --- | --- | --- | --- | --- | --- | --- |
| (0, 0, 0) | 3.9305 | 3.9726 | 3.9812 | 5.9403 | 5.9971 | 6.0200 |
| (0, 0, 0.5) | 3.9352 | 3.9738 | 3.9758 | 5.9309 | 5.9499 | 6.0090 |
| (0.25, 0, −0.25) | 3.9331 | 3.9716 | 3.9799 | 5.9466 | 5.9769 | 6.0195 |
| (0.25, 0, 0) | 3.9331 | 3.9719 | 3.9796 | 5.9536 | 5.9723 | 6.0182 |
| (0, 0, 0.25) | 3.9328 | 3.9726 | 3.9792 | 5.9383 | 5.9668 | 6.0228 |
| (0.25, 0, 0.5) | 3.9354 | 3.9724 | 3.9771 | 5.9329 | 5.9773 | 6.0054 |
| (0.5, 0, 0.5) | 3.9359 | 3.9709 | 3.9784 | 5.9549 | 5.9810 | 6.0203 |
| (0.5, 0, 0.25) | 3.9357 | 3.9715 | 3.9778 | 5.9487 | 5.9708 | 6.0253 |
| (0.5, 0, 0) | 3.9357 | 3.9716 | 3.9775 | 5.9583 | 5.9620 | 6.0092 |
| (0.25, 0, 0.25) | 3.9354 | 3.9730 | 3.9765 | 5.9419 | 5.9669 | 6.0154 |
| (0, 0.25, −0.25) | 3.8579 | 3.9068 | 3.9215 | 6.0176 | 6.0245 | 6.1081 |
| (0, 0.25, 0) | 3.8591 | 3.9067 | 3.9204 | 6.0346 | 6.0490 | 6.0998 |
| (0.25, 0.25, −0.25) | 3.8609 | 3.9054 | 3.9199 | 6.0410 | 6.0448 | 6.0708 |
| (0.25, −0.25, 0) | 3.8619 | 3.9051 | 3.9191 | 6.0238 | 6.0303 | 6.1194 |
| (0.25, 0.25, 0.5) | 3.8645 | 3.9044 | 3.9174 | 6.0262 | 6.0272 | 6.0595 |
| (0.25, −0.25, 0.25) | 3.8652 | 3.9043 | 3.9167 | 6.0280 | 6.0306 | 6.0722 |
| (0, 0.25, 0.5) | 3.8658 | 3.9049 | 3.9155 | 6.0124 | 6.0235 | 6.0927 |
| (0.25, 0.25, 0) | 3.8659 | 3.9048 | 3.9154 | 6.0295 | 6.0566 | 6.1080 |
| (0.25, −0.25, −0.25) | 3.8664 | 3.9046 | 3.9151 | 6.0209 | 6.0295 | 6.1169 |
| (0.5, 0.25, −0.25) | 3.8689 | 3.9028 | 3.9144 | 6.0314 | 6.0416 | 6.0825 |
| (0.5, 0.25, 0.5) | 3.8687 | 3.9031 | 3.9143 | 6.0208 | 6.0406 | 6.0857 |
| (0.5, 0.25, 0.25) | 3.8693 | 3.9030 | 3.9139 | 6.0113 | 6.0386 | 6.1073 |
| (0, 0.25, 0.25) | 3.8672 | 3.9054 | 3.9135 | 6.0355 | 6.0362 | 6.1016 |
| (0.5, 0.25, 0) | 3.8692 | 3.9036 | 3.9133 | 6.0145 | 6.0444 | 6.1114 |
| (0.25, 0.25, 0.25) | 3.8696 | 3.9066 | 3.9100 | 6.0165 | 6.0313 | 6.1020 |
| (0.25, −0.25, 0.5) | 3.8697 | 3.9069 | 3.9093 | 6.0229 | 6.0244 | 6.0779 |
| (0.5, 0.5, 0.5) | 3.7267 | 3.7334 | 3.7418 | 6.0810 | 6.1812 | 6.1959 |
| (0.5, 0.5, 0.25) | 3.7239 | 3.7325 | 3.7455 | 6.0916 | 6.1730 | 6.1886 |
| (0.25, 0.5, 0.5) | 3.7272 | 3.7392 | 3.7493 | 6.1034 | 6.1750 | 6.1788 |
| (0.25, 0.5, −0.25) | 3.7273 | 3.7346 | 3.7486 | 6.1061 | 6.1606 | 6.1936 |
| (0, 0.5, 0.25) | 3.7296 | 3.7415 | 3.7548 | 6.1178 | 6.1812 | 6.1897 |
| (0, 0.5, 0) | 3.7287 | 3.7409 | 3.7504 | 6.1185 | 6.1800 | 6.1970 |
| (0.25, 0.5, 0.25) | 3.7264 | 3.7385 | 3.7496 | 6.1215 | 6.1650 | 6.1670 |
| (0.25, 0.5, 0) | 3.7254 | 3.7344 | 3.7490 | 6.1244 | 6.1553 | 6.1839 |
| (0, 0.5, 0.5) | 3.7299 | 3.7447 | 3.7533 | 6.1279 | 6.1684 | 6.1798 |
| (0.5, 0.5, 0) | 3.7232 | 3.7305 | 3.7438 | 6.1351 | 6.1403 | 6.1790 |

BoltzTraP2 returned 3.9832 eV for the valence band's top and 5.9288 eV for the conduction band's bottom. Their difference is a gap of 1.946 eV, against 1.434 eV in the run that relaxed the cell, which had rVV10 and other settings, and no Hubbard term. The gap is left as it is, with no hybrid's correction.

A series can swing between its points, so 32 further k-points beside the edges were calculated and kept out of the fit:

| k | V1 calculated | V1 fitted | C1 calculated | C1 fitted |
| --- | --- | --- | --- | --- |
| (−0.007, −0.007, 0.018) | 3.9812 | 3.9812 | 5.9404 | 5.9403 |
| (0.039, −0.041, 0.013) | 3.9796 | 3.9812 | 5.9430 | 5.9423 |
| (0.024, 0.119, −0.048) | 3.9680 | 3.9751 | 5.9624 | 5.9599 |
| (0.102, 0.031, −0.088) | 3.9802 | 3.9825 | 5.9439 | 5.9434 |
| (−0.007, −0.007, 0.268) | 3.9790 | 3.9791 | 5.9375 | 5.9375 |
| (0.039, −0.041, 0.263) | 3.9776 | 3.9790 | 5.9411 | 5.9403 |
| (0.024, 0.119, 0.202) | 3.9644 | 3.9710 | 5.9650 | 5.9625 |
| (0.102, 0.031, 0.162) | 3.9781 | 3.9804 | 5.9476 | 5.9464 |
| (−0.007, −0.007, −0.482) | 3.9758 | 3.9758 | 5.9310 | 5.9310 |
| (0.039, −0.041, −0.487) | 3.9741 | 3.9755 | 5.9336 | 5.9328 |
| (0.024, 0.119, 0.452) | 3.9620 | 3.9682 | 5.9534 | 5.9515 |
| (0.102, 0.031, 0.412) | 3.9747 | 3.9767 | 5.9334 | 5.9328 |
| (0.243, −0.007, 0.018) | 3.9795 | 3.9796 | 5.9532 | 5.9531 |
| (0.289, −0.041, 0.013) | 3.9775 | 3.9791 | 5.9561 | 5.9555 |
| (0.274, 0.119, −0.048) | 3.9653 | 3.9725 | 5.9816 | 5.9797 |
| (0.352, 0.031, −0.088) | 3.9780 | 3.9804 | 5.9583 | 5.9572 |
| (0.243, −0.007, 0.268) | 3.9764 | 3.9764 | 5.9404 | 5.9403 |
| (0.289, −0.041, 0.263) | 3.9749 | 3.9761 | 5.9432 | 5.9425 |
| (0.274, 0.119, 0.202) | 3.9606 | 3.9676 | 5.9671 | 5.9670 |
| (0.352, 0.031, 0.162) | 3.9756 | 3.9779 | 5.9509 | 5.9510 |
| (0.243, −0.007, −0.482) | 3.9772 | 3.9773 | 5.9332 | 5.9329 |
| (0.289, −0.041, −0.487) | 3.9753 | 3.9769 | 5.9384 | 5.9373 |
| (0.274, 0.119, 0.452) | 3.9635 | 3.9701 | 5.9564 | 5.9558 |
| (0.352, 0.031, 0.412) | 3.9762 | 3.9782 | 5.9403 | 5.9408 |
| (0.243, −0.007, −0.232) | 3.9799 | 3.9800 | 5.9465 | 5.9465 |
| (0.289, −0.041, −0.237) | 3.9778 | 3.9794 | 5.9515 | 5.9502 |
| (0.274, 0.119, −0.298) | 3.9665 | 3.9738 | 5.9712 | 5.9684 |
| (0.352, 0.031, −0.338) | 3.9783 | 3.9807 | 5.9540 | 5.9518 |
| (0.493, −0.007, 0.268) | 3.9777 | 3.9778 | 5.9482 | 5.9481 |
| (−0.461, −0.041, 0.263) | 3.9766 | 3.9783 | 5.9539 | 5.9524 |
| (−0.476, 0.119, 0.202) | 3.9633 | 3.9701 | 5.9712 | 5.9694 |
| (−0.398, 0.031, 0.162) | 3.9777 | 3.9801 | 5.9546 | 5.9533 |

Over all the bands, weighted by how near each level is to its edge, the root mean square miss is 3.0 meV. The series overshoots the calculated edges by 2 meV at most.

#### Valleys and band edges

A valley is a minimum of a band's distance from the gap. Minima with a barrier of under 15 meV between them count as one valley, which is placed at a point of symmetry if it holds one, and its depth is that of its lowest point. These lie within 0.3 eV of their edge. Copies are those that symmetry makes, less any that are joined in that way, and more copies or bands hold more carriers at the same energy. Each band here holds one electron to a cell, since the two spins are counted apart.

| Carriers | k | Depth (eV) | Copies | Bands |
| --- | --- | --- | --- | --- |
| holes | (0, 0, 0) | 0.000 | 1 | 1 |
| holes | (0, 0, 0.5) | 0.007 | 1 | 1 |
| holes | (0.5, 0, 0.5) | 0.045 | 1 | 1 |
| holes | (0.5, 0.5, 0) | 0.291 | 1 | 1 |
| electrons | (0, 0, 0.5) | 0.000 | 1 | 1 |
| electrons | (0, 0, 0.5) | 0.021 | 1 | 1 |
| electrons | (0.25, 0.028, 0.5) | 0.076 | 2 | 1 |
| electrons | (0, 0, 0.5) | 0.080 | 1 | 1 |
| electrons | (0.5, 0, 0.5) | 0.117 | 1 | 1 |
| electrons | (0, 0, 0) | 0.165 | 1 | 1 |
| electrons | (0.5, 0, 0) | 0.226 | 1 | 1 |

The highest valence band is 0.24 eV wide among the calculated points, and the lowest conduction band 0.27 eV.

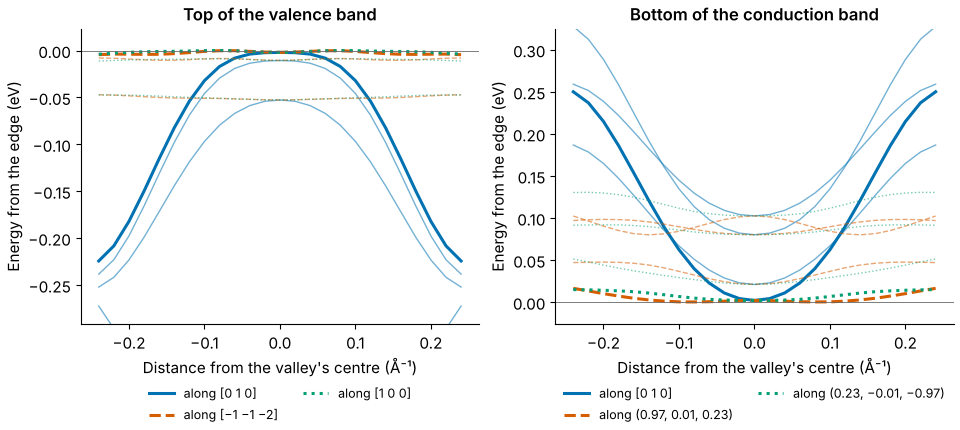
The interpolated bands of ordering F3-1213 of KRbTlV3Cl9 (F3) near each edge, in r²SCAN+U, along the three principal axes of that side's conductivity. Thick lines are the band at the edge, and thin ones any of the next three that come into view. The two panels have their own scales.

The band at the holes' edge, in eV from that edge, through k = (0, 0, 0):

| Distance (Å⁻¹) | Along [0 1 0] | Along [−1 −1 −2] | Along [1 0 0] |
| --- | --- | --- | --- |
| −0.24 | −0.2243 | −0.0044 | −0.0039 |
| −0.22 | −0.2082 | −0.0038 | −0.0028 |
| −0.20 | −0.1821 | −0.0039 | −0.0019 |
| −0.18 | −0.1498 | −0.0041 | −0.0013 |
| −0.16 | −0.1153 | −0.0040 | −0.0010 |
| −0.14 | −0.0824 | −0.0033 | −0.0008 |
| −0.12 | −0.0540 | −0.0022 | −0.0005 |
| −0.10 | −0.0321 | −0.0009 | −0.0001 |
| −0.08 | −0.0170 | −0.0002 | 0.0000 |
| −0.06 | −0.0081 | −0.0002 | −0.0003 |
| −0.04 | −0.0038 | −0.0009 | −0.0010 |
| −0.02 | −0.0023 | −0.0016 | −0.0017 |
| 0.00 | −0.0020 | −0.0020 | −0.0020 |
| 0.02 | −0.0023 | −0.0016 | −0.0017 |
| 0.04 | −0.0038 | −0.0009 | −0.0010 |
| 0.06 | −0.0081 | −0.0002 | −0.0003 |
| 0.08 | −0.0170 | −0.0002 | 0.0000 |
| 0.10 | −0.0321 | −0.0009 | −0.0001 |
| 0.12 | −0.0540 | −0.0022 | −0.0005 |
| 0.14 | −0.0824 | −0.0033 | −0.0008 |
| 0.16 | −0.1153 | −0.0040 | −0.0010 |
| 0.18 | −0.1498 | −0.0041 | −0.0013 |
| 0.20 | −0.1821 | −0.0039 | −0.0019 |
| 0.22 | −0.2082 | −0.0038 | −0.0028 |
| 0.24 | −0.2243 | −0.0044 | −0.0039 |

Its rise is its mean move away from the gap at ±0.04 Å⁻¹, and a parabola has m/mₑ = 3.81 eV Å² × k² over that rise. These masses are the fitted series' at this one point, and the next section's average over all the warm carriers. A rise that is smaller than the fit's miss of 3.0 meV gives only a rough one.

| Along | Rise (meV) | Mass (mₑ) |
| --- | --- | --- |
| [0 1 0] | 1.80 | 3.4 |
| [−1 −1 −2] | −1.10 | bends towards the gap |
| [1 0 0] | −1.00 | bends towards the gap |

The band at the electrons' edge, in eV from that edge, through k = (0, 0, 0.5):

| Distance (Å⁻¹) | Along [0 1 0] | Along (0.97, 0.01, 0.23) | Along (0.23, −0.01, −0.97) |
| --- | --- | --- | --- |
| −0.24 | 0.2501 | 0.0165 | 0.0150 |
| −0.22 | 0.2370 | 0.0134 | 0.0147 |
| −0.20 | 0.2148 | 0.0102 | 0.0142 |
| −0.18 | 0.1861 | 0.0073 | 0.0135 |
| −0.16 | 0.1538 | 0.0047 | 0.0125 |
| −0.14 | 0.1209 | 0.0027 | 0.0109 |
| −0.12 | 0.0897 | 0.0013 | 0.0089 |
| −0.10 | 0.0624 | 0.0004 | 0.0068 |
| −0.08 | 0.0399 | 0.0003 | 0.0049 |
| −0.06 | 0.0228 | 0.0006 | 0.0034 |
| −0.04 | 0.0110 | 0.0012 | 0.0026 |
| −0.02 | 0.0043 | 0.0019 | 0.0022 |
| 0.00 | 0.0021 | 0.0021 | 0.0021 |
| 0.02 | 0.0043 | 0.0019 | 0.0022 |
| 0.04 | 0.0110 | 0.0012 | 0.0026 |
| 0.06 | 0.0228 | 0.0006 | 0.0034 |
| 0.08 | 0.0399 | 0.0003 | 0.0049 |
| 0.10 | 0.0624 | 0.0004 | 0.0068 |
| 0.12 | 0.0897 | 0.0013 | 0.0089 |
| 0.14 | 0.1209 | 0.0027 | 0.0109 |
| 0.16 | 0.1538 | 0.0047 | 0.0125 |
| 0.18 | 0.1861 | 0.0073 | 0.0135 |
| 0.20 | 0.2148 | 0.0102 | 0.0142 |
| 0.22 | 0.2370 | 0.0134 | 0.0147 |
| 0.24 | 0.2501 | 0.0165 | 0.0150 |

Its rises and masses are found in the same way. A rise that is smaller than the fit's miss gives only a rough mass.

| Along | Rise (meV) | Mass (mₑ) |
| --- | --- | --- |
| [0 1 0] | 8.90 | 0.68 |
| (0.97, 0.01, 0.23) | −0.90 | bends towards the gap |
| (0.23, −0.01, −0.97) | 0.50 | 12 |

#### Effective masses

The mass that counts for conduction averages over every valley and band that the carriers occupy. With one time τ between collisions, σ = ne²τ/m, so the calculated σ/τ and n give the tensor 1/m without any knowledge of τ.

For holes at 300 K, BoltzTraP2 returned these densities and conductivities, with σ/τ in 10¹⁶ S/(m s):

| Fermi level into the band (eV) | Holes per cm³ | xx | xy | xz | yy | yz | zz |
| --- | --- | --- | --- | --- | --- | --- | --- |
| −0.270 | 1.04×10¹⁶ | 0.0001 | −0.0004 | 0.0000 | 0.0337 | 0.0001 | 0.0001 |
| −0.250 | 2.26×10¹⁶ | 0.0001 | −0.0009 | 0.0000 | 0.0731 | 0.0001 | 0.0002 |
| −0.230 | 4.90×10¹⁶ | 0.0003 | −0.0020 | 0.0000 | 0.1585 | 0.0003 | 0.0005 |
| −0.210 | 1.06×10¹⁷ | 0.0007 | −0.0043 | 0.0000 | 0.3436 | 0.0006 | 0.0010 |
| −0.190 | 2.30×10¹⁷ | 0.0014 | −0.0094 | 0.0001 | 0.7446 | 0.0012 | 0.0021 |
| −0.170 | 4.98×10¹⁷ | 0.0031 | −0.0204 | 0.0001 | 1.6134 | 0.0026 | 0.0046 |
| −0.150 | 1.08×10¹⁸ | 0.0067 | −0.0442 | 0.0002 | 3.4945 | 0.0056 | 0.0100 |
| −0.130 | 2.33×10¹⁸ | 0.0145 | −0.0956 | 0.0005 | 7.5618 | 0.0121 | 0.0215 |
| −0.110 | 5.04×10¹⁸ | 0.0312 | −0.2064 | 0.0011 | 16.3308 | 0.0261 | 0.0462 |
| −0.090 | 1.08×10¹⁹ | 0.0666 | −0.4438 | 0.0023 | 35.1200 | 0.0560 | 0.0983 |
| −0.070 | 2.30×10¹⁹ | 0.1396 | −0.9458 | 0.0047 | 74.8554 | 0.1189 | 0.2050 |
| −0.050 | 4.78×10¹⁹ | 0.2823 | −1.9790 | 0.0089 | 156.6610 | 0.2470 | 0.4102 |
| −0.030 | 9.54×10¹⁹ | 0.5347 | −3.9975 | 0.0150 | 316.5300 | 0.4920 | 0.7604 |

Between those rows, the 1.0×10¹⁷ holes per cm³ of a net doping of 10¹⁷ have this σ/τ, in the same unit:

```
    0.0006    -0.0041     0.0000
   -0.0041     0.3237     0.0005
    0.0000     0.0005     0.0009
```

Dividing by ne²/mₑ = 0.2818, also in that unit, gives 1/m in 1/mₑ:

```
    0.002    -0.015     0.000
   -0.015     1.149     0.002
    0.000     0.002     0.003
```

Its principal masses are 0.87 along [0 1 0], over 30 along [1 1 2] and over 30 along [1 0 0]. The conductivity mass of grains side by side is their harmonic mean, 2.60 mₑ. The Fermi level lies 0.212 eV from the edge, inside the gap, where one parabolic band of free electrons would hold 7.01×10¹⁵ per cm³. The density-of-states mass is therefore (1.00×10¹⁷/7.01×10¹⁵)^(2/3) = 5.88 mₑ.

With four different tenths of the k-points left out of the fit, though never the two at the edges, the conductivity mass is 2.298, 2.438, 2.412 and 2.281. Its largest change, 0.32 mₑ, is taken as the error from the sampling.

For electrons at 300 K, BoltzTraP2 returned these densities and conductivities, with σ/τ in 10¹⁶ S/(m s):

| Fermi level into the band (eV) | Electrons per cm³ | xx | xy | xz | yy | yz | zz |
| --- | --- | --- | --- | --- | --- | --- | --- |
| −0.246 | 1.10×10¹⁶ | 0.0012 | −0.0003 | 0.0001 | 0.0407 | −0.0006 | 0.0010 |
| −0.226 | 2.38×10¹⁶ | 0.0026 | −0.0006 | 0.0001 | 0.0882 | −0.0014 | 0.0021 |
| −0.206 | 5.16×10¹⁶ | 0.0057 | −0.0013 | 0.0003 | 0.1913 | −0.0030 | 0.0046 |
| −0.186 | 1.12×10¹⁷ | 0.0123 | −0.0029 | 0.0007 | 0.4145 | −0.0066 | 0.0099 |
| −0.166 | 2.43×10¹⁷ | 0.0266 | −0.0063 | 0.0015 | 0.8982 | −0.0143 | 0.0214 |
| −0.146 | 5.25×10¹⁷ | 0.0575 | −0.0136 | 0.0032 | 1.9455 | −0.0309 | 0.0464 |
| −0.126 | 1.14×10¹⁸ | 0.1243 | −0.0295 | 0.0068 | 4.2107 | −0.0670 | 0.1004 |
| −0.106 | 2.46×10¹⁸ | 0.2680 | −0.0641 | 0.0148 | 9.0966 | −0.1446 | 0.2166 |
| −0.086 | 5.29×10¹⁸ | 0.5742 | −0.1395 | 0.0320 | 19.5764 | −0.3107 | 0.4648 |
| −0.066 | 1.13×10¹⁹ | 1.2146 | −0.3043 | 0.0688 | 41.7903 | −0.6615 | 0.9857 |
| −0.046 | 2.38×10¹⁹ | 2.5029 | −0.6663 | 0.1465 | 87.7559 | −1.3815 | 2.0428 |
| −0.026 | 4.86×10¹⁹ | 4.9126 | −1.4559 | 0.3028 | 178.5910 | −2.7826 | 4.0578 |
| −0.006 | 9.46×10¹⁹ | 8.9049 | −3.0993 | 0.5807 | 344.5120 | −5.2737 | 7.5284 |

Between those rows, the 1.0×10¹⁷ electrons per cm³ of a net doping of 10¹⁷ have this σ/τ, in the same unit:

```
    0.0109    -0.0026     0.0006
   -0.0026     0.3703    -0.0059
    0.0006    -0.0059     0.0088
```

Dividing by ne²/mₑ = 0.2818, also in that unit, gives 1/m in 1/mₑ:

```
    0.039    -0.009     0.002
   -0.009     1.314    -0.021
    0.002    -0.021     0.031
```

Its principal masses are 0.76 along [0 1 0], 25 along (0.97, 0.01, 0.23) and over 30 along (−0.23, 0.01, 0.97). The conductivity mass of grains side by side is their harmonic mean, 2.17 mₑ. The Fermi level lies 0.189 eV from the edge, inside the gap, where one parabolic band of free electrons would hold 1.71×10¹⁶ per cm³. The density-of-states mass is therefore (1.00×10¹⁷/1.71×10¹⁶)^(2/3) = 3.25 mₑ.

With four different tenths of the k-points left out of the fit, though never the two at the edges, the conductivity mass is 2.109, 2.102, 2.113 and 2.108. Its largest change, 0.065 mₑ, is taken as the error from the sampling. BoltzTraP2's four fits and sums, for both carriers, took 53 s on 4 CPUs (AMD EPYC).

Hotter carriers reach further from the edge, where a band is no longer a parabola and other valleys begin:

| Carriers | T (K) | Lightest | Middle | Heaviest | Conductivity mass | Density-of-states mass |
| --- | --- | --- | --- | --- | --- | --- |
| holes | 300 | 0.870 | over 30 | over 30 | 2.60 | 5.88 |
| holes | 600 | 0.830 | over 30 | over 30 | 2.48 | 4.09 |
| holes | 900 | 0.893 | over 30 | over 30 | 2.67 | 3.28 |
| electrons | 300 | 0.761 | 25.5 | over 30 | 2.17 | 3.25 |
| electrons | 600 | 0.911 | over 30 | over 30 | 2.62 | 3.22 |
| electrons | 900 | 1.14 | over 30 | over 30 | 3.29 | 3.17 |

#### The undoped crystal

A band holds carriers as N = 2(m kT/2πħ²)^(3/2) levels at its edge would, with m the density-of-states mass above. Heat then excites nᵢ = √(N_c N_v) exp(−E_g/2kT) of each kind. The gap is 1.946 eV, as these bands have it, and is kept at its value for atoms at rest.

| T (K) | N_c (per cm³) | N_v (per cm³) | E_g/2kT | nᵢ (per cm³) | Fermi level above the valence top (eV) |
| --- | --- | --- | --- | --- | --- |
| 300 | 1.47×10²⁰ | 3.58×10²⁰ | 37.63 | 10400 | 0.984 |
| 600 | 4.10×10²⁰ | 5.87×10²⁰ | 18.82 | 3.31×10¹² | 0.982 |
| 900 | 7.35×10²⁰ | 7.75×10²⁰ | 12.54 | 2.69×10¹⁵ | 0.975 |

### Ordering F3-448

#### The bands

The cell, in Å, is the one relaxed in r²SCAN+rVV10, with 60 atoms. Tensors below are in its Cartesian frame, directions in square brackets are the nearest short multiples of its vectors, within 8°, and k-points are fractions of its reciprocal vectors.

```
   11.8205     0.0000     0.0000
   -0.0379    12.3774     0.0000
   -5.8913    -5.8697    10.2326
```

The density was found in r²SCAN+U without spin–orbit coupling, in VASP, with plane waves to 500 eV on a 3×3×3 mesh. rVV10, which serves the forces, is left out. U − J is 1 eV on V d, as fixed by matching HSE06's moment in this compound. The moments were started parallel, which needn't be the lowest order, and the cell ended with 36.0 μB. That state is kept at every temperature. That parts the two spins' edges by over 1.2 eV for holes and 68 meV for electrons. Once heat disorders the moments both spins would count alike, which can double a band's effective density of states and add up to (k/e) ln 2 to the size of its Seebeck coefficient.

VASP printed these iterations, with the energy, its change and the residuals:

```
       N       E                     dE             d eps       ncg     rms          rms(c)
DAV:   1     0.998305472259E+04    0.99831E+04   -0.21600E+05 21210   0.154E+03
DAV:   2     0.174346830517E+04   -0.82396E+04   -0.78201E+04 29595   0.942E+02
DAV:   3    -0.555122970562E+03   -0.22986E+04   -0.21935E+04 38550   0.565E+02
DAV:   4    -0.941307333254E+03   -0.38618E+03   -0.37566E+03 38640   0.227E+02
DAV:   5    -0.999175010732E+03   -0.57868E+02   -0.55934E+02 38640   0.120E+02
DAV:   6    -0.101273474197E+04   -0.13560E+02   -0.12934E+02 38640   0.464E+01    0.663E+02
DAV:   7    -0.807623645500E+03    0.20511E+03   -0.22914E+02 33435   0.681E+01    0.262E+01
DAV:   8    -0.814949733191E+03   -0.73261E+01   -0.75559E+01 36675   0.292E+01    0.249E+01
DAV:   9    -0.820234331321E+03   -0.52846E+01   -0.28565E+01 38640   0.151E+01    0.102E+02
DAV:  10    -0.822664691324E+03   -0.24304E+01   -0.10769E+01 37500   0.116E+01    0.765E+01
DAV:  11    -0.823204191074E+03   -0.53950E+00   -0.58087E+00 36720   0.778E+00    0.492E+01
DAV:  12    -0.823764336519E+03   -0.56015E+00   -0.23429E+00 36885   0.539E+00    0.238E+01
DAV:  13    -0.823852479888E+03   -0.88143E-01   -0.61352E-01 37800   0.267E+00    0.154E+01
DAV:  14    -0.823854348987E+03   -0.18691E-02   -0.16724E-01 38640   0.135E+00    0.922E+00
DAV:  15    -0.823850756808E+03    0.35922E-02   -0.74143E-02 38010   0.765E-01    0.406E+00
DAV:  16    -0.823855491210E+03   -0.47344E-02   -0.28668E-02 36480   0.583E-01    0.819E-01
DAV:  17    -0.823856300192E+03   -0.80898E-03   -0.86528E-03 29595   0.306E-01    0.642E-01
DAV:  18    -0.823856616786E+03   -0.31659E-03   -0.41789E-03 27495   0.200E-01    0.185E-01
DAV:  19    -0.823856569610E+03    0.47176E-04   -0.29162E-03 30225   0.192E-01    0.619E-01
DAV:  20    -0.823856628158E+03   -0.58548E-04   -0.94626E-04 21885   0.135E-01    0.536E-01
DAV:  21    -0.823856680264E+03   -0.52106E-04   -0.31932E-04 17715   0.126E-01    0.253E-01
DAV:  22    -0.823856681112E+03   -0.84768E-06   -0.20280E-04 16590   0.112E-01    0.122E-01
DAV:  23    -0.823856688232E+03   -0.71204E-05   -0.15956E-04 16050   0.963E-02    0.988E-02
DAV:  24    -0.823856698355E+03   -0.10123E-04   -0.12218E-04 15960   0.957E-02    0.396E-02
DAV:  25    -0.823856709486E+03   -0.11130E-04   -0.10447E-04 15960   0.797E-02
   1 F= -.82385671E+03 E0= -.82385671E+03  d E =-.211340E-75  mag=    36.0002
```

Transport needs the bands' slopes within a few kT of each edge, which a uniform mesh smooths over where a valley is narrow. So the levels were found on a 4×4×4 mesh, and its spacing was then halved at some of the places where a band bends sharply near an edge, the sharpest first. That gave 75 distinct k-points, 36 of them on the uniform mesh. 33 valence and 46 conduction levels come within 1.2 eV of the edges, and BoltzTraP2 fitted each by a Fourier series that reaches 79 Å in real space. The density, the levels and the fit took 20767 s on 60 CPUs (AMD EPYC).

These are the levels in eV that VASP returned at those k-points, beginning with the nearest to either edge. V1 is the highest valence level and C1 the lowest conduction level.

| k | V3 | V2 | V1 | C1 | C2 | C3 |
| --- | --- | --- | --- | --- | --- | --- |
| (0.5, 0, 0.5) | 3.9274 | 3.9569 | 3.9690 | 5.8867 | 5.9779 | 6.0291 |
| (0, 0, 0) | 3.9223 | 3.9598 | 3.9705 | 5.9588 | 6.0197 | 6.0371 |
| (0.25, 0, −0.25) | 3.9247 | 3.9584 | 3.9698 | 5.9186 | 6.0031 | 6.0269 |
| (0.5, 0, 0.375) | 3.9272 | 3.9573 | 3.9688 | 5.8919 | 5.9779 | 6.0273 |
| (0, 0, 0.25) | 3.9248 | 3.9587 | 3.9695 | 5.9575 | 5.9874 | 6.0161 |
| (0.375, 0, −0.375) | 3.9266 | 3.9573 | 3.9692 | 5.8957 | 5.9849 | 6.0285 |
| (0.25, 0, 0) | 3.9243 | 3.9595 | 3.9690 | 5.9406 | 6.0181 | 6.0327 |
| (0.375, 0, 0.5) | 3.9274 | 3.9570 | 3.9689 | 5.8942 | 5.9725 | 6.0254 |
| (0.25, 0, 0.5) | 3.9274 | 3.9574 | 3.9686 | 5.9152 | 5.9629 | 6.0165 |
| (0, 0, 0.5) | 3.9276 | 3.9576 | 3.9684 | 5.9543 | 5.9587 | 6.0018 |
| (0.5, 0, 0.25) | 3.9268 | 3.9582 | 3.9681 | 5.9048 | 5.9819 | 6.0240 |
| (0.25, 0, 0.25) | 3.9269 | 3.9587 | 3.9678 | 5.9376 | 5.9697 | 6.0112 |
| (0.5, 0, 0) | 3.9264 | 3.9596 | 3.9672 | 5.9253 | 5.9994 | 6.0252 |
| (0.375, 0.125, 0.5) | 3.9102 | 3.9397 | 3.9532 | 5.9221 | 5.9924 | 6.0508 |
| (0.375, −0.125, −0.375) | 3.9101 | 3.9398 | 3.9532 | 5.9177 | 5.9970 | 6.0557 |
| (0.5, 0.125, 0.375) | 3.9106 | 3.9393 | 3.9532 | 5.9139 | 5.9959 | 6.0542 |
| (0.5, 0.125, 0.5) | 3.9107 | 3.9399 | 3.9526 | 5.9150 | 5.9940 | 6.0548 |
| (0, 0.25, −0.25) | 3.8496 | 3.8953 | 3.9111 | 6.0351 | 6.0570 | 6.1143 |
| (0.25, −0.25, 0) | 3.8520 | 3.8938 | 3.9101 | 6.0223 | 6.0427 | 6.1046 |
| (0, 0.25, 0) | 3.8512 | 3.8952 | 3.9096 | 6.0518 | 6.0533 | 6.1233 |
| (0.25, 0.25, 0.5) | 3.8576 | 3.8910 | 3.9075 | 6.0193 | 6.0319 | 6.1147 |
| (0.25, 0.25, −0.25) | 3.8540 | 3.8946 | 3.9075 | 6.0382 | 6.0494 | 6.1154 |
| (0.25, −0.25, 0.25) | 3.8552 | 3.8936 | 3.9071 | 6.0248 | 6.0397 | 6.1075 |
| (0.25, −0.25, −0.25) | 3.8580 | 3.8910 | 3.9069 | 6.0056 | 6.0422 | 6.1044 |
| (0, 0.25, 0.5) | 3.8579 | 3.8915 | 3.9066 | 6.0234 | 6.0589 | 6.1008 |
| (0.5, 0.25, 0.25) | 3.8608 | 3.8889 | 3.9062 | 5.9921 | 6.0456 | 6.0905 |
| (0, 0.25, 0.25) | 3.8599 | 3.8914 | 3.9046 | 6.0398 | 6.0522 | 6.1112 |
| (0.5, 0.25, 0.5) | 3.8614 | 3.8906 | 3.9041 | 5.9955 | 6.0401 | 6.0932 |
| (0.5, 0.25, 0) | 3.8593 | 3.8926 | 3.9039 | 6.0194 | 6.0419 | 6.0954 |
| (0.25, 0.25, 0) | 3.8582 | 3.8948 | 3.9028 | 6.0516 | 6.0524 | 6.1187 |
| (0.25, −0.25, 0.5) | 3.8615 | 3.8917 | 3.9027 | 6.0213 | 6.0278 | 6.1048 |
| (0.25, 0.25, 0.25) | 3.8621 | 3.8911 | 3.9026 | 6.0306 | 6.0370 | 6.1077 |
| (0.5, 0.25, −0.25) | 3.8601 | 3.8943 | 3.9015 | 6.0261 | 6.0375 | 6.1001 |
| (0.125, −0.375, 0) | 3.7662 | 3.8194 | 3.8369 | 6.0874 | 6.1413 | 6.1730 |
| (0.25, −0.375, 0) | 3.7681 | 3.8179 | 3.8363 | 6.0817 | 6.1264 | 6.1564 |
| (0, 0.375, 0) | 3.7684 | 3.8191 | 3.8347 | 6.0973 | 6.1594 | 6.1788 |
| (0.125, 0.375, −0.125) | 3.7674 | 3.8206 | 3.8345 | 6.0947 | 6.1681 | 6.1792 |
| (0.25, −0.375, −0.125) | 3.7732 | 3.8151 | 3.8339 | 6.0927 | 6.1167 | 6.1539 |
| (0.125, −0.375, −0.125) | 3.7732 | 3.8158 | 3.8331 | 6.1000 | 6.1359 | 6.1657 |
| (0.375, −0.375, −0.125) | 3.7763 | 3.8128 | 3.8330 | 6.0924 | 6.1074 | 6.1417 |
| (0.25, 0.375, −0.25) | 3.7704 | 3.8194 | 3.8325 | 6.0924 | 6.1550 | 6.1691 |
| (0, 0.375, 0.125) | 3.7763 | 3.8148 | 3.8308 | 6.1097 | 6.1583 | 6.1689 |
| (0.125, 0.375, 0) | 3.7738 | 3.8179 | 3.8303 | 6.1056 | 6.1702 | 6.1703 |
| (0.25, −0.375, −0.25) | 3.7798 | 3.8124 | 3.8298 | 6.1050 | 6.1148 | 6.1482 |
| (0.125, −0.375, −0.25) | 3.7805 | 3.8119 | 3.8294 | 6.1108 | 6.1377 | 6.1599 |
| (0.25, 0.375, −0.125) | 3.7744 | 3.8186 | 3.8290 | 6.0984 | 6.1643 | 6.1648 |
| (0.375, 0.375, −0.25) | 3.7776 | 3.8172 | 3.8273 | 6.0929 | 6.1486 | 6.1568 |
| (0.125, 0.375, 0.125) | 3.7806 | 3.8141 | 3.8270 | 6.1149 | 6.1647 | 6.1692 |
| (0.375, −0.375, −0.375) | 3.7840 | 3.8113 | 3.8266 | 6.1065 | 6.1082 | 6.1376 |
| (0.25, −0.375, −0.375) | 3.7836 | 3.8120 | 3.8262 | 6.1089 | 6.1226 | 6.1494 |
| (0.25, 0.375, 0) | 3.7798 | 3.8171 | 3.8248 | 6.1062 | 6.1591 | 6.1627 |
| (0.25, 0.375, 0.125) | 3.7837 | 3.8141 | 3.8238 | 6.1128 | 6.1512 | 6.1589 |
| (0.375, 0.375, 0) | 3.7825 | 3.8153 | 3.8238 | 6.0989 | 6.1417 | 6.1505 |
| (0, 0.5, 0.25) | 3.7215 | 3.7345 | 3.7437 | 6.1300 | 6.2005 | 6.2352 |
| (0.125, 0.5, 0.125) | 3.7191 | 3.7318 | 3.7426 | 6.1266 | 6.1998 | 6.2346 |
| (0, 0.5, 0.5) | 3.7230 | 3.7379 | 3.7416 | 6.1385 | 6.1993 | 6.2087 |
| (0, 0.5, 0.125) | 3.7202 | 3.7342 | 3.7412 | 6.1350 | 6.1978 | 6.2399 |
| (0.25, 0.5, 0.125) | 3.7178 | 3.7285 | 3.7406 | 6.1214 | 6.1923 | 6.2198 |
| (0.125, 0.5, −0.25) | 3.7200 | 3.7335 | 3.7403 | 6.1346 | 6.1942 | 6.2330 |
| (0.25, 0.5, 0.25) | 3.7205 | 3.7314 | 3.7397 | 6.1246 | 6.1940 | 6.2090 |
| (0.5, 0.5, 0) | 3.7154 | 3.7268 | 3.7339 | 6.1221 | 6.1711 | 6.2084 |
| (0.375, 0.5, 0) | 3.7166 | 3.7243 | 3.7367 | 6.1222 | 6.1764 | 6.2144 |
| (0.125, 0.5, 0) | 3.7183 | 3.7320 | 3.7392 | 6.1349 | 6.1929 | 6.2367 |
| (0.25, 0.5, 0) | 3.7170 | 3.7267 | 3.7391 | 6.1260 | 6.1866 | 6.2274 |
| (0, 0.5, 0) | 3.7188 | 3.7351 | 3.7383 | 6.1405 | 6.1938 | 6.2389 |
| (0.25, 0.5, 0.5) | 3.7182 | 3.7312 | 3.7381 | 6.1364 | 6.1866 | 6.2091 |
| (0.125, 0.5, −0.125) | 3.7196 | 3.7341 | 3.7370 | 6.1387 | 6.1905 | 6.2357 |
| (0.25, 0.5, −0.375) | 3.7170 | 3.7302 | 3.7370 | 6.1353 | 6.1897 | 6.2164 |
| (0.25, 0.5, −0.125) | 3.7192 | 3.7282 | 3.7356 | 6.1336 | 6.1829 | 6.2266 |
| (0.375, 0.5, −0.125) | 3.7185 | 3.7229 | 3.7356 | 6.1275 | 6.1750 | 6.2168 |
| (0.25, 0.5, −0.25) | 3.7186 | 3.7302 | 3.7346 | 6.1358 | 6.1860 | 6.2239 |
| (0.5, 0.5, 0.25) | 3.7163 | 3.7248 | 3.7344 | 6.1298 | 6.1736 | 6.2079 |
| (0.375, 0.5, −0.25) | 3.7187 | 3.7243 | 3.7330 | 6.1330 | 6.1779 | 6.2136 |
| (0.375, 0.5, −0.375) | 3.7174 | 3.7254 | 3.7312 | 6.1358 | 6.1833 | 6.2105 |
| (0.5, 0.5, 0.5) | 3.7184 | 3.7234 | 3.7284 | 6.1372 | 6.1814 | 6.2052 |

BoltzTraP2 returned 3.9747 eV for the valence band's top and 5.8868 eV for the conduction band's bottom. Their difference is a gap of 1.912 eV, against 1.410 eV in the run that relaxed the cell, which had rVV10 and other settings, and no Hubbard term. The gap is left as it is, with no hybrid's correction.

A series can swing between its points, so 36 further k-points beside the edges were calculated and kept out of the fit:

| k | V1 calculated | V1 fitted | C1 calculated | C1 fitted |
| --- | --- | --- | --- | --- |
| (−0.007, −0.007, 0.018) | 3.9705 | 3.9705 | 5.9589 | 5.9587 |
| (0.039, −0.041, 0.013) | 3.9689 | 3.9693 | 5.9602 | 5.9599 |
| (0.024, 0.119, −0.048) | 3.9570 | 3.9554 | 5.9819 | 5.9811 |
| (0.102, 0.031, −0.088) | 3.9693 | 3.9697 | 5.9533 | 5.9527 |
| (−0.007, −0.007, 0.268) | 3.9694 | 3.9703 | 5.9570 | 5.9565 |
| (0.039, −0.041, 0.263) | 3.9679 | 3.9734 | 5.9630 | 5.9588 |
| (0.024, 0.119, 0.202) | 3.9544 | 3.9497 | 5.9809 | 5.9817 |
| (0.102, 0.031, 0.162) | 3.9680 | 3.9649 | 5.9615 | 5.9615 |
| (−0.007, −0.007, −0.482) | 3.9683 | 3.9683 | 5.9545 | 5.9545 |
| (0.039, −0.041, −0.487) | 3.9665 | 3.9663 | 5.9566 | 5.9560 |
| (0.024, 0.119, 0.452) | 3.9537 | 3.9562 | 5.9715 | 5.9700 |
| (0.102, 0.031, 0.412) | 3.9671 | 3.9668 | 5.9540 | 5.9537 |
| (0.243, −0.007, 0.018) | 3.9690 | 3.9693 | 5.9420 | 5.9418 |
| (0.289, −0.041, 0.013) | 3.9674 | 3.9691 | 5.9378 | 5.9365 |
| (0.274, 0.119, −0.048) | 3.9533 | 3.9543 | 5.9666 | 5.9649 |
| (0.352, 0.031, −0.088) | 3.9671 | 3.9683 | 5.9294 | 5.9278 |
| (0.243, −0.007, −0.482) | 3.9686 | 3.9683 | 5.9159 | 5.9162 |
| (0.289, −0.041, −0.487) | 3.9668 | 3.9664 | 5.9097 | 5.9099 |
| (0.274, 0.119, 0.452) | 3.9545 | 3.9590 | 5.9359 | 5.9321 |
| (0.352, 0.031, 0.412) | 3.9675 | 3.9679 | 5.9031 | 5.9024 |
| (0.243, −0.007, −0.232) | 3.9698 | 3.9697 | 5.9206 | 5.9206 |
| (0.289, −0.041, −0.237) | 3.9681 | 3.9684 | 5.9144 | 5.9137 |
| (0.274, 0.119, −0.298) | 3.9553 | 3.9567 | 5.9437 | 5.9407 |
| (0.352, 0.031, −0.338) | 3.9682 | 3.9687 | 5.9036 | 5.9029 |
| (0.493, −0.007, 0.018) | 3.9672 | 3.9672 | 5.9254 | 5.9253 |
| (−0.461, −0.041, 0.013) | 3.9653 | 3.9656 | 5.9291 | 5.9285 |
| (−0.476, 0.119, −0.048) | 3.9527 | 3.9558 | 5.9487 | 5.9455 |
| (−0.398, 0.031, −0.088) | 3.9665 | 3.9677 | 5.9298 | 5.9282 |
| (0.493, −0.007, 0.268) | 3.9680 | 3.9680 | 5.9036 | 5.9037 |
| (−0.461, −0.041, 0.263) | 3.9662 | 3.9669 | 5.9086 | 5.9081 |
| (−0.476, 0.119, 0.202) | 3.9547 | 3.9589 | 5.9245 | 5.9199 |
| (−0.398, 0.031, 0.162) | 3.9679 | 3.9688 | 5.9141 | 5.9124 |
| (0.493, −0.007, −0.482) | 3.9690 | 3.9689 | 5.8869 | 5.8869 |
| (−0.461, −0.041, −0.487) | 3.9673 | 3.9668 | 5.8906 | 5.8909 |
| (−0.476, 0.119, 0.452) | 3.9545 | 3.9542 | 5.9106 | 5.9111 |
| (−0.398, 0.031, 0.412) | 3.9682 | 3.9677 | 5.8930 | 5.8933 |

Over all the bands, weighted by how near each level is to its edge, the root mean square miss is 1.6 meV. The series overshoots the calculated edges by 4 meV at most.

#### Valleys and band edges

A valley is a minimum of a band's distance from the gap. Minima with a barrier of under 15 meV between them count as one valley, which is placed at a point of symmetry if it holds one, and its depth is that of its lowest point. These lie within 0.3 eV of their edge. Copies are those that symmetry makes, less any that are joined in that way, and more copies or bands hold more carriers at the same energy. Each band here holds one electron to a cell, since the two spins are counted apart.

| Carriers | k | Depth (eV) | Copies | Bands |
| --- | --- | --- | --- | --- |
| holes | (0, 0, 0) | 0.000 | 1 | 2 |
| holes | (0, 0, 0.5) | 0.046 | 1 | 1 |
| electrons | (0.5, 0, 0.5) | 0.000 | 1 | 1 |
| electrons | (0, 0, 0.5) | 0.115 | 1 | 1 |
| electrons | (0, 0, 0) | 0.172 | 1 | 1 |
| electrons | (0, 0, 0.5) | 0.173 | 1 | 1 |
| electrons | (0.5, 0, 0) | 0.197 | 1 | 1 |

The highest valence band is 0.24 eV wide among the calculated points, and the lowest conduction band 0.37 eV.

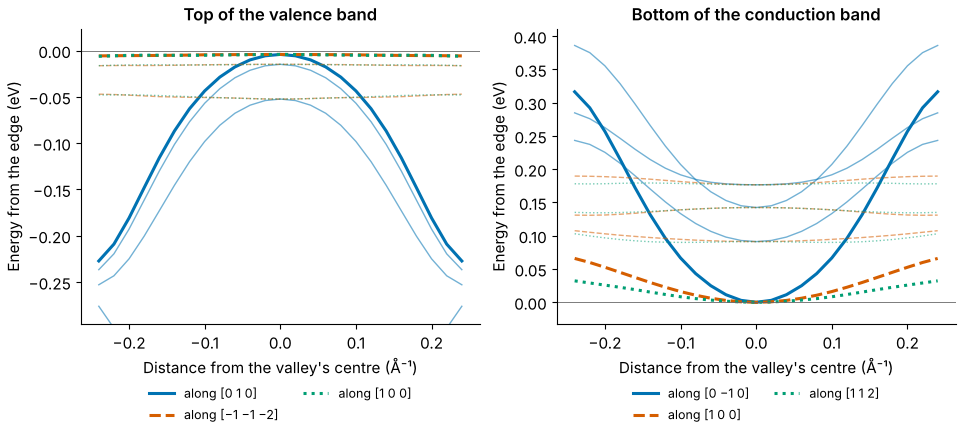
The interpolated bands of ordering F3-448 of KRbTlV3Cl9 (F3) near each edge, in r²SCAN+U, along the three principal axes of that side's conductivity. Thick lines are the band at the edge, and thin ones any of the next three that come into view. The two panels have their own scales.

The band at the holes' edge, in eV from that edge, through k = (0, 0, 0):

| Distance (Å⁻¹) | Along [0 1 0] | Along [−1 −1 −2] | Along [1 0 0] |
| --- | --- | --- | --- |
| −0.24 | −0.2272 | −0.0058 | −0.0062 |
| −0.22 | −0.2090 | −0.0056 | −0.0057 |
| −0.20 | −0.1808 | −0.0055 | −0.0052 |
| −0.18 | −0.1481 | −0.0054 | −0.0050 |
| −0.16 | −0.1158 | −0.0053 | −0.0051 |
| −0.14 | −0.0869 | −0.0051 | −0.0052 |
| −0.12 | −0.0628 | −0.0049 | −0.0052 |
| −0.10 | −0.0436 | −0.0046 | −0.0051 |
| −0.08 | −0.0287 | −0.0045 | −0.0049 |
| −0.06 | −0.0177 | −0.0044 | −0.0047 |
| −0.04 | −0.0101 | −0.0043 | −0.0045 |
| −0.02 | −0.0057 | −0.0043 | −0.0043 |
| 0.00 | −0.0042 | −0.0042 | −0.0042 |
| 0.02 | −0.0057 | −0.0043 | −0.0043 |
| 0.04 | −0.0101 | −0.0043 | −0.0045 |
| 0.06 | −0.0177 | −0.0044 | −0.0047 |
| 0.08 | −0.0287 | −0.0045 | −0.0049 |
| 0.10 | −0.0436 | −0.0046 | −0.0051 |
| 0.12 | −0.0628 | −0.0049 | −0.0052 |
| 0.14 | −0.0869 | −0.0051 | −0.0052 |
| 0.16 | −0.1158 | −0.0053 | −0.0051 |
| 0.18 | −0.1481 | −0.0054 | −0.0050 |
| 0.20 | −0.1808 | −0.0055 | −0.0052 |
| 0.22 | −0.2090 | −0.0056 | −0.0057 |
| 0.24 | −0.2272 | −0.0058 | −0.0062 |

Its rise is its mean move away from the gap at ±0.04 Å⁻¹, and a parabola has m/mₑ = 3.81 eV Å² × k² over that rise. These masses are the fitted series' at this one point, and the next section's average over all the warm carriers. A rise that is smaller than the fit's miss of 1.6 meV gives only a rough one.

| Along | Rise (meV) | Mass (mₑ) |
| --- | --- | --- |
| [0 1 0] | 5.90 | 1.0 |
| [−1 −1 −2] | 0.10 | flat |
| [1 0 0] | 0.30 | 20 |

The band at the electrons' edge, in eV from that edge, through k = (0.5, 0, 0.5):

| Distance (Å⁻¹) | Along [0 −1 0] | Along [1 0 0] | Along [1 1 2] |
| --- | --- | --- | --- |
| −0.24 | 0.3163 | 0.0658 | 0.0321 |
| −0.22 | 0.2922 | 0.0597 | 0.0289 |
| −0.20 | 0.2567 | 0.0525 | 0.0257 |
| −0.18 | 0.2150 | 0.0449 | 0.0224 |
| −0.16 | 0.1719 | 0.0372 | 0.0189 |
| −0.14 | 0.1314 | 0.0296 | 0.0152 |
| −0.12 | 0.0960 | 0.0225 | 0.0116 |
| −0.10 | 0.0665 | 0.0160 | 0.0082 |
| −0.08 | 0.0430 | 0.0105 | 0.0054 |
| −0.06 | 0.0248 | 0.0060 | 0.0032 |
| −0.04 | 0.0113 | 0.0027 | 0.0015 |
| −0.02 | 0.0028 | 0.0006 | 0.0004 |
| 0.00 | −0.0001 | −0.0001 | −0.0001 |
| 0.02 | 0.0028 | 0.0006 | 0.0004 |
| 0.04 | 0.0113 | 0.0027 | 0.0015 |
| 0.06 | 0.0248 | 0.0060 | 0.0032 |
| 0.08 | 0.0430 | 0.0105 | 0.0054 |
| 0.10 | 0.0665 | 0.0160 | 0.0082 |
| 0.12 | 0.0960 | 0.0225 | 0.0116 |
| 0.14 | 0.1314 | 0.0296 | 0.0152 |
| 0.16 | 0.1719 | 0.0372 | 0.0189 |
| 0.18 | 0.2150 | 0.0449 | 0.0224 |
| 0.20 | 0.2567 | 0.0525 | 0.0257 |
| 0.22 | 0.2922 | 0.0597 | 0.0289 |
| 0.24 | 0.3163 | 0.0658 | 0.0321 |

Its rises and masses are found in the same way. A rise that is smaller than the fit's miss gives only a rough mass.

| Along | Rise (meV) | Mass (mₑ) |
| --- | --- | --- |
| [0 −1 0] | 11.40 | 0.53 |
| [1 0 0] | 2.80 | 2.2 |
| [1 1 2] | 1.60 | 3.8 |

#### Effective masses

The mass that counts for conduction averages over every valley and band that the carriers occupy. With one time τ between collisions, σ = ne²τ/m, so the calculated σ/τ and n give the tensor 1/m without any knowledge of τ.

For holes at 300 K, BoltzTraP2 returned these densities and conductivities, with σ/τ in 10¹⁶ S/(m s):

| Fermi level into the band (eV) | Holes per cm³ | xx | xy | xz | yy | yz | zz |
| --- | --- | --- | --- | --- | --- | --- | --- |
| −0.260 | 1.27×10¹⁶ | 0.0004 | −0.0001 | 0.0000 | 0.0389 | 0.0000 | 0.0008 |
| −0.240 | 2.75×10¹⁶ | 0.0008 | −0.0002 | 0.0000 | 0.0843 | 0.0000 | 0.0016 |
| −0.220 | 5.95×10¹⁶ | 0.0018 | −0.0005 | 0.0000 | 0.1827 | −0.0001 | 0.0035 |
| −0.200 | 1.29×10¹⁷ | 0.0040 | −0.0010 | 0.0000 | 0.3960 | −0.0002 | 0.0076 |
| −0.180 | 2.80×10¹⁷ | 0.0086 | −0.0021 | 0.0001 | 0.8581 | −0.0005 | 0.0166 |
| −0.160 | 6.06×10¹⁷ | 0.0186 | −0.0046 | 0.0002 | 1.8592 | −0.0011 | 0.0359 |
| −0.140 | 1.31×10¹⁸ | 0.0403 | −0.0099 | 0.0005 | 4.0257 | −0.0024 | 0.0777 |
| −0.120 | 2.84×10¹⁸ | 0.0870 | −0.0215 | 0.0010 | 8.7058 | −0.0052 | 0.1679 |
| −0.100 | 6.12×10¹⁸ | 0.1874 | −0.0464 | 0.0022 | 18.7760 | −0.0114 | 0.3615 |
| −0.080 | 1.31×10¹⁹ | 0.4005 | −0.0998 | 0.0045 | 40.2627 | −0.0253 | 0.7727 |
| −0.060 | 2.77×10¹⁹ | 0.8430 | −0.2126 | 0.0089 | 85.3114 | −0.0572 | 1.6265 |
| −0.040 | 5.72×10¹⁹ | 1.7213 | −0.4441 | 0.0162 | 176.5000 | −0.1321 | 3.3210 |

Between those rows, the 1.0×10¹⁷ holes per cm³ of a net doping of 10¹⁷ have this σ/τ, in the same unit:

```
    0.0031    -0.0008     0.0000
   -0.0008     0.3068    -0.0002
    0.0000    -0.0002     0.0059
```

Dividing by ne²/mₑ = 0.2818, also in that unit, gives 1/m in 1/mₑ:

```
    0.011    -0.003     0.000
   -0.003     1.089    -0.001
    0.000    -0.001     0.021
```

Its principal masses are 0.92 along [0 1 0], over 30 along [1 1 2] and over 30 along [1 0 0]. The conductivity mass of grains side by side is their harmonic mean, 2.68 mₑ. The Fermi level lies 0.207 eV from the edge, inside the gap, where one parabolic band of free electrons would hold 8.49×10¹⁵ per cm³. The density-of-states mass is therefore (1.00×10¹⁷/8.49×10¹⁵)^(2/3) = 5.18 mₑ.

With four different tenths of the k-points left out of the fit, though never the two at the edges, the conductivity mass is 2.635, 2.601, 2.601 and 2.641. Its largest change, 0.076 mₑ, is taken as the error from the sampling.

For electrons at 300 K, BoltzTraP2 returned these densities and conductivities, with σ/τ in 10¹⁶ S/(m s):

| Fermi level into the band (eV) | Electrons per cm³ | xx | xy | xz | yy | yz | zz |
| --- | --- | --- | --- | --- | --- | --- | --- |
| −0.212 | 1.32×10¹⁶ | 0.0075 | −0.0012 | −0.0004 | 0.0576 | 0.0001 | 0.0030 |
| −0.192 | 2.86×10¹⁶ | 0.0163 | −0.0026 | −0.0008 | 0.1249 | 0.0002 | 0.0065 |
| −0.172 | 6.19×10¹⁶ | 0.0352 | −0.0057 | −0.0017 | 0.2707 | 0.0005 | 0.0141 |
| −0.152 | 1.34×10¹⁷ | 0.0763 | −0.0122 | −0.0038 | 0.5865 | 0.0010 | 0.0306 |
| −0.132 | 2.90×10¹⁷ | 0.1652 | −0.0265 | −0.0082 | 1.2701 | 0.0021 | 0.0662 |
| −0.112 | 6.28×10¹⁷ | 0.3569 | −0.0573 | −0.0176 | 2.7475 | 0.0045 | 0.1431 |
| −0.092 | 1.36×10¹⁸ | 0.7683 | −0.1232 | −0.0380 | 5.9292 | 0.0093 | 0.3081 |
| −0.072 | 2.91×10¹⁸ | 1.6405 | −0.2632 | −0.0811 | 12.7311 | 0.0181 | 0.6583 |
| −0.052 | 6.19×10¹⁸ | 3.4453 | −0.5532 | −0.1704 | 27.0543 | 0.0305 | 1.3842 |
| −0.032 | 1.29×10¹⁹ | 7.0037 | −1.1268 | −0.3477 | 56.3419 | 0.0305 | 2.8232 |
| −0.012 | 2.60×10¹⁹ | 13.4222 | −2.1710 | −0.6755 | 113.2000 | −0.0611 | 5.4623 |
| +0.008 | 4.97×10¹⁹ | 23.4298 | −3.8411 | −1.2321 | 215.2410 | −0.4946 | 9.7919 |
| +0.028 | 8.86×10¹⁹ | 36.0950 | −6.0800 | −2.1208 | 381.2990 | −1.7939 | 16.1046 |

Between those rows, the 1.0×10¹⁷ electrons per cm³ of a net doping of 10¹⁷ have this σ/τ, in the same unit:

```
    0.0569    -0.0091    -0.0028
   -0.0091     0.4373     0.0007
   -0.0028     0.0007     0.0228
```

Dividing by ne²/mₑ = 0.2818, also in that unit, gives 1/m in 1/mₑ:

```
    0.202    -0.032    -0.010
   -0.032     1.552     0.003
   -0.010     0.003     0.081
```

Its principal masses are 0.64 along [0 1 0], 5.0 along [1 0 0] and 12 along [1 1 2]. The conductivity mass of grains side by side is their harmonic mean, 1.64 mₑ. The Fermi level lies 0.160 eV from the edge, inside the gap, where one parabolic band of free electrons would hold 5.22×10¹⁶ per cm³. The density-of-states mass is therefore (1.00×10¹⁷/5.22×10¹⁶)^(2/3) = 1.54 mₑ.

With four different tenths of the k-points left out of the fit, though never the two at the edges, the conductivity mass is 1.594, 1.611, 1.611 and 1.589. Its largest change, 0.046 mₑ, is taken as the error from the sampling. BoltzTraP2's four fits and sums, for both carriers, took 11 s on 4 CPUs (AMD EPYC).

Hotter carriers reach further from the edge, where a band is no longer a parabola and other valleys begin:

| Carriers | T (K) | Lightest | Middle | Heaviest | Conductivity mass | Density-of-states mass |
| --- | --- | --- | --- | --- | --- | --- |
| holes | 300 | 0.918 | over 30 | over 30 | 2.68 | 5.18 |
| holes | 600 | 0.904 | over 30 | over 30 | 2.65 | 3.89 |
| holes | 900 | 0.965 | over 30 | over 30 | 2.84 | 3.20 |
| electrons | 300 | 0.644 | 4.95 | 12.5 | 1.64 | 1.54 |
| electrons | 600 | 0.755 | 11.9 | 23.4 | 2.07 | 1.89 |
| electrons | 900 | 0.942 | 21.3 | over 30 | 2.64 | 2.11 |

#### The undoped crystal

A band holds carriers as N = 2(m kT/2πħ²)^(3/2) levels at its edge would, with m the density-of-states mass above. Heat then excites nᵢ = √(N_c N_v) exp(−E_g/2kT) of each kind. The gap is 1.912 eV, as these bands have it, and is kept at its value for atoms at rest.

| T (K) | N_c (per cm³) | N_v (per cm³) | E_g/2kT | nᵢ (per cm³) | Fermi level above the valence top (eV) |
| --- | --- | --- | --- | --- | --- |
| 300 | 4.81×10¹⁹ | 2.96×10²⁰ | 36.98 | 10400 | 0.979 |
| 600 | 1.84×10²⁰ | 5.45×10²⁰ | 18.49 | 2.95×10¹² | 0.984 |
| 900 | 3.99×10²⁰ | 7.46×10²⁰ | 12.33 | 2.42×10¹⁵ | 0.980 |

### Ordering F3-1

#### The bands

The cell, in Å, is the one relaxed in r²SCAN+rVV10, with 30 atoms. Tensors below are in its Cartesian frame, directions in square brackets are the nearest short multiples of its vectors, within 8°, and k-points are fractions of its reciprocal vectors.

```
   -0.2832     0.0000     6.1849
   10.2331    -5.9138    -0.0202
   10.2331     5.9138    -0.0202
```

The density was found in r²SCAN+U without spin–orbit coupling, in VASP, with plane waves to 500 eV on a 4×3×3 mesh. rVV10, which serves the forces, is left out. U − J is 1 eV on V d, as fixed by matching HSE06's moment in this compound. The moments were started opposed, as in the lowest of the calculated orders, and the cell ended with 0.0 μB. That state is kept at every temperature.

VASP printed these iterations, with the energy, its change and the residuals:

```
       N       E                     dE             d eps       ncg     rms          rms(c)
DAV:   1     0.485545322960E+04    0.48555E+04   -0.11105E+05 10290   0.162E+03
DAV:   2     0.778263463088E+03   -0.40772E+04   -0.39050E+04 14640   0.990E+02
DAV:   3    -0.300347393044E+03   -0.10786E+04   -0.10312E+04 18435   0.543E+02
DAV:   4    -0.473971556366E+03   -0.17362E+03   -0.16893E+03 18480   0.232E+02
DAV:   5    -0.500777100062E+03   -0.26806E+02   -0.25932E+02 18480   0.106E+02
DAV:   6    -0.507162225372E+03   -0.63851E+01   -0.61496E+01 18480   0.435E+01    0.357E+02
DAV:   7    -0.406852185965E+03    0.10031E+03   -0.10989E+02 16320   0.685E+01    0.295E+01
DAV:   8    -0.409625746869E+03   -0.27736E+01   -0.34371E+01 18030   0.258E+01    0.198E+01
DAV:   9    -0.411721507324E+03   -0.20958E+01   -0.16412E+01 17790   0.148E+01    0.483E+01
DAV:  10    -0.412246327141E+03   -0.52482E+00   -0.51999E+00 18465   0.118E+01    0.383E+01
DAV:  11    -0.412530043107E+03   -0.28372E+00   -0.18641E+00 18060   0.867E+00    0.149E+01
DAV:  12    -0.412580308270E+03   -0.50265E-01   -0.62926E-01 17325   0.402E+00    0.670E+00
DAV:  13    -0.412595856274E+03   -0.15548E-01   -0.20847E-01 18435   0.203E+00    0.681E+00
DAV:  14    -0.412597206054E+03   -0.13498E-02   -0.75340E-02 17565   0.132E+00    0.101E+00
DAV:  15    -0.412600523070E+03   -0.33170E-02   -0.23324E-02 17685   0.645E-01    0.633E-01
DAV:  16    -0.412601231333E+03   -0.70826E-03   -0.69814E-03 16905   0.360E-01    0.203E-01
DAV:  17    -0.412601475956E+03   -0.24462E-03   -0.42996E-03 16770   0.287E-01    0.356E-01
DAV:  18    -0.412601603725E+03   -0.12777E-03   -0.17111E-03 15375   0.178E-01    0.438E-01
DAV:  19    -0.412601642725E+03   -0.39000E-04   -0.39290E-04  8925   0.110E-01    0.276E-01
DAV:  20    -0.412601674529E+03   -0.31804E-04   -0.21885E-04  9585   0.115E-01    0.132E-01
DAV:  21    -0.412601677325E+03   -0.27967E-05   -0.77862E-05  8025   0.888E-02    0.123E-01
DAV:  22    -0.412601678688E+03   -0.13627E-05   -0.40428E-05  7140   0.736E-02
   1 F= -.41260168E+03 E0= -.41260168E+03  d E =-.251167E-50  mag=     0.0000
```

Transport needs the bands' slopes within a few kT of each edge, which a uniform mesh smooths over where a valley is narrow. So the levels were found on an 8×4×4 mesh, and its spacing was then halved, up to three times, wherever a band bends sharply near an edge. That gave 156 distinct k-points, 68 of them on the uniform mesh. 18 valence and 30 conduction levels come within 1.2 eV of the edges, and BoltzTraP2 fitted each by a Fourier series that reaches 91 Å in real space. The density, the levels and the fit took 10740 s on 60 CPUs (Intel Xeon).

These are the levels in eV that VASP returned at those k-points, beginning with the nearest to either edge. V1 is the highest valence level and C1 the lowest conduction level.

| k | V3 | V2 | V1 | C1 | C2 | C3 |
| --- | --- | --- | --- | --- | --- | --- |
| (0.5, 0, 0) | 3.1540 | 3.2120 | 3.2120 | 6.1002 | 6.1002 | 6.1710 |
| (0.5, 0.5, 0.5) | 3.1676 | 3.1891 | 3.1891 | 6.0979 | 6.0979 | 6.1712 |
| (0.5, 0.375, 0.375) | 3.1655 | 3.1933 | 3.1933 | 6.0983 | 6.0983 | 6.1712 |
| (0.5, 0.25, 0.25) | 3.1608 | 3.2019 | 3.2019 | 6.0993 | 6.0993 | 6.1712 |
| (0.5, 0.125, 0.125) | 3.1561 | 3.2092 | 3.2092 | 6.1000 | 6.1000 | 6.1711 |
| (0.5, 0, 0.125) | 3.1555 | 3.2093 | 3.2095 | 6.1058 | 6.1059 | 6.1714 |
| (0.5, 0.125, 0) | 3.1555 | 3.2093 | 3.2095 | 6.1058 | 6.1059 | 6.1714 |
| (0.438, −0.375, −0.25) | 3.1608 | 3.1868 | 3.1874 | 6.1025 | 6.1325 | 6.1680 |
| (0.438, −0.25, −0.375) | 3.1608 | 3.1868 | 3.1874 | 6.1025 | 6.1325 | 6.1680 |
| (0.438, −0.25, −0.125) | 3.1553 | 3.1940 | 3.1943 | 6.1025 | 6.1346 | 6.1667 |
| (0.438, −0.125, −0.25) | 3.1553 | 3.1940 | 3.1943 | 6.1025 | 6.1346 | 6.1667 |
| (0.5, 0.375, 0.5) | 3.1670 | 3.1890 | 3.1893 | 6.1039 | 6.1042 | 6.1724 |
| (0.5, 0.5, 0.375) | 3.1670 | 3.1890 | 3.1893 | 6.1039 | 6.1042 | 6.1724 |
| (0.438, 0, −0.25) | 3.1540 | 3.1918 | 3.1921 | 6.1040 | 6.1494 | 6.1719 |
| (0.438, 0.5, −0.375) | 3.1623 | 3.1804 | 3.1810 | 6.1040 | 6.1328 | 6.1702 |
| (0.438, −0.375, 0.5) | 3.1623 | 3.1804 | 3.1810 | 6.1040 | 6.1328 | 6.1702 |
| (0.438, −0.25, 0) | 3.1540 | 3.1918 | 3.1921 | 6.1040 | 6.1494 | 6.1719 |
| (0.438, 0, −0.125) | 3.1500 | 3.1988 | 3.1990 | 6.1041 | 6.1378 | 6.1675 |
| (0.438, −0.125, 0) | 3.1500 | 3.1988 | 3.1990 | 6.1041 | 6.1378 | 6.1675 |
| (0.438, −0.375, −0.125) | 3.1585 | 3.1856 | 3.1869 | 6.1042 | 6.1469 | 6.1705 |
| (0.438, −0.125, −0.375) | 3.1585 | 3.1856 | 3.1869 | 6.1042 | 6.1469 | 6.1705 |
| (0.5, 0.25, 0.375) | 3.1636 | 3.1957 | 3.1963 | 6.1045 | 6.1049 | 6.1712 |
| (0.5, 0.375, 0.25) | 3.1636 | 3.1957 | 3.1963 | 6.1045 | 6.1049 | 6.1712 |
| (0.5, 0.125, −0.125) | 3.1566 | 3.2049 | 3.2049 | 6.1210 | 6.1210 | 6.1748 |
| (0.5, 0.125, 0.25) | 3.1591 | 3.2039 | 3.2045 | 6.1053 | 6.1057 | 6.1707 |
| (0.5, 0.25, 0.125) | 3.1591 | 3.2039 | 3.2045 | 6.1053 | 6.1057 | 6.1707 |
| (0.438, 0.125, −0.125) | 3.1519 | 3.1943 | 3.1952 | 6.1052 | 6.1528 | 6.1750 |
| (0.438, −0.125, 0.125) | 3.1519 | 3.1943 | 3.1952 | 6.1052 | 6.1528 | 6.1750 |
| (0.438, 0.5, −0.25) | 3.1613 | 3.1795 | 3.1813 | 6.1057 | 6.1460 | 6.1719 |
| (0.438, −0.25, 0.5) | 3.1613 | 3.1795 | 3.1813 | 6.1057 | 6.1460 | 6.1719 |
| (0.438, 0.375, 0.5) | 3.1595 | 3.1793 | 3.1796 | 6.1063 | 6.1356 | 6.1720 |
| (0.438, 0.5, 0.375) | 3.1595 | 3.1793 | 3.1796 | 6.1063 | 6.1356 | 6.1720 |
| (0.438, 0, 0.125) | 3.1500 | 3.1987 | 3.1993 | 6.1064 | 6.1405 | 6.1701 |
| (0.438, 0.125, 0) | 3.1500 | 3.1987 | 3.1993 | 6.1064 | 6.1405 | 6.1701 |
| (0.5, 0, 0.25) | 3.1586 | 3.2019 | 3.2029 | 6.1201 | 6.1216 | 6.1727 |
| (0.5, 0.25, 0) | 3.1586 | 3.2019 | 3.2029 | 6.1201 | 6.1216 | 6.1727 |
| (0.438, 0, 0.25) | 3.1530 | 3.1921 | 3.1937 | 6.1072 | 6.1550 | 6.1780 |
| (0.438, 0.25, 0) | 3.1530 | 3.1921 | 3.1937 | 6.1072 | 6.1550 | 6.1780 |
| (0.438, 0.375, −0.375) | 3.1605 | 3.1762 | 3.1774 | 6.1075 | 6.1476 | 6.1750 |
| (0.438, −0.375, 0.375) | 3.1605 | 3.1762 | 3.1774 | 6.1075 | 6.1476 | 6.1750 |
| (0.438, 0.125, 0.25) | 3.1532 | 3.1935 | 3.1942 | 6.1081 | 6.1412 | 6.1724 |
| (0.438, 0.25, 0.125) | 3.1532 | 3.1935 | 3.1942 | 6.1081 | 6.1412 | 6.1724 |
| (0.438, 0.25, 0.375) | 3.1563 | 3.1853 | 3.1857 | 6.1081 | 6.1392 | 6.1731 |
| (0.438, 0.375, 0.25) | 3.1563 | 3.1853 | 3.1857 | 6.1081 | 6.1392 | 6.1731 |
| (0.438, 0, 0) | 3.1478 | 3.2014 | 3.2014 | 6.1170 | 6.1170 | 6.1803 |
| (0.438, 0.125, 0.375) | 3.1549 | 3.1857 | 3.1875 | 6.1085 | 6.1542 | 6.1793 |
| (0.438, 0.375, 0.125) | 3.1549 | 3.1857 | 3.1875 | 6.1085 | 6.1542 | 6.1793 |
| (0.438, 0.25, 0.5) | 3.1571 | 3.1789 | 3.1797 | 6.1086 | 6.1510 | 6.1780 |
| (0.438, 0.5, 0.25) | 3.1571 | 3.1789 | 3.1797 | 6.1086 | 6.1510 | 6.1780 |
| (0, 0.5, 0.5) | 3.1683 | 3.1990 | 3.1990 | 6.1619 | 6.1619 | 6.1960 |
| (0.438, −0.125, −0.125) | 3.1512 | 3.1989 | 3.1989 | 6.1144 | 6.1144 | 6.1796 |
| (0.438, 0.125, 0.125) | 3.1508 | 3.1985 | 3.1985 | 6.1191 | 6.1191 | 6.1819 |
| (0, 0, 0.5) | 3.1623 | 3.1974 | 3.1979 | 6.1149 | 6.1226 | 6.2891 |
| (0, 0.5, 0) | 3.1623 | 3.1974 | 3.1979 | 6.1149 | 6.1226 | 6.2891 |
| (0.5, 0.125, −0.25) | 3.1588 | 3.1968 | 3.1978 | 6.1374 | 6.1396 | 6.1764 |
| (0.5, 0.25, −0.125) | 3.1588 | 3.1968 | 3.1978 | 6.1374 | 6.1396 | 6.1764 |
| (0.438, −0.375, −0.375) | 3.1618 | 3.1850 | 3.1850 | 6.1126 | 6.1126 | 6.1814 |
| (0.438, −0.25, −0.25) | 3.1578 | 3.1925 | 3.1925 | 6.1126 | 6.1126 | 6.1802 |
| (0.5, 0.125, 0.375) | 3.1618 | 3.1953 | 3.1970 | 6.1192 | 6.1216 | 6.1730 |
| (0.5, 0.375, 0.125) | 3.1618 | 3.1953 | 3.1970 | 6.1192 | 6.1216 | 6.1730 |
| (0.438, 0.125, −0.25) | 3.1543 | 3.1870 | 3.1874 | 6.1143 | 6.1422 | 6.2014 |
| (0.438, −0.25, 0.125) | 3.1543 | 3.1870 | 3.1874 | 6.1143 | 6.1422 | 6.2014 |
| (0.438, 0.5, 0.5) | 3.1609 | 3.1804 | 3.1804 | 6.1144 | 6.1145 | 6.1824 |
| (0.5, 0, 0.375) | 3.1604 | 3.1925 | 3.1951 | 6.1354 | 6.1410 | 6.1754 |
| (0.5, 0.375, 0) | 3.1604 | 3.1925 | 3.1951 | 6.1354 | 6.1410 | 6.1754 |
| (0.438, 0.25, −0.125) | 3.1537 | 3.1872 | 3.1894 | 6.1149 | 6.1450 | 6.2052 |
| (0.438, −0.125, 0.25) | 3.1537 | 3.1872 | 3.1894 | 6.1149 | 6.1450 | 6.2052 |
| (0.438, 0, −0.375) | 3.1559 | 3.1826 | 3.1845 | 6.1150 | 6.1398 | 6.1967 |
| (0.438, −0.375, 0) | 3.1559 | 3.1826 | 3.1845 | 6.1150 | 6.1398 | 6.1967 |
| (0, 0, 0.25) | 3.1803 | 3.1935 | 3.1939 | 6.1380 | 6.1443 | 6.2625 |
| (0, 0.25, 0) | 3.1803 | 3.1935 | 3.1939 | 6.1380 | 6.1443 | 6.2625 |
| (0.438, 0, 0.375) | 3.1538 | 3.1839 | 3.1870 | 6.1162 | 6.1460 | 6.2067 |
| (0.438, 0.375, 0) | 3.1538 | 3.1839 | 3.1870 | 6.1162 | 6.1460 | 6.2067 |
| (0, 0.25, 0.25) | 3.1845 | 3.1932 | 3.1932 | 6.1691 | 6.1691 | 6.2122 |
| (0.438, 0.5, −0.125) | 3.1569 | 3.1789 | 3.1820 | 6.1166 | 6.1390 | 6.1942 |
| (0.438, −0.125, 0.5) | 3.1569 | 3.1789 | 3.1820 | 6.1166 | 6.1390 | 6.1942 |
| (0.375, 0, −0.25) | 3.1478 | 3.1631 | 3.1637 | 6.1171 | 6.1593 | 6.2313 |
| (0.375, −0.25, 0) | 3.1478 | 3.1631 | 3.1637 | 6.1171 | 6.1593 | 6.2313 |
| (0.438, 0.125, 0.5) | 3.1534 | 3.1788 | 3.1814 | 6.1173 | 6.1443 | 6.2049 |
| (0.438, 0.375, 0.375) | 3.1574 | 3.1829 | 3.1829 | 6.1173 | 6.1173 | 6.1831 |
| (0.438, 0.5, 0.125) | 3.1534 | 3.1788 | 3.1814 | 6.1173 | 6.1443 | 6.2049 |
| (0.438, 0.375, −0.25) | 3.1562 | 3.1769 | 3.1794 | 6.1179 | 6.1397 | 6.1958 |
| (0.438, −0.25, 0.375) | 3.1562 | 3.1769 | 3.1794 | 6.1179 | 6.1397 | 6.1958 |
| (0.438, 0.25, −0.375) | 3.1552 | 3.1770 | 3.1770 | 6.1181 | 6.1417 | 6.2004 |
| (0.438, −0.375, 0.25) | 3.1552 | 3.1770 | 3.1770 | 6.1181 | 6.1417 | 6.2004 |
| (0.5, 0.125, −0.375) | 3.1592 | 3.1888 | 3.1915 | 6.1430 | 6.1497 | 6.1782 |
| (0.5, 0.375, −0.125) | 3.1592 | 3.1888 | 3.1915 | 6.1430 | 6.1497 | 6.1782 |
| (0, 0.25, −0.25) | 3.1775 | 3.1861 | 3.1861 | 6.1183 | 6.1183 | 6.2904 |
| (0.5, 0, 0.5) | 3.1592 | 3.1874 | 3.1913 | 6.1417 | 6.1511 | 6.1772 |
| (0.5, 0.5, 0) | 3.1592 | 3.1874 | 3.1913 | 6.1417 | 6.1511 | 6.1772 |
| (0.438, 0.25, 0.25) | 3.1545 | 3.1910 | 3.1910 | 6.1193 | 6.1193 | 6.1831 |
| (0.5, 0.25, −0.25) | 3.1589 | 3.1909 | 3.1909 | 6.1463 | 6.1463 | 6.1801 |
| (0.5, 0.125, 0.5) | 3.1613 | 3.1878 | 3.1908 | 6.1347 | 6.1409 | 6.1769 |
| (0.5, 0.5, 0.125) | 3.1613 | 3.1878 | 3.1908 | 6.1347 | 6.1409 | 6.1769 |
| (0.5, 0.25, 0.5) | 3.1649 | 3.1886 | 3.1899 | 6.1189 | 6.1208 | 6.1750 |
| (0.5, 0.5, 0.25) | 3.1649 | 3.1886 | 3.1899 | 6.1189 | 6.1208 | 6.1750 |
| (0.125, 0.5, 0.5) | 3.1622 | 3.1904 | 3.1904 | 6.1784 | 6.1784 | 6.2337 |
| (0.5, 0.375, −0.375) | 3.1663 | 3.1860 | 3.1860 | 6.1196 | 6.1196 | 6.1771 |
| (0.375, 0.5, −0.25) | 3.1513 | 3.1548 | 3.1568 | 6.1198 | 6.1586 | 6.2241 |
| (0.375, −0.25, 0.5) | 3.1513 | 3.1548 | 3.1568 | 6.1198 | 6.1586 | 6.2241 |
| (0.125, 0, 0.5) | 3.1570 | 3.1886 | 3.1888 | 6.1587 | 6.1668 | 6.2579 |
| (0.125, 0.5, 0) | 3.1570 | 3.1886 | 3.1888 | 6.1587 | 6.1668 | 6.2579 |
| (0.125, 0, −0.25) | 3.1719 | 3.1837 | 3.1879 | 6.1809 | 6.1829 | 6.2567 |
| (0.125, −0.25, 0) | 3.1719 | 3.1837 | 3.1879 | 6.1809 | 6.1829 | 6.2567 |
| (0.5, 0.25, −0.375) | 3.1623 | 3.1861 | 3.1874 | 6.1361 | 6.1388 | 6.1793 |
| (0.5, 0.375, −0.25) | 3.1623 | 3.1861 | 3.1874 | 6.1361 | 6.1388 | 6.1793 |
| (0, 0.25, 0.5) | 3.1827 | 3.1850 | 3.1872 | 6.1286 | 6.1351 | 6.2451 |
| (0, 0.5, 0.25) | 3.1827 | 3.1850 | 3.1872 | 6.1286 | 6.1351 | 6.2451 |
| (0, 0, 0) | 3.1738 | 3.1867 | 3.1867 | 6.1785 | 6.1785 | 6.2269 |
| (0.375, 0, 0.25) | 3.1483 | 3.1647 | 3.1664 | 6.1236 | 6.1619 | 6.2434 |
| (0.375, 0.25, 0) | 3.1483 | 3.1647 | 3.1664 | 6.1236 | 6.1619 | 6.2434 |
| (0.375, 0.25, −0.25) | 3.1446 | 3.1550 | 3.1586 | 6.1238 | 6.1298 | 6.2626 |
| (0.375, −0.25, 0.25) | 3.1446 | 3.1550 | 3.1586 | 6.1238 | 6.1298 | 6.2626 |
| (0.125, 0, 0.25) | 3.1744 | 3.1829 | 3.1857 | 6.1706 | 6.1828 | 6.2446 |
| (0.125, 0.25, 0) | 3.1744 | 3.1829 | 3.1857 | 6.1706 | 6.1828 | 6.2446 |
| (0.125, 0.25, 0.25) | 3.1759 | 3.1856 | 3.1856 | 6.1822 | 6.1822 | 6.2447 |
| (0.125, −0.25, −0.25) | 3.1770 | 3.1848 | 3.1848 | 6.1974 | 6.1974 | 6.2474 |
| (0.375, 0, 0.5) | 3.1442 | 3.1571 | 3.1588 | 6.1255 | 6.1282 | 6.2620 |
| (0.375, 0.5, 0) | 3.1442 | 3.1571 | 3.1588 | 6.1255 | 6.1282 | 6.2620 |
| (0.438, 0.375, −0.125) | 3.1529 | 3.1804 | 3.1839 | 6.1277 | 6.1325 | 6.2098 |
| (0.438, −0.125, 0.375) | 3.1529 | 3.1804 | 3.1839 | 6.1277 | 6.1325 | 6.2098 |
| (0.375, 0.25, 0.5) | 3.1469 | 3.1533 | 3.1535 | 6.1264 | 6.1600 | 6.2370 |
| (0.375, 0.5, 0.25) | 3.1469 | 3.1533 | 3.1535 | 6.1264 | 6.1600 | 6.2370 |
| (0.438, 0.25, −0.25) | 3.1542 | 3.1809 | 3.1825 | 6.1279 | 6.1316 | 6.2131 |
| (0.438, −0.25, 0.25) | 3.1542 | 3.1809 | 3.1825 | 6.1279 | 6.1316 | 6.2131 |
| (0.438, 0, 0.5) | 3.1529 | 3.1788 | 3.1824 | 6.1282 | 6.1314 | 6.2115 |
| (0.438, 0.5, 0) | 3.1529 | 3.1788 | 3.1824 | 6.1282 | 6.1314 | 6.2115 |
| (0.438, 0.125, −0.375) | 3.1541 | 3.1793 | 3.1809 | 6.1294 | 6.1297 | 6.2166 |
| (0.438, −0.375, 0.125) | 3.1541 | 3.1793 | 3.1809 | 6.1294 | 6.1297 | 6.2166 |
| (0.125, 0.25, 0.5) | 3.1723 | 3.1774 | 3.1808 | 6.1577 | 6.1776 | 6.2293 |
| (0.125, 0.5, 0.25) | 3.1723 | 3.1774 | 3.1808 | 6.1577 | 6.1776 | 6.2293 |
| (0.125, 0.25, −0.25) | 3.1728 | 3.1758 | 3.1797 | 6.1565 | 6.1663 | 6.2610 |
| (0.125, −0.25, 0.25) | 3.1728 | 3.1758 | 3.1797 | 6.1565 | 6.1663 | 6.2610 |
| (0.125, 0, 0) | 3.1677 | 3.1794 | 3.1794 | 6.2020 | 6.2020 | 6.2584 |
| (0.125, 0.5, −0.25) | 3.1768 | 3.1774 | 3.1794 | 6.1686 | 6.1775 | 6.2413 |
| (0.125, −0.25, 0.5) | 3.1768 | 3.1774 | 3.1794 | 6.1686 | 6.1775 | 6.2413 |
| (0.375, 0, 0) | 3.1436 | 3.1709 | 3.1709 | 6.1634 | 6.1634 | 6.2039 |
| (0.25, 0, −0.25) | 3.1544 | 3.1611 | 3.1689 | 6.2016 | 6.2073 | 6.2637 |
| (0.25, −0.25, 0) | 3.1544 | 3.1611 | 3.1689 | 6.2016 | 6.2073 | 6.2637 |
| (0.25, 0.5, 0.5) | 3.1490 | 3.1684 | 3.1684 | 6.2211 | 6.2211 | 6.2633 |
| (0.25, 0, 0.5) | 3.1456 | 3.1648 | 3.1675 | 6.1710 | 6.1825 | 6.2718 |
| (0.25, 0.5, 0) | 3.1456 | 3.1648 | 3.1675 | 6.1710 | 6.1825 | 6.2718 |
| (0.25, −0.25, −0.25) | 3.1567 | 3.1663 | 3.1663 | 6.2324 | 6.2324 | 6.2693 |
| (0.25, 0, 0.25) | 3.1573 | 3.1606 | 3.1653 | 6.1932 | 6.2128 | 6.2560 |
| (0.25, 0.25, 0) | 3.1573 | 3.1606 | 3.1653 | 6.1932 | 6.2128 | 6.2560 |
| (0.375, −0.25, −0.25) | 3.1511 | 3.1650 | 3.1650 | 6.1560 | 6.1560 | 6.2055 |
| (0.25, 0.25, 0.25) | 3.1574 | 3.1645 | 3.1645 | 6.2226 | 6.2226 | 6.2721 |
| (0.25, 0.25, 0.5) | 3.1529 | 3.1582 | 3.1631 | 6.1852 | 6.2087 | 6.2486 |
| (0.25, 0.5, 0.25) | 3.1529 | 3.1582 | 3.1631 | 6.1852 | 6.2087 | 6.2486 |
| (0.375, 0.25, 0.25) | 3.1469 | 3.1622 | 3.1622 | 6.1680 | 6.1680 | 6.2082 |
| (0.25, 0, 0) | 3.1505 | 3.1620 | 3.1620 | 6.2339 | 6.2339 | 6.2793 |
| (0.25, 0.25, −0.25) | 3.1542 | 3.1567 | 3.1617 | 6.1748 | 6.1797 | 6.2738 |
| (0.25, 0.5, −0.25) | 3.1581 | 3.1595 | 3.1617 | 6.1937 | 6.2010 | 6.2588 |
| (0.25, −0.25, 0.25) | 3.1542 | 3.1567 | 3.1617 | 6.1748 | 6.1797 | 6.2738 |
| (0.25, −0.25, 0.5) | 3.1581 | 3.1595 | 3.1617 | 6.1937 | 6.2010 | 6.2588 |
| (0.375, 0.5, 0.5) | 3.1469 | 3.1582 | 3.1582 | 6.1602 | 6.1602 | 6.2083 |

BoltzTraP2 returned 3.2119 eV for the valence band's top and 6.0977 eV for the conduction band's bottom. Their difference is a gap of 2.886 eV, against 1.415 eV in the run that relaxed the cell, which had rVV10 and other settings, and no Hubbard term. The gap is left as it is, with no hybrid's correction.

A series can swing between its points, so 32 further k-points beside the edges were calculated and kept out of the fit:

| k | V1 calculated | V1 fitted | C1 calculated | C1 fitted |
| --- | --- | --- | --- | --- |
| (0.005, 0.018, 0.493) | 3.1977 | 3.1976 | 6.1150 | 6.1150 |
| (−0.014, 0.013, −0.461) | 3.1976 | 3.1975 | 6.1158 | 6.1158 |
| (0.035, −0.048, −0.476) | 3.1965 | 3.1953 | 6.1211 | 6.1225 |
| (−0.028, −0.088, −0.398) | 3.1943 | 3.1932 | 6.1256 | 6.1239 |
| (0.005, −0.482, −0.007) | 3.1978 | 3.1977 | 6.1152 | 6.1153 |
| (−0.014, −0.487, 0.039) | 3.1974 | 3.1970 | 6.1158 | 6.1161 |
| (0.035, 0.452, 0.024) | 3.1967 | 3.1959 | 6.1194 | 6.1190 |
| (−0.028, 0.412, 0.102) | 3.1942 | 3.1930 | 6.1293 | 6.1307 |
| (0.005, −0.482, 0.493) | 3.1988 | 3.1987 | 6.1608 | 6.1613 |
| (−0.014, −0.487, −0.461) | 3.1987 | 3.1984 | 6.1599 | 6.1606 |
| (0.035, 0.452, −0.476) | 3.1972 | 3.1957 | 6.1539 | 6.1561 |
| (−0.028, 0.412, −0.398) | 3.1906 | 3.1869 | 6.1363 | 6.1377 |
| (−0.495, 0.018, −0.007) | 3.2119 | 3.2119 | 6.1003 | 6.1001 |
| (0.486, 0.013, 0.039) | 3.2113 | 3.2113 | 6.1006 | 6.1003 |
| (−0.465, −0.048, 0.024) | 3.2080 | 3.2084 | 6.1019 | 6.1008 |
| (0.472, −0.088, 0.102) | 3.2057 | 3.2060 | 6.1049 | 6.1041 |
| (−0.495, 0.018, 0.243) | 3.2037 | 3.2037 | 6.1154 | 6.1153 |
| (0.486, 0.013, 0.289) | 3.2004 | 3.2005 | 6.1177 | 6.1181 |
| (−0.465, −0.048, 0.274) | 3.1959 | 3.1962 | 6.1160 | 6.1177 |
| (0.472, −0.088, 0.352) | 3.1924 | 3.1927 | 6.1318 | 6.1341 |
| (−0.495, 0.268, −0.007) | 3.2014 | 3.2014 | 6.1226 | 6.1228 |
| (0.486, 0.263, 0.039) | 3.2026 | 3.2027 | 6.1116 | 6.1114 |
| (−0.465, 0.202, 0.024) | 3.2028 | 3.2031 | 6.1023 | 6.1015 |
| (0.472, 0.162, 0.102) | 3.2064 | 3.2066 | 6.1021 | 6.1012 |
| (−0.495, 0.268, 0.243) | 3.2015 | 3.2015 | 6.0990 | 6.0990 |
| (0.486, 0.263, 0.289) | 3.1993 | 3.1994 | 6.1002 | 6.0998 |
| (−0.465, 0.202, 0.274) | 3.1993 | 3.1997 | 6.0995 | 6.0985 |
| (0.472, 0.162, 0.352) | 3.1963 | 3.1966 | 6.1058 | 6.1051 |
| (−0.495, −0.482, 0.493) | 3.1890 | 3.1890 | 6.0980 | 6.0979 |
| (0.486, −0.487, −0.461) | 3.1889 | 3.1890 | 6.0982 | 6.0979 |
| (−0.465, 0.452, −0.476) | 3.1861 | 3.1864 | 6.1001 | 6.0992 |
| (0.472, 0.412, −0.398) | 3.1853 | 3.1855 | 6.1046 | 6.1040 |

Over all the bands, weighted by how near each level is to its edge, the root mean square miss is 1.4 meV. The series doesn't overshoot the calculated edges.

#### Valleys and band edges

A valley is a minimum of a band's distance from the gap. Minima with a barrier of under 15 meV between them count as one valley, which is placed at a point of symmetry if it holds one, and its depth is that of its lowest point. These lie within 0.3 eV of their edge. Copies are those that symmetry makes, less any that are joined in that way, and more copies or bands hold more carriers at the same energy. Each band here holds one electron to a cell, since the two spins are counted apart.

| Carriers | k | Depth (eV) | Copies | Bands |
| --- | --- | --- | --- | --- |
| holes | (0.5, 0, 0) | 0.000 | 1 | 2 |
| holes | (0, 0.5, 0.5) | 0.013 | 1 | 2 |
| holes | (0, 0, 0) | 0.027 | 1 | 2 |
| holes | (0, 0, 0) | 0.043 | 1 | 4 |
| holes | (0.5, 0.5, 0.5) | 0.044 | 1 | 2 |
| holes | (0.5, 0.5, 0) | 0.055 | 1 | 1 |
| holes | (0.5, 0, 0.5) | 0.055 | 1 | 1 |
| holes | (0, 0.5, 0) | 0.094 | 1 | 1 |
| holes | (0.5, 0.5, 0) | 0.094 | 1 | 1 |
| holes | (0.5, 0.5, 0.5) | 0.106 | 1 | 4 |
| electrons | (0.5, 0.5, 0.5) | 0.000 | 1 | 2 |
| electrons | (0, 0.5, 0) | 0.017 | 1 | 1 |
| electrons | (0, 0, 0.5) | 0.017 | 1 | 1 |
| electrons | (0.5, 0, 0) | 0.064 | 1 | 2 |
| electrons | (0, 0.5, 0.5) | 0.098 | 1 | 2 |

The highest valence band is 0.06 eV wide among the calculated points, and the lowest conduction band 0.14 eV.

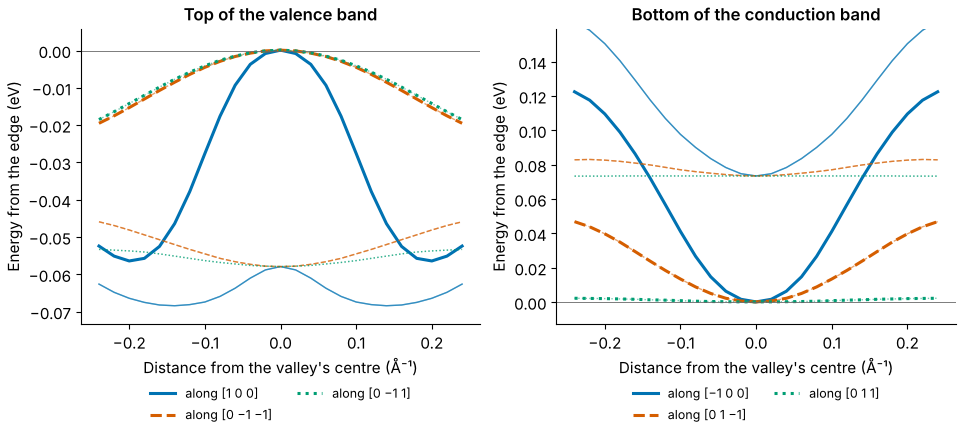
The interpolated bands of ordering F3-1 of KRbTlV3Cl9 (F3) near each edge, in r²SCAN+U, along the three principal axes of that side's conductivity. Thick lines are the band at the edge, and thin ones any of the next three that come into view. The two panels have their own scales.

The band at the holes' edge, in eV from that edge, through k = (0.5, 0, 0):

| Distance (Å⁻¹) | Along [1 0 0] | Along [0 −1 −1] | Along [0 −1 1] |
| --- | --- | --- | --- |
| −0.24 | −0.0524 | −0.0195 | −0.0185 |
| −0.22 | −0.0551 | −0.0175 | −0.0164 |
| −0.20 | −0.0564 | −0.0153 | −0.0142 |
| −0.18 | −0.0557 | −0.0130 | −0.0120 |
| −0.16 | −0.0525 | −0.0107 | −0.0098 |
| −0.14 | −0.0464 | −0.0085 | −0.0077 |
| −0.12 | −0.0378 | −0.0064 | −0.0058 |
| −0.10 | −0.0276 | −0.0045 | −0.0041 |
| −0.08 | −0.0176 | −0.0029 | −0.0026 |
| −0.06 | −0.0093 | −0.0016 | −0.0015 |
| −0.04 | −0.0037 | −0.0007 | −0.0006 |
| −0.02 | −0.0008 | −0.0001 | −0.0001 |
| 0.00 | 0.0001 | 0.0001 | 0.0001 |
| 0.02 | −0.0008 | −0.0001 | −0.0001 |
| 0.04 | −0.0037 | −0.0007 | −0.0006 |
| 0.06 | −0.0093 | −0.0016 | −0.0015 |
| 0.08 | −0.0176 | −0.0029 | −0.0026 |
| 0.10 | −0.0276 | −0.0045 | −0.0041 |
| 0.12 | −0.0378 | −0.0064 | −0.0058 |
| 0.14 | −0.0464 | −0.0085 | −0.0077 |
| 0.16 | −0.0525 | −0.0107 | −0.0098 |
| 0.18 | −0.0557 | −0.0130 | −0.0120 |
| 0.20 | −0.0564 | −0.0153 | −0.0142 |
| 0.22 | −0.0551 | −0.0175 | −0.0164 |
| 0.24 | −0.0524 | −0.0195 | −0.0185 |

Its rise is its mean move away from the gap at ±0.04 Å⁻¹, and a parabola has m/mₑ = 3.81 eV Å² × k² over that rise. These masses are the fitted series' at this one point, and the next section's average over all the warm carriers. A rise that is smaller than the fit's miss of 1.4 meV gives only a rough one.

| Along | Rise (meV) | Mass (mₑ) |
| --- | --- | --- |
| [1 0 0] | 3.80 | 1.6 |
| [0 −1 −1] | 0.80 | 7.6 |
| [0 −1 1] | 0.70 | 8.7 |

The band at the electrons' edge, in eV from that edge, through k = (0.5, 0.5, 0.5):

| Distance (Å⁻¹) | Along [−1 0 0] | Along [0 1 −1] | Along [0 1 1] |
| --- | --- | --- | --- |
| −0.24 | 0.1225 | 0.0469 | 0.0023 |
| −0.22 | 0.1176 | 0.0439 | 0.0022 |
| −0.20 | 0.1096 | 0.0398 | 0.0021 |
| −0.18 | 0.0990 | 0.0350 | 0.0019 |
| −0.16 | 0.0864 | 0.0295 | 0.0017 |
| −0.14 | 0.0722 | 0.0239 | 0.0014 |
| −0.12 | 0.0568 | 0.0185 | 0.0012 |
| −0.10 | 0.0412 | 0.0135 | 0.0009 |
| −0.08 | 0.0267 | 0.0089 | 0.0006 |
| −0.06 | 0.0148 | 0.0051 | 0.0004 |
| −0.04 | 0.0064 | 0.0023 | 0.0003 |
| −0.02 | 0.0017 | 0.0007 | 0.0002 |
| 0.00 | 0.0002 | 0.0002 | 0.0002 |
| 0.02 | 0.0017 | 0.0007 | 0.0002 |
| 0.04 | 0.0064 | 0.0023 | 0.0003 |
| 0.06 | 0.0148 | 0.0051 | 0.0004 |
| 0.08 | 0.0267 | 0.0089 | 0.0006 |
| 0.10 | 0.0412 | 0.0135 | 0.0009 |
| 0.12 | 0.0568 | 0.0185 | 0.0012 |
| 0.14 | 0.0722 | 0.0239 | 0.0014 |
| 0.16 | 0.0864 | 0.0295 | 0.0017 |
| 0.18 | 0.0990 | 0.0350 | 0.0019 |
| 0.20 | 0.1096 | 0.0398 | 0.0021 |
| 0.22 | 0.1176 | 0.0439 | 0.0022 |
| 0.24 | 0.1225 | 0.0469 | 0.0023 |

Its rises and masses are found in the same way.

| Along | Rise (meV) | Mass (mₑ) |
| --- | --- | --- |
| [−1 0 0] | 6.20 | 0.98 |
| [0 1 −1] | 2.10 | 2.9 |
| [0 1 1] | 0.10 | flat |

#### Effective masses

The mass that counts for conduction averages over every valley and band that the carriers occupy. With one time τ between collisions, σ = ne²τ/m, so the calculated σ/τ and n give the tensor 1/m without any knowledge of τ.

For holes at 300 K, BoltzTraP2 returned these densities and conductivities, with σ/τ in 10¹⁶ S/(m s):

| Fermi level into the band (eV) | Holes per cm³ | xx | xy | xz | yy | yz | zz |
| --- | --- | --- | --- | --- | --- | --- | --- |
| −0.300 | 1.35×10¹⁶ | 0.0006 | 0.0000 | −0.0002 | 0.0006 | 0.0000 | 0.0045 |
| −0.280 | 2.92×10¹⁶ | 0.0013 | 0.0000 | −0.0004 | 0.0012 | 0.0000 | 0.0097 |
| −0.260 | 6.33×10¹⁶ | 0.0029 | 0.0000 | −0.0009 | 0.0026 | 0.0000 | 0.0211 |
| −0.240 | 1.37×10¹⁷ | 0.0063 | 0.0000 | −0.0021 | 0.0057 | 0.0000 | 0.0457 |
| −0.220 | 2.98×10¹⁷ | 0.0137 | 0.0000 | −0.0045 | 0.0124 | 0.0000 | 0.0991 |
| −0.200 | 6.45×10¹⁷ | 0.0296 | 0.0000 | −0.0096 | 0.0268 | 0.0000 | 0.2147 |
| −0.180 | 1.40×10¹⁸ | 0.0641 | 0.0000 | −0.0209 | 0.0581 | 0.0000 | 0.4654 |
| −0.160 | 3.03×10¹⁸ | 0.1389 | 0.0000 | −0.0453 | 0.1259 | 0.0000 | 1.0082 |
| −0.140 | 6.56×10¹⁸ | 0.3008 | 0.0000 | −0.0980 | 0.2725 | 0.0000 | 2.1826 |
| −0.120 | 1.42×10¹⁹ | 0.6503 | 0.0000 | −0.2119 | 0.5890 | 0.0000 | 4.7186 |
| −0.100 | 3.07×10¹⁹ | 1.4018 | 0.0000 | −0.4566 | 1.2693 | 0.0000 | 10.1695 |
| −0.080 | 6.62×10¹⁹ | 3.0023 | 0.0000 | −0.9769 | 2.7173 | 0.0000 | 21.7732 |

Between those rows, the 1.0×10¹⁷ holes per cm³ of a net doping of 10¹⁷ have this σ/τ, in the same unit:

```
    0.004589     0.000000    -0.001496
    0.000000     0.004157     0.000000
   -0.001496     0.000000     0.033302
```

Dividing by ne²/mₑ = 0.2818, also in that unit, gives 1/m in 1/mₑ:

```
    0.01629     0.00000    -0.00531
    0.00000     0.01475     0.00000
   -0.00531     0.00000     0.11818
```

Its principal masses are 8.4 along [1 0 0], over 30 along [0 1 1] and over 30 along [0 −1 1]. The conductivity mass of grains side by side is their harmonic mean, 20.1 mₑ. The Fermi level lies 0.248 eV from the edge, inside the gap, where one parabolic band of free electrons would hold 1.70×10¹⁵ per cm³. The density-of-states mass is therefore (1.00×10¹⁷/1.70×10¹⁵)^(2/3) = 15.1 mₑ.

With four different tenths of the k-points left out of the fit, though never the two at the edges, the conductivity mass is 20.79, 20.29, 20.48 and 20.45. Its largest change, 0.69 mₑ, is taken as the error from the sampling.

For electrons at 300 K, BoltzTraP2 returned these densities and conductivities, with σ/τ in 10¹⁶ S/(m s):

| Fermi level into the band (eV) | Electrons per cm³ | xx | xy | xz | yy | yz | zz |
| --- | --- | --- | --- | --- | --- | --- | --- |
| −0.276 | 1.08×10¹⁶ | 0.0003 | 0.0000 | −0.0009 | 0.0051 | 0.0000 | 0.0199 |
| −0.256 | 2.34×10¹⁶ | 0.0006 | 0.0000 | −0.0020 | 0.0111 | 0.0000 | 0.0431 |
| −0.236 | 5.07×10¹⁶ | 0.0012 | 0.0000 | −0.0044 | 0.0241 | 0.0000 | 0.0934 |
| −0.216 | 1.10×10¹⁷ | 0.0027 | 0.0000 | −0.0096 | 0.0522 | 0.0000 | 0.2024 |
| −0.196 | 2.38×10¹⁷ | 0.0058 | 0.0000 | −0.0207 | 0.1132 | 0.0000 | 0.4386 |
| −0.176 | 5.16×10¹⁷ | 0.0126 | 0.0000 | −0.0449 | 0.2453 | 0.0000 | 0.9503 |
| −0.156 | 1.12×10¹⁸ | 0.0272 | 0.0000 | −0.0973 | 0.5313 | 0.0000 | 2.0585 |
| −0.136 | 2.42×10¹⁸ | 0.0590 | 0.0000 | −0.2106 | 1.1498 | −0.0001 | 4.4550 |
| −0.116 | 5.23×10¹⁸ | 0.1275 | 0.0000 | −0.4550 | 2.4833 | −0.0002 | 9.6241 |
| −0.096 | 1.13×10¹⁹ | 0.2748 | 0.0000 | −0.9792 | 5.3408 | −0.0003 | 20.7100 |
| −0.076 | 2.42×10¹⁹ | 0.5882 | 0.0000 | −2.0899 | 11.3846 | −0.0007 | 44.1984 |
| −0.056 | 5.13×10¹⁹ | 1.2421 | 0.0000 | −4.3851 | 23.8253 | −0.0014 | 92.7275 |

Between those rows, the 1.0×10¹⁷ electrons per cm³ of a net doping of 10¹⁷ have this σ/τ, in the same unit:

```
    0.002438     0.000000    -0.008712
    0.000000     0.047569    -0.000003
   -0.008712    -0.000003     0.184267
```

Dividing by ne²/mₑ = 0.2818, also in that unit, gives 1/m in 1/mₑ:

```
    0.00865     0.00000    -0.03092
    0.00000     0.16881    -0.00001
   -0.03092    -0.00001     0.65391
```

Its principal masses are 1.5 along [1 0 0], 5.9 along [0 −1 1] and over 30 along [0 1 1]. The conductivity mass of grains side by side is their harmonic mean, 3.61 mₑ. The Fermi level lies 0.218 eV from the edge, inside the gap, where one parabolic band of free electrons would hold 5.42×10¹⁵ per cm³. The density-of-states mass is therefore (1.00×10¹⁷/5.42×10¹⁵)^(2/3) = 6.99 mₑ.

With four different tenths of the k-points left out of the fit, though never the two at the edges, the conductivity mass is 3.690, 3.673, 3.614 and 3.657. Its largest change, 0.081 mₑ, is taken as the error from the sampling. BoltzTraP2's four fits and sums, for both carriers, took 36 s on 4 CPUs (Intel Xeon).

Hotter carriers reach further from the edge, where a band is no longer a parabola and other valleys begin:

| Carriers | T (K) | Lightest | Middle | Heaviest | Conductivity mass | Density-of-states mass |
| --- | --- | --- | --- | --- | --- | --- |
| holes | 300 | 8.44 | over 30 | over 30 | 20.1 | 15.1 |
| holes | 600 | 15.0 | over 30 | over 30 | over 30 | 15.5 |
| holes | 900 | 16.9 | over 30 | over 30 | over 30 | 14.1 |
| electrons | 300 | 1.53 | 5.92 | over 30 | 3.61 | 6.99 |
| electrons | 600 | 2.61 | 10.6 | over 30 | 6.21 | 6.29 |
| electrons | 900 | 3.83 | 15.5 | over 30 | 9.10 | 5.62 |

#### The undoped crystal

A band holds carriers as N = 2(m kT/2πħ²)^(3/2) levels at its edge would, with m the density-of-states mass above. Heat then excites nᵢ = √(N_c N_v) exp(−E_g/2kT) of each kind. The gap is 2.886 eV, as these bands have it, and is kept at its value for atoms at rest.

| T (K) | N_c (per cm³) | N_v (per cm³) | E_g/2kT | nᵢ (per cm³) | Fermi level above the valence top (eV) |
| --- | --- | --- | --- | --- | --- |
| 300 | 4.63×10²⁰ | 1.48×10²¹ | 55.81 | 4.76×10⁻⁴ | 1.458 |
| 600 | 1.12×10²¹ | 4.33×10²¹ | 27.91 | 1.67×10⁹ | 1.478 |
| 900 | 1.74×10²¹ | 6.89×10²¹ | 18.60 | 2.88×10¹³ | 1.496 |

### The polymorph's means

Each ordering counts by the share that it stands for at 300 K, among those that have the value.

| Ordering | Share | Holes' mass | Electrons' mass |
| --- | --- | --- | --- |
| F3-1213 | 0.465 | 2.60 | 2.17 |
| F3-448 | 0.365 | 2.68 | 1.64 |
| F3-1 | 0.002 | 20.1 | 3.61 |
| Mean | 0.832 | 2.68 | 1.94 |

#### Limits

A mass's error bar is its largest change when a tenth of the k-points is left out of the fit. That covers the sampling alone, and not the functional or the model. Along [1 1 2] and [1 0 0] the holes' mass is over 3, so their motion that way would be by hopping, and band transport's values along it aren't to be believed. Along (0.97, 0.01, 0.23) and (−0.23, 0.01, 0.97) the electrons' mass is over 3, so their motion that way would be by hopping, and band transport's values along it aren't to be believed. Two of the holes' bands meet within 0.1 eV of the edge. The series rounds such a crossing, which can move the mass by more than its error bar. U − J is 1 eV on V d, as fixed by matching HSE06's moment in this compound. For F3-1213: The moments were started parallel, which needn't be the lowest order, and the cell ended with 36.0 μB. That state is kept at every temperature. That parts the two spins' edges by over 1.2 eV for holes and 19 meV for electrons. For F3-448: The moments were started parallel, which needn't be the lowest order, and the cell ended with 36.0 μB. That state is kept at every temperature. That parts the two spins' edges by over 1.2 eV for holes and 68 meV for electrons. For F3-1: The moments were started opposed, as in the lowest of the calculated orders, and the cell ended with 0.0 μB. That state is kept at every temperature. So these orderings differ in spin order too, which may cause some of the differences between their values. Once heat disorders the moments both spins would count alike, which can double a band's effective density of states and add up to (k/e) ln 2 to the size of its Seebeck coefficient. Any open shell's filling is the one in which the run settled, and wasn't compared with others. No Boltzmann mobility is given. Moments that heat has disordered would scatter the carriers and change their bands, which this calculation leaves out. Whether the crystal can be doped is a question for its defects.

## Thermoelectric transport

The bands are VASP's, in r²SCAN, with a Hubbard U where the polymorph has one.

### Thermoelectric transport in KRbTlV3Cl9 (F3)

The values are means over the orderings F3-1213 (46%), F3-448 (37%) and F3-1 (0%), by the shares that they stand for at 300 K. The other 17% of the polymorph is left out, and may differ. Each is treated as a perfect crystal, so the scattering by disorder among them is left out. The bands, and any rates of scattering, are those of the calculation of the carriers.

### Ordering F3-1213

#### From the bands alone

The Seebeck coefficient S is the mean entropy that a carrier takes with it, over its charge. It depends on how the time between collisions changes with energy, and not on its size, so with few carriers, all of one kind, the bands nearly settle it. Rigid bands are filled to each doping. Two simple models show how much it hangs on the scattering: one time for all carriers, and a rate in proportion to the density of states, as sound waves give. σ/τ is the conductivity for each second of that one time. A mean S is tr(σS)/tr σ, in which each direction counts by its conductivity, so off-diagonal terms can put it outside the three entries shown. The second model's rate can turn the sign of S, which is that model's doing and no prediction. Where heat excites about as many carriers as the doping gives, electrons and holes cancel in S, which then hangs on the gap and on the ratio of their times.

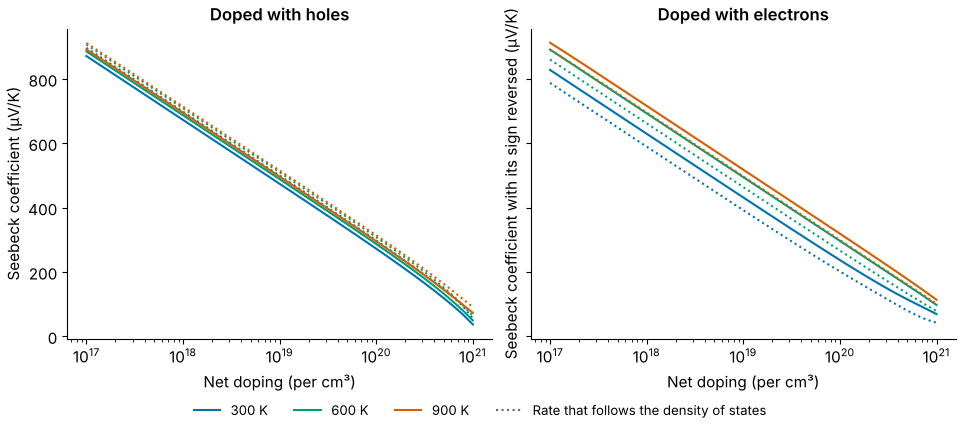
The Seebeck coefficient of ordering F3-1213 of KRbTlV3Cl9 (F3) from its bands alone, for grains side by side. Solid lines give every carrier the same time between collisions, and dotted ones a rate of scattering in proportion to the density of states.

With holes, BoltzTraP2's sums give the following, with S in μV/K:

| T (K) | Net doping per cm³ | Fermi level into the band (eV) | S xx | S yy | S zz | Mean S | Mean S in the second model | σ/τ (S/(m s)) |
| --- | --- | --- | --- | --- | --- | --- | --- | --- |
| 300 | 10¹⁷ | −0.212 | +791 | +872 | +775 | +872 | +897 | 1.08×10¹⁵ |
| 300 | 3×10¹⁷ | −0.183 | +696 | +777 | +680 | +777 | +802 | 3.25×10¹⁵ |
| 300 | 10¹⁸ | −0.152 | +593 | +674 | +576 | +673 | +699 | 1.08×10¹⁶ |
| 300 | 3×10¹⁸ | −0.123 | +498 | +579 | +482 | +578 | +604 | 3.25×10¹⁶ |
| 300 | 10¹⁹ | −0.092 | +394 | +475 | +378 | +474 | +500 | 1.09×10¹⁷ |
| 300 | 3×10¹⁹ | −0.063 | +300 | +379 | +283 | +379 | +404 | 3.28×10¹⁷ |
| 300 | 10²⁰ | −0.029 | +196 | +273 | +177 | +273 | +298 | 1.11×10¹⁸ |
| 300 | 3×10²⁰ | +0.010 | +104 | +171 | +79 | +170 | +197 | 3.50×10¹⁸ |
| 300 | 10²¹ | +0.100 | +4 | +37 | −18 | +37 | +56 | 1.25×10¹⁹ |
| 600 | 10¹⁷ | −0.449 | +847 | +886 | +821 | +886 | +908 | 1.13×10¹⁵ |
| 600 | 3×10¹⁷ | −0.392 | +752 | +791 | +726 | +791 | +813 | 3.40×10¹⁵ |
| 600 | 10¹⁸ | −0.330 | +648 | +688 | +622 | +688 | +709 | 1.13×10¹⁶ |
| 600 | 3×10¹⁸ | −0.273 | +553 | +593 | +528 | +593 | +614 | 3.40×10¹⁶ |
| 600 | 10¹⁹ | −0.210 | +450 | +489 | +424 | +489 | +510 | 1.14×10¹⁷ |
| 600 | 3×10¹⁹ | −0.152 | +355 | +394 | +329 | +393 | +415 | 3.41×10¹⁷ |
| 600 | 10²⁰ | −0.086 | +252 | +287 | +224 | +287 | +308 | 1.14×10¹⁸ |
| 600 | 3×10²⁰ | −0.017 | +159 | +185 | +128 | +185 | +205 | 3.42×10¹⁸ |
| 600 | 10²¹ | +0.105 | +90 | +50 | +50 | +50 | +64 | 1.02×10¹⁹ |
| 900 | 10¹⁷ | −0.694 | +884 | +892 | +859 | +892 | +912 | 1.06×10¹⁵ |
| 900 | 3×10¹⁷ | −0.609 | +815 | +799 | +784 | +799 | +818 | 3.16×10¹⁵ |
| 900 | 10¹⁸ | −0.516 | +714 | +695 | +682 | +695 | +714 | 1.05×10¹⁶ |
| 900 | 3×10¹⁸ | −0.431 | +620 | +601 | +588 | +601 | +620 | 3.16×10¹⁶ |
| 900 | 10¹⁹ | −0.337 | +517 | +497 | +484 | +497 | +516 | 1.05×10¹⁷ |
| 900 | 3×10¹⁹ | −0.250 | +423 | +401 | +390 | +401 | +420 | 3.16×10¹⁷ |
| 900 | 10²⁰ | −0.152 | +322 | +296 | +289 | +296 | +314 | 1.05×10¹⁸ |
| 900 | 3×10²⁰ | −0.054 | +237 | +195 | +204 | +195 | +213 | 3.08×10¹⁸ |
| 900 | 10²¹ | +0.100 | +184 | +73 | +174 | +73 | +91 | 8.72×10¹⁸ |

With four different tenths of the k-points left out of the fit, the mean S at 300 K and 10¹⁹ holes per cm³ is +457.3, +462.3, +465.0 and +452.3.

With electrons, BoltzTraP2's sums give the following, with S in μV/K:

| T (K) | Net doping per cm³ | Fermi level into the band (eV) | S xx | S yy | S zz | Mean S | Mean S in the second model | σ/τ (S/(m s)) |
| --- | --- | --- | --- | --- | --- | --- | --- | --- |
| 300 | 10¹⁷ | −0.189 | −779 | −831 | −797 | −828 | −788 | 1.30×10¹⁵ |
| 300 | 3×10¹⁷ | −0.160 | −684 | −736 | −702 | −734 | −694 | 3.90×10¹⁵ |
| 300 | 10¹⁸ | −0.129 | −580 | −632 | −598 | −630 | −590 | 1.30×10¹⁶ |
| 300 | 3×10¹⁸ | −0.100 | −486 | −538 | −504 | −536 | −496 | 3.90×10¹⁶ |
| 300 | 10¹⁹ | −0.069 | −383 | −434 | −401 | −432 | −393 | 1.30×10¹⁷ |
| 300 | 3×10¹⁹ | −0.039 | −290 | −340 | −309 | −338 | −300 | 3.87×10¹⁷ |
| 300 | 10²⁰ | −0.004 | −194 | −239 | −213 | −237 | −202 | 1.27×10¹⁸ |
| 300 | 3×10²⁰ | +0.037 | −125 | −152 | −138 | −151 | −118 | 3.66×10¹⁸ |
| 300 | 10²¹ | +0.108 | −63 | −70 | −56 | −69 | −43 | 1.08×10¹⁹ |
| 600 | 10¹⁷ | −0.430 | −873 | −893 | −875 | −892 | −861 | 1.07×10¹⁵ |
| 600 | 3×10¹⁷ | −0.373 | −778 | −798 | −780 | −797 | −766 | 3.22×10¹⁵ |
| 600 | 10¹⁸ | −0.311 | −675 | −694 | −676 | −693 | −662 | 1.07×10¹⁶ |
| 600 | 3×10¹⁸ | −0.254 | −580 | −600 | −582 | −599 | −568 | 3.22×10¹⁶ |
| 600 | 10¹⁹ | −0.192 | −477 | −496 | −478 | −495 | −464 | 1.07×10¹⁷ |
| 600 | 3×10¹⁹ | −0.134 | −383 | −401 | −384 | −401 | −370 | 3.20×10¹⁷ |
| 600 | 10²⁰ | −0.068 | −281 | −298 | −281 | −297 | −267 | 1.05×10¹⁸ |
| 600 | 3×10²⁰ | −0.003 | −193 | −204 | −189 | −203 | −175 | 3.04×10¹⁸ |
| 600 | 10²¹ | +0.090 | −102 | −98 | −86 | −98 | −79 | 8.75×10¹⁸ |
| 900 | 10¹⁷ | −0.690 | −918 | −913 | −909 | −913 | −891 | 8.58×10¹⁴ |
| 900 | 3×10¹⁷ | −0.605 | −823 | −821 | −815 | −820 | −800 | 2.57×10¹⁵ |
| 900 | 10¹⁸ | −0.512 | −719 | −717 | −711 | −717 | −696 | 8.57×10¹⁵ |
| 900 | 3×10¹⁸ | −0.426 | −625 | −623 | −616 | −622 | −602 | 2.57×10¹⁶ |
| 900 | 10¹⁹ | −0.333 | −521 | −519 | −513 | −518 | −498 | 8.55×10¹⁶ |
| 900 | 3×10¹⁹ | −0.247 | −427 | −424 | −418 | −424 | −403 | 2.56×10¹⁷ |
| 900 | 10²⁰ | −0.151 | −324 | −320 | −314 | −319 | −300 | 8.40×10¹⁷ |
| 900 | 3×10²⁰ | −0.058 | −232 | −224 | −220 | −223 | −205 | 2.42×10¹⁸ |
| 900 | 10²¹ | +0.063 | −134 | −114 | −118 | −114 | −101 | 6.91×10¹⁸ |

With four different tenths of the k-points left out of the fit, the mean S at 300 K and 10¹⁹ electrons per cm³ is −430.9, −426.0, −429.4 and −429.4.

### Ordering F3-448

#### From the bands alone

The Seebeck coefficient S is the mean entropy that a carrier takes with it, over its charge. It depends on how the time between collisions changes with energy, and not on its size, so with few carriers, all of one kind, the bands nearly settle it. Rigid bands are filled to each doping. Two simple models show how much it hangs on the scattering: one time for all carriers, and a rate in proportion to the density of states, as sound waves give. σ/τ is the conductivity for each second of that one time. A mean S is tr(σS)/tr σ, in which each direction counts by its conductivity, so off-diagonal terms can put it outside the three entries shown. The second model's rate can turn the sign of S, which is that model's doing and no prediction. Where heat excites about as many carriers as the doping gives, electrons and holes cancel in S, which then hangs on the gap and on the ratio of their times.

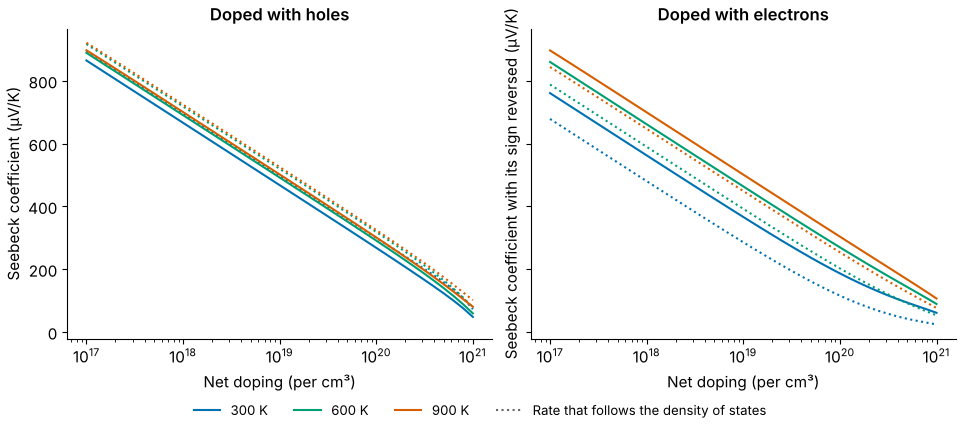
The Seebeck coefficient of ordering F3-448 of KRbTlV3Cl9 (F3) from its bands alone, for grains side by side. Solid lines give every carrier the same time between collisions, and dotted ones a rate of scattering in proportion to the density of states.

With holes, BoltzTraP2's sums give the following, with S in μV/K:

| T (K) | Net doping per cm³ | Fermi level into the band (eV) | S xx | S yy | S zz | Mean S | Mean S in the second model | σ/τ (S/(m s)) |
| --- | --- | --- | --- | --- | --- | --- | --- | --- |
| 300 | 10¹⁷ | −0.207 | +835 | +866 | +835 | +865 | +895 | 1.05×10¹⁵ |
| 300 | 3×10¹⁷ | −0.178 | +741 | +771 | +740 | +770 | +800 | 3.16×10¹⁵ |
| 300 | 10¹⁸ | −0.147 | +637 | +667 | +636 | +666 | +696 | 1.05×10¹⁶ |
| 300 | 3×10¹⁸ | −0.119 | +542 | +573 | +542 | +572 | +602 | 3.16×10¹⁶ |
| 300 | 10¹⁹ | −0.087 | +439 | +469 | +438 | +468 | +498 | 1.05×10¹⁷ |
| 300 | 3×10¹⁹ | −0.058 | +344 | +374 | +343 | +373 | +403 | 3.17×10¹⁷ |
| 300 | 10²⁰ | −0.024 | +240 | +269 | +239 | +268 | +300 | 1.06×10¹⁸ |
| 300 | 3×10²⁰ | +0.015 | +144 | +171 | +143 | +170 | +205 | 3.25×10¹⁸ |
| 300 | 10²¹ | +0.099 | +20 | +49 | +17 | +48 | +73 | 1.15×10¹⁹ |
| 600 | 10¹⁷ | −0.445 | +862 | +890 | +860 | +889 | +917 | 1.06×10¹⁵ |
| 600 | 3×10¹⁷ | −0.388 | +767 | +795 | +765 | +795 | +822 | 3.19×10¹⁵ |
| 600 | 10¹⁸ | −0.326 | +663 | +691 | +661 | +691 | +719 | 1.06×10¹⁶ |
| 600 | 3×10¹⁸ | −0.269 | +569 | +597 | +566 | +596 | +624 | 3.19×10¹⁶ |
| 600 | 10¹⁹ | −0.206 | +465 | +493 | +462 | +492 | +520 | 1.06×10¹⁷ |
| 600 | 3×10¹⁹ | −0.148 | +369 | +398 | +367 | +397 | +425 | 3.19×10¹⁷ |
| 600 | 10²⁰ | −0.082 | +264 | +292 | +261 | +291 | +319 | 1.06×10¹⁸ |
| 600 | 3×10²⁰ | −0.014 | +163 | +191 | +160 | +190 | +217 | 3.18×10¹⁸ |
| 600 | 10²¹ | +0.104 | +28 | +60 | +21 | +59 | +78 | 9.78×10¹⁸ |
| 900 | 10¹⁷ | −0.692 | +866 | +898 | +867 | +897 | +921 | 9.94×10¹⁴ |
| 900 | 3×10¹⁷ | −0.606 | +779 | +805 | +774 | +804 | +828 | 2.98×10¹⁵ |
| 900 | 10¹⁸ | −0.513 | +677 | +701 | +671 | +701 | +724 | 9.93×10¹⁵ |
| 900 | 3×10¹⁸ | −0.428 | +582 | +606 | +576 | +606 | +630 | 2.98×10¹⁶ |
| 900 | 10¹⁹ | −0.334 | +478 | +502 | +472 | +502 | +526 | 9.92×10¹⁶ |
| 900 | 3×10¹⁹ | −0.247 | +383 | +407 | +377 | +407 | +430 | 2.97×10¹⁷ |
| 900 | 10²⁰ | −0.150 | +277 | +302 | +271 | +301 | +325 | 9.86×10¹⁷ |
| 900 | 3×10²⁰ | −0.051 | +178 | +202 | +170 | +201 | +224 | 2.91×10¹⁸ |
| 900 | 10²¹ | +0.100 | +61 | +81 | +45 | +81 | +102 | 8.50×10¹⁸ |

With four different tenths of the k-points left out of the fit, the mean S at 300 K and 10¹⁹ holes per cm³ is +466.7, +465.3, +466.4 and +467.4.

With electrons, BoltzTraP2's sums give the following, with S in μV/K:

| T (K) | Net doping per cm³ | Fermi level into the band (eV) | S xx | S yy | S zz | Mean S | Mean S in the second model | σ/τ (S/(m s)) |
| --- | --- | --- | --- | --- | --- | --- | --- | --- |
| 300 | 10¹⁷ | −0.160 | −691 | −772 | −718 | −761 | −679 | 1.72×10¹⁵ |
| 300 | 3×10¹⁷ | −0.131 | −597 | −678 | −623 | −666 | −584 | 5.17×10¹⁵ |
| 300 | 10¹⁸ | −0.100 | −493 | −574 | −520 | −563 | −481 | 1.72×10¹⁶ |
| 300 | 3×10¹⁸ | −0.071 | −398 | −480 | −426 | −469 | −387 | 5.16×10¹⁶ |
| 300 | 10¹⁹ | −0.039 | −295 | −378 | −325 | −367 | −286 | 1.71×10¹⁷ |
| 300 | 3×10¹⁹ | −0.008 | −202 | −287 | −237 | −277 | −199 | 5.06×10¹⁷ |
| 300 | 10²⁰ | +0.033 | −102 | −196 | −154 | −187 | −116 | 1.62×10¹⁸ |
| 300 | 3×10²⁰ | +0.082 | −28 | −125 | −78 | −119 | −60 | 4.44×10¹⁸ |
| 300 | 10²¹ | +0.163 | −39 | −63 | −8 | −61 | −24 | 1.21×10¹⁹ |
| 600 | 10¹⁷ | −0.389 | −777 | −867 | −809 | −860 | −788 | 1.36×10¹⁵ |
| 600 | 3×10¹⁷ | −0.332 | −683 | −772 | −715 | −766 | −694 | 4.09×10¹⁵ |
| 600 | 10¹⁸ | −0.270 | −579 | −669 | −611 | −662 | −590 | 1.36×10¹⁶ |
| 600 | 3×10¹⁸ | −0.213 | −484 | −574 | −516 | −567 | −495 | 4.08×10¹⁶ |
| 600 | 10¹⁹ | −0.150 | −381 | −471 | −413 | −464 | −392 | 1.36×10¹⁷ |
| 600 | 3×10¹⁹ | −0.092 | −287 | −377 | −319 | −370 | −300 | 4.04×10¹⁷ |
| 600 | 10²⁰ | −0.024 | −188 | −276 | −219 | −270 | −203 | 1.31×10¹⁸ |
| 600 | 3×10²⁰ | +0.045 | −107 | −187 | −130 | −182 | −123 | 3.70×10¹⁸ |
| 600 | 10²¹ | +0.145 | −52 | −91 | −46 | −89 | −53 | 1.02×10¹⁹ |
| 900 | 10¹⁷ | −0.643 | −837 | −900 | −858 | −897 | −844 | 1.07×10¹⁵ |
| 900 | 3×10¹⁷ | −0.558 | −742 | −807 | −764 | −803 | −751 | 3.20×10¹⁵ |
| 900 | 10¹⁸ | −0.464 | −638 | −704 | −660 | −700 | −647 | 1.07×10¹⁶ |
| 900 | 3×10¹⁸ | −0.379 | −544 | −609 | −566 | −605 | −553 | 3.20×10¹⁶ |
| 900 | 10¹⁹ | −0.285 | −440 | −505 | −462 | −501 | −449 | 1.06×10¹⁷ |
| 900 | 3×10¹⁹ | −0.199 | −346 | −411 | −368 | −407 | −355 | 3.17×10¹⁷ |
| 900 | 10²⁰ | −0.102 | −245 | −307 | −265 | −304 | −254 | 1.04×10¹⁸ |
| 900 | 3×10²⁰ | −0.007 | −159 | −213 | −175 | −211 | −166 | 2.94×10¹⁸ |
| 900 | 10²¹ | +0.117 | −80 | −108 | −85 | −107 | −77 | 8.13×10¹⁸ |

With four different tenths of the k-points left out of the fit, the mean S at 300 K and 10¹⁹ electrons per cm³ is −363.5, −366.2, −366.7 and −363.5.

### Ordering F3-1

#### From the bands alone

The Seebeck coefficient S is the mean entropy that a carrier takes with it, over its charge. It depends on how the time between collisions changes with energy, and not on its size, so with few carriers, all of one kind, the bands nearly settle it. Rigid bands are filled to each doping. Two simple models show how much it hangs on the scattering: one time for all carriers, and a rate in proportion to the density of states, as sound waves give. σ/τ is the conductivity for each second of that one time. A mean S is tr(σS)/tr σ, in which each direction counts by its conductivity, so off-diagonal terms can put it outside the three entries shown. The second model's rate can turn the sign of S, which is that model's doing and no prediction. Where heat excites about as many carriers as the doping gives, electrons and holes cancel in S, which then hangs on the gap and on the ratio of their times.

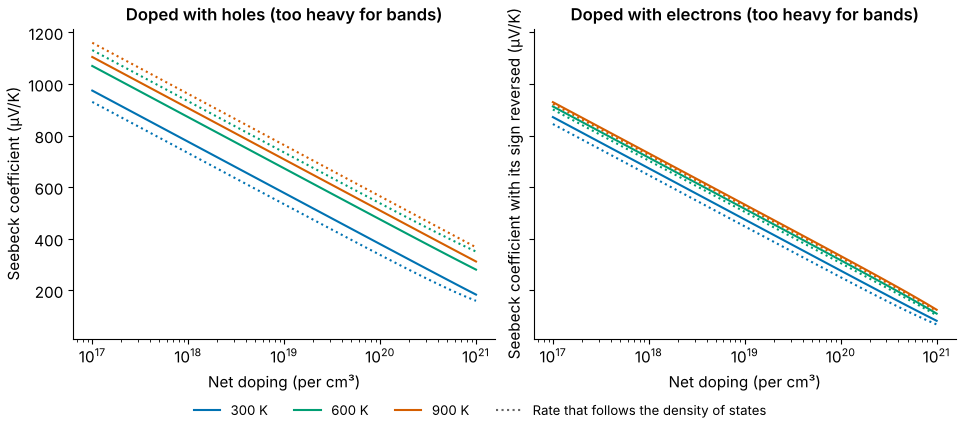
The Seebeck coefficient of ordering F3-1 of KRbTlV3Cl9 (F3) from its bands alone, for grains side by side. Solid lines give every carrier the same time between collisions, and dotted ones a rate of scattering in proportion to the density of states. Where the carriers are too heavy for bands, the values are only formal.

With holes, which are too heavy for band transport, so that these are formal values, BoltzTraP2's sums give the following, with S in μV/K:

| T (K) | Net doping per cm³ | Fermi level into the band (eV) | S xx | S yy | S zz | Mean S | Mean S in the second model | σ/τ (S/(m s)) |
| --- | --- | --- | --- | --- | --- | --- | --- | --- |
| 300 | 10¹⁷ | −0.248 | +981 | +976 | +974 | +975 | +931 | 1.40×10¹⁴ |
| 300 | 3×10¹⁷ | −0.220 | +886 | +881 | +879 | +880 | +836 | 4.20×10¹⁴ |
| 300 | 10¹⁸ | −0.189 | +783 | +777 | +775 | +776 | +732 | 1.40×10¹⁵ |
| 300 | 3×10¹⁸ | −0.160 | +688 | +682 | +681 | +682 | +638 | 4.20×10¹⁵ |
| 300 | 10¹⁹ | −0.129 | +584 | +579 | +577 | +578 | +534 | 1.40×10¹⁶ |
| 300 | 3×10¹⁹ | −0.101 | +490 | +484 | +482 | +483 | +440 | 4.18×10¹⁶ |
| 300 | 10²⁰ | −0.069 | +386 | +381 | +379 | +380 | +338 | 1.38×10¹⁷ |
| 300 | 3×10²⁰ | −0.040 | +293 | +287 | +285 | +286 | +248 | 3.98×10¹⁷ |
| 300 | 10²¹ | −0.006 | +193 | +187 | +183 | +184 | +160 | 1.18×10¹⁸ |
| 600 | 10¹⁷ | −0.552 | +1034 | +1033 | +1079 | +1070 | +1132 | 7.71×10¹³ |
| 600 | 3×10¹⁷ | −0.495 | +940 | +938 | +984 | +975 | +1037 | 2.31×10¹⁴ |
| 600 | 10¹⁸ | −0.433 | +836 | +834 | +880 | +872 | +933 | 7.71×10¹⁴ |
| 600 | 3×10¹⁸ | −0.376 | +741 | +740 | +785 | +777 | +839 | 2.31×10¹⁵ |
| 600 | 10¹⁹ | −0.314 | +637 | +636 | +682 | +673 | +735 | 7.71×10¹⁵ |
| 600 | 3×10¹⁹ | −0.257 | +543 | +541 | +587 | +579 | +641 | 2.31×10¹⁶ |
| 600 | 10²⁰ | −0.194 | +439 | +437 | +484 | +475 | +538 | 7.66×10¹⁶ |
| 600 | 3×10²⁰ | −0.137 | +344 | +343 | +390 | +381 | +446 | 2.27×10¹⁷ |
| 600 | 10²¹ | −0.072 | +239 | +238 | +290 | +281 | +351 | 7.25×10¹⁷ |
| 900 | 10¹⁷ | −0.864 | +1052 | +1053 | +1114 | +1105 | +1160 | 6.53×10¹³ |
| 900 | 3×10¹⁷ | −0.779 | +958 | +958 | +1019 | +1010 | +1066 | 1.96×10¹⁴ |
| 900 | 10¹⁸ | −0.685 | +854 | +855 | +916 | +906 | +962 | 6.53×10¹⁴ |
| 900 | 3×10¹⁸ | −0.600 | +759 | +760 | +821 | +812 | +867 | 1.96×10¹⁵ |
| 900 | 10¹⁹ | −0.507 | +655 | +656 | +717 | +708 | +763 | 6.53×10¹⁵ |
| 900 | 3×10¹⁹ | −0.421 | +561 | +562 | +623 | +613 | +669 | 1.96×10¹⁶ |
| 900 | 10²⁰ | −0.328 | +457 | +458 | +519 | +510 | +565 | 6.52×10¹⁶ |
| 900 | 3×10²⁰ | −0.242 | +362 | +363 | +424 | +415 | +471 | 1.94×10¹⁷ |
| 900 | 10²¹ | −0.145 | +256 | +258 | +322 | +312 | +367 | 6.37×10¹⁷ |

With four different tenths of the k-points left out of the fit, the mean S at 300 K and 10¹⁹ holes per cm³ is +577.7, +576.8, +576.8 and +578.7.

With electrons, which are too heavy for band transport, so that these are formal values, BoltzTraP2's sums give the following, with S in μV/K:

| T (K) | Net doping per cm³ | Fermi level into the band (eV) | S xx | S yy | S zz | Mean S | Mean S in the second model | σ/τ (S/(m s)) |
| --- | --- | --- | --- | --- | --- | --- | --- | --- |
| 300 | 10¹⁷ | −0.218 | −906 | −865 | −873 | −872 | −845 | 7.81×10¹⁴ |
| 300 | 3×10¹⁷ | −0.190 | −812 | −770 | −779 | −777 | −750 | 2.34×10¹⁵ |
| 300 | 10¹⁸ | −0.159 | −708 | −666 | −675 | −673 | −647 | 7.81×10¹⁵ |
| 300 | 3×10¹⁸ | −0.130 | −613 | −572 | −580 | −579 | −552 | 2.34×10¹⁶ |
| 300 | 10¹⁹ | −0.099 | −509 | −468 | −477 | −475 | −448 | 7.78×10¹⁶ |
| 300 | 3×10¹⁹ | −0.070 | −415 | −373 | −382 | −380 | −354 | 2.32×10¹⁷ |
| 300 | 10²⁰ | −0.037 | −311 | −270 | −278 | −277 | −251 | 7.51×10¹⁷ |
| 300 | 3×10²⁰ | −0.005 | −216 | −176 | −184 | −183 | −160 | 2.08×10¹⁸ |
| 300 | 10²¹ | +0.041 | −114 | −77 | −83 | −82 | −68 | 5.29×10¹⁸ |
| 600 | 10¹⁷ | −0.482 | −946 | −912 | −913 | −913 | −901 | 4.53×10¹⁴ |
| 600 | 3×10¹⁷ | −0.425 | −852 | −817 | −819 | −819 | −807 | 1.36×10¹⁵ |
| 600 | 10¹⁸ | −0.363 | −748 | −713 | −715 | −715 | −703 | 4.53×10¹⁵ |
| 600 | 3×10¹⁸ | −0.306 | −653 | −619 | −620 | −620 | −608 | 1.36×10¹⁶ |
| 600 | 10¹⁹ | −0.244 | −549 | −515 | −516 | −516 | −505 | 4.52×10¹⁶ |
| 600 | 3×10¹⁹ | −0.187 | −455 | −420 | −422 | −421 | −410 | 1.35×10¹⁷ |
| 600 | 10²⁰ | −0.123 | −350 | −316 | −317 | −317 | −306 | 4.41×10¹⁷ |
| 600 | 3×10²⁰ | −0.062 | −254 | −220 | −221 | −221 | −211 | 1.25×10¹⁸ |
| 600 | 10²¹ | +0.014 | −146 | −112 | −110 | −110 | −104 | 3.45×10¹⁸ |
| 900 | 10¹⁷ | −0.757 | −979 | −930 | −929 | −930 | −923 | 3.10×10¹⁴ |
| 900 | 3×10¹⁷ | −0.672 | −885 | −836 | −835 | −835 | −828 | 9.29×10¹⁴ |
| 900 | 10¹⁸ | −0.579 | −781 | −732 | −731 | −731 | −724 | 3.10×10¹⁵ |
| 900 | 3×10¹⁸ | −0.493 | −686 | −637 | −636 | −637 | −630 | 9.29×10¹⁵ |
| 900 | 10¹⁹ | −0.400 | −582 | −533 | −532 | −533 | −526 | 3.09×10¹⁶ |
| 900 | 3×10¹⁹ | −0.314 | −488 | −439 | −437 | −438 | −431 | 9.23×10¹⁶ |
| 900 | 10²⁰ | −0.219 | −384 | −334 | −333 | −334 | −327 | 3.03×10¹⁷ |
| 900 | 3×10²⁰ | −0.130 | −289 | −238 | −236 | −237 | −230 | 8.68×10¹⁷ |
| 900 | 10²¹ | −0.021 | −186 | −127 | −124 | −125 | −120 | 2.44×10¹⁸ |

With four different tenths of the k-points left out of the fit, the mean S at 300 K and 10¹⁹ electrons per cm³ is −474.6, −474.4, −474.2 and −474.2.

#### Limits

The error bar on a Seebeck coefficient from the bands alone is its largest change when a tenth of the k-points is left out of the fit. That covers the sampling alone, and not the functional or the model. Along [1 1 2] and [1 0 0] the holes' mass is over 3, so their motion that way would be by hopping, and band transport's values along it aren't to be believed. Along (0.97, 0.01, 0.23) and (−0.23, 0.01, 0.97) the electrons' mass is over 3, so their motion that way would be by hopping, and band transport's values along it aren't to be believed. Two of the holes' bands meet within 0.1 eV of the edge. The series rounds such a crossing, which can move the mass by more than its error bar. U − J is 1 eV on V d, as fixed by matching HSE06's moment in this compound. For F3-1213: The moments were started parallel, which needn't be the lowest order, and the cell ended with 36.0 μB. That state is kept at every temperature. That parts the two spins' edges by over 1.2 eV for holes and 19 meV for electrons. For F3-448: The moments were started parallel, which needn't be the lowest order, and the cell ended with 36.0 μB. That state is kept at every temperature. That parts the two spins' edges by over 1.2 eV for holes and 68 meV for electrons. For F3-1: The moments were started opposed, as in the lowest of the calculated orders, and the cell ended with 0.0 μB. That state is kept at every temperature. So these orderings differ in spin order too, which may cause some of the differences between their values. Once heat disorders the moments both spins would count alike, which can double a band's effective density of states and add up to (k/e) ln 2 to the size of its Seebeck coefficient. Any open shell's filling is the one in which the run settled, and wasn't compared with others. No power factor is given. Moments that heat has disordered would scatter the carriers and change their bands, which this calculation leaves out. The bands are taken as rigid, and as they are at 0 K. Whether the crystal can be doped so far, or survives these temperatures, isn't decided here.
